# Simulated properties of ZnCr2CuI2Br8, polymorph F2 (part 4 of 4)

The nominal charges in ZnCr2CuI2Br8 are Zn +2, Cr +3, Cu +2, I -1 and Br -1. A structure search gave the polymorphs and their orderings their names. “The learned potential” is the interatomic potential of that search. PET-MAD and PET-OMat are open learned potentials, and are named wherever they're used. These logs supplement a report on the compound, whose other calculations supply the inputs that aren't derived here.

F2-1, one ordering of polymorph F2, as relaxed in r²SCAN+rVV10 with no U, in fractional coordinates:
P-1; a 7.591, b 9.976, c 11.661, α 65.2, β 85.1, γ 86.3
Zn 2i 0.253 0.893 0.326
Cr 2i 0.909 0.606 0.091
Cr 1f 0.500 0.000 0.500
Cr 1a 0.000 0.000 0.000
Cu 2i 0.385 0.607 0.601
I 2i 0.901 0.543 0.340
I 2i 0.396 0.539 0.842
Br 2i 0.905 0.627 0.869
Br 2i 0.652 0.753 0.546
Br 2i 0.504 0.945 0.734
Br 2i 0.201 0.888 0.542
Br 2i 0.268 0.152 0.958
Br 2i 0.364 0.646 0.374
Br 2i 0.180 0.764 0.047
Br 2i 0.979 0.960 0.230
Zn has 4 Br at 2.37–2.50 Å; Cr has 6 I/Br at 2.51–2.70 Å; Cu has 4 I/Br at 2.46–2.62 Å.
By those neighbours, no two Zn share an anion; the Cr polyhedra share edges with one another and form isolated groups and chains; no two Cu share an anion. All the bonds between cations and anions together form a three-dimensional network.

A calculation below may use another cell or other axes, or relax the structure again.

## Adsorption of small molecules on ZnCr₂CuI₂Br₈, polymorph F2

### Set-up

The slabs are cut from F2-53, the ordering of polymorph F2 that stands for the most weight at 300 K, 52%. Its indices are those of the surface energies.

The adsorption energy is E = E_both − E_slab − E_molecule, which is negative where the molecule binds. It bears on how the crystal takes to air, and on its use as a sensor or a catalyst.

The face is (−1 0 0), on its best cut. It is the upper side of the (100) slab, whose other side differs and isn't searched. It is in a slab of 56 atoms whose surface cell is 9.99 by 11.67 Å at 64.9°, with one molecule in it. The sites are searched in PET-MAD, an open machine-learned potential trained on r²SCAN, with the D3 dispersion correction added. D3 alone treats Cr as Cu. In each try the molecule is turned at random, lowered at a random place until it touches, and relaxed together with 1 of the slab's atoms. Those over 4 Å under the top are held. So are the magnetic atoms and their nearest neighbours, out to 1.15 times each one's shortest distance, where PET-OMat had relaxed them, since PET-MAD has no spin. Any binding to them is therefore unsure, in either direction. Water is also started split, as OH and H. A molecule counts as split if its own bonds have changed. After each try the molecule is taken away and the face relaxed again. If that lies over 0.05 eV under the clean face, the molecule has also set off a change of the face, and E_slab is the changed face's energy. A try doesn't count if it gains over 6 eV, if it only swaps an H with the slab, or if the molecule or a piece of it ends over 4.5 Å from the slab.

### The search

PET-MAD returned −204.7409 eV for the clean slab, and the following for the molecules alone.

| Molecule | Energy (eV) | Bonds (Å) |
| --- | --- | --- |
| H₂O | −15.3019 | O–H 0.96, O–H 0.96 |
| CO₂ | −24.7570 | C–O 1.16, C–O 1.16 |
| CO | −16.0395 | O–C 1.13 |
| NH₃ | −20.7768 | N–H 1.01, N–H 1.01, N–H 1.01 |

#### H₂O

The contacts are the shortest distance from each of the molecule's elements to the slab, and name the molecule's atom first. The height is its mean above the face's outermost atom.

| Started | Ended | Energy (eV) | E_slab (eV) | Adsorption energy (eV) | Its bonds (Å) | Closest contacts (Å) | Height (Å) | Face's largest move (Å) | Counts |
| --- | --- | --- | --- | --- | --- | --- | --- | --- | --- |
| whole | whole | −220.3762 | −204.7409 | −0.333 | O–H 0.96, O–H 0.96 | H–I 2.86, O–Br 3.23 | −1.42 | 0.01 | yes |
| split | whole | −220.2924 | −204.7409 | −0.250 | O–H 0.96, O–H 0.97 | H–Br 2.69, O–I 3.06 | 1.27 | 0.01 | yes |
| whole | whole | −220.2865 | −204.7409 | −0.244 | O–H 0.96, O–H 0.96 | H–Br 2.73, O–I 3.06 | 1.30 | 0.01 | yes |
| whole | whole | −220.2454 | −204.7409 | −0.203 | O–H 0.96, O–H 0.96 | H–Br 2.78, O–I 3.10 | 1.52 | 0.01 | yes |
| whole | whole | −220.2340 | −204.7409 | −0.191 | O–H 0.96, O–H 0.96 | H–Br 2.72, O–Br 3.61 | 1.38 | 0.01 | yes |
| whole | whole | −220.2281 | −204.7409 | −0.185 | O–H 0.96, O–H 0.96 | H–Br 2.64, O–Br 3.58 | 0.55 | 0.02 | yes |
| whole | whole | −220.2200 | −204.7409 | −0.177 | O–H 0.96, O–H 0.96 | H–Br 2.94, O–Br 3.56 | 1.24 | 0.01 | yes |
| whole | whole | −220.2192 | −204.7409 | −0.176 | O–H 0.96, O–H 0.97 | H–Br 2.69, O–I 3.12 | 1.73 | 0.02 | yes |
| split | whole | −220.2081 | −204.7409 | −0.165 | O–H 0.96, O–H 0.96 | H–Br 3.08, O–Br 3.61 | 1.01 | 0.01 | yes |
| split | whole | −220.1963 | −204.7409 | −0.154 | O–H 0.96, O–H 0.96 | H–Br 3.05, O–Br 3.65 | 0.61 | 0.02 | yes |
| split | whole | −220.1956 | −204.7409 | −0.153 | O–H 0.96, O–H 0.96 | H–I 2.86, O–Br 3.73 | 2.28 | 0.02 | yes |
| whole | whole | −220.1930 | −204.7409 | −0.150 | O–H 0.96, O–H 0.96 | H–Br 2.72, O–Br 3.63 | 2.43 | 0.01 | yes |
| whole | whole | −220.1857 | −204.7409 | −0.143 | O–H 0.96, O–H 0.96 | H–Br 2.87, O–Br 3.78 | 0.60 | 0.01 | yes |
| whole | whole | −220.1762 | −204.7409 | −0.133 | O–H 0.96, O–H 0.96 | H–Br 2.99, O–Br 3.63 | 1.86 | 0.01 | yes |
| whole | whole | −220.1541 | −204.7409 | −0.111 | O–H 0.96, O–H 0.96 | H–I 2.87, O–I 3.81 | 3.01 | 0.01 | yes |
| whole | whole | −220.1487 | −204.7409 | −0.106 | O–H 0.96, O–H 0.96 | H–Br 2.75, O–Br 3.48 | 0.33 | 0.02 | yes |
| whole | whole | −220.1473 | −204.7409 | −0.104 | O–H 0.96, O–H 0.96 | H–I 3.14, O–I 3.94 | 2.27 | 0.01 | yes |
| whole | whole | −220.1377 | −204.7409 | −0.095 | O–H 0.96, O–H 0.96 | H–I 3.56, O–I 4.12 | 3.61 | 0.01 | yes |
| split | split | −217.6132 | −204.7409 | 2.430 | O–H 0.97 | H–I 1.64, O–I 2.04 | −0.08 | 0.02 | yes |
| split | split | −217.6110 | −204.7409 | 2.432 | O–H 0.97 | H–I 1.64, O–I 2.03 | −0.06 | 0.03 | yes |
| split | whole | −217.5551 | −204.7409 | 2.488 | O–H 1.04, O–H 1.13 | H–I 1.79, O–I 2.38 | −0.87 | 0.04 | yes, though still falling |
| split | split | −217.2575 | −204.7409 | 2.785 | O–H 0.97 | H–Cu 1.74, O–I 2.06 | 0.00 | 0.05 | yes |
| split | split | −216.8370 | −204.7409 | 3.206 | O–H 1.03 | H–I 1.82, O–Br 3.01 | −1.79 | 0.14 | yes, though still falling |
| split | split | −216.7953 | −204.7409 | 3.247 | O–H 0.97 | H–Br 1.47, O–I 2.45 | −0.99 | 0.04 | yes |
| split | split | −216.7893 | −204.7409 | 3.254 | O–H 0.97 | H–I 1.67, O–Br 2.12 | 0.76 | 0.03 | yes, though still falling |
| split | split | −216.6415 | −204.7409 | 3.401 | O–H 0.96 | H–Br 1.54, O–Br 2.21 | 0.47 | 0.25 | yes |
| split | split | −216.6286 | −204.7409 | 3.414 | O–H 0.97 | H–I 1.65, O–I 2.02 | −0.56 | 0.03 | yes |
| split | split | −216.0976 | −204.7409 | 3.945 | O–H 0.97 | H–Br 1.46, O–Br 2.06 | −0.01 | 0.04 | yes |

#### CO₂

| Started | Ended | Energy (eV) | E_slab (eV) | Adsorption energy (eV) | Its bonds (Å) | Closest contacts (Å) | Height (Å) | Face's largest move (Å) | Counts |
| --- | --- | --- | --- | --- | --- | --- | --- | --- | --- |
| whole | whole | −229.8298 | −204.7409 | −0.332 | C–O 1.16, C–O 1.16 | O–Br 3.58, C–Br 3.61 | 1.74 | 0.01 | yes |
| whole | whole | −229.8181 | −204.7409 | −0.320 | C–O 1.16, C–O 1.16 | O–Br 3.45, C–Br 3.48 | 0.23 | 0.01 | yes |
| whole | whole | −229.8170 | −204.7409 | −0.319 | C–O 1.16, C–O 1.16 | O–Br 3.56, C–Br 3.58 | 0.98 | 0.01 | yes |
| whole | whole | −229.7909 | −204.7409 | −0.293 | C–O 1.16, C–O 1.16 | C–Br 3.56, O–Br 3.63 | 2.19 | 0.02 | yes |
| whole | whole | −229.7901 | −204.7409 | −0.292 | C–O 1.16, C–O 1.16 | C–Br 3.50, O–Br 3.66 | 2.09 | 0.01 | yes |
| whole | whole | −229.7891 | −204.7409 | −0.291 | C–O 1.16, C–O 1.16 | O–Br 3.49, C–I 3.71 | 1.23 | 0.02 | yes |
| whole | whole | −229.7869 | −204.7409 | −0.289 | C–O 1.16, C–O 1.16 | C–Br 3.57, O–Br 3.61 | 2.41 | 0.01 | yes |
| whole | whole | −229.7819 | −204.7409 | −0.284 | C–O 1.16, C–O 1.16 | C–I 3.63, O–Br 3.70 | 1.33 | 0.02 | yes |
| whole | whole | −229.7640 | −204.7409 | −0.266 | C–O 1.16, C–O 1.16 | O–Br 3.50, C–Br 4.07 | 2.47 | 0.01 | yes |
| whole | whole | −229.7637 | −204.7409 | −0.266 | C–O 1.16, C–O 1.16 | O–Br 3.69, C–I 3.71 | 2.29 | 0.00 | yes |
| whole | whole | −229.7539 | −204.7409 | −0.256 | C–O 1.16, C–O 1.16 | O–I 3.68, C–I 3.91 | 2.76 | 0.01 | yes |
| whole | whole | −229.7241 | −204.7409 | −0.226 | C–O 1.16, C–O 1.16 | O–Br 3.77, C–I 3.81 | 2.95 | 0.01 | yes |
| whole | whole | −229.7143 | −204.7409 | −0.216 | C–O 1.16, C–O 1.16 | C–I 3.99, O–I 4.01 | 3.85 | 0.01 | yes |
| whole | whole | −229.6903 | −204.7409 | −0.192 | C–O 1.16, C–O 1.16 | O–I 4.74, C–I 5.21 | 4.75 | 0.01 | no: it left the face |

#### CO

| Started | Ended | Energy (eV) | E_slab (eV) | Adsorption energy (eV) | Its bonds (Å) | Closest contacts (Å) | Height (Å) | Face's largest move (Å) | Counts |
| --- | --- | --- | --- | --- | --- | --- | --- | --- | --- |
| whole | whole | −220.9559 | −204.7409 | −0.176 | O–C 1.13 | O–Br 3.37, C–Br 3.60 | −0.83 | 0.00 | yes |
| whole | whole | −220.9382 | −204.7409 | −0.158 | O–C 1.13 | C–Br 3.46, O–Br 3.62 | 0.22 | 0.02 | yes |
| whole | whole | −220.9338 | −204.7409 | −0.154 | O–C 1.13 | C–Br 3.52, O–Br 3.65 | 1.53 | 0.00 | yes |
| whole | whole | −220.9214 | −204.7409 | −0.141 | O–C 1.13 | C–Br 3.60, O–Br 3.70 | 2.52 | 0.01 | yes |
| whole | whole | −220.9149 | −204.7409 | −0.135 | O–C 1.13 | O–Br 3.49, C–Br 3.60 | 2.01 | 0.00 | yes |
| whole | whole | −220.9146 | −204.7409 | −0.134 | O–C 1.13 | O–Br 3.53, C–I 3.84 | 1.78 | 0.01 | yes |
| whole | whole | −220.9093 | −204.7409 | −0.129 | O–C 1.13 | C–Br 3.57, O–Br 3.65 | 2.24 | 0.01 | yes |
| whole | whole | −220.9048 | −204.7409 | −0.124 | O–C 1.13 | C–Br 3.54, O–Br 3.57 | 2.12 | 0.00 | yes |
| whole | whole | −220.8954 | −204.7409 | −0.115 | O–C 1.13 | O–Br 3.44, C–Br 3.78 | 0.95 | 0.02 | yes |
| whole | whole | −220.8890 | −204.7409 | −0.109 | O–C 1.13 | O–I 4.82, C–I 5.74 | 5.15 | 0.00 | no: it left the face |
| whole | whole | −220.8760 | −204.7409 | −0.096 | O–C 1.13 | C–I 3.71, O–I 3.81 | 1.27 | 0.02 | yes |
| whole | whole | −220.8736 | −204.7409 | −0.093 | O–C 1.13 | O–I 3.64, C–Br 3.82 | 2.60 | 0.00 | yes |
| whole | whole | −220.8660 | −204.7409 | −0.086 | O–C 1.13 | C–I 4.41, O–I 4.66 | 3.34 | 0.01 | yes |
| whole | whole | −220.8521 | −204.7409 | −0.072 | O–C 1.12 | O–I 5.00, C–Br 5.28 | 4.51 | 0.00 | no: it left the face |

#### NH₃

| Started | Ended | Energy (eV) | E_slab (eV) | Adsorption energy (eV) | Its bonds (Å) | Closest contacts (Å) | Height (Å) | Face's largest move (Å) | Counts |
| --- | --- | --- | --- | --- | --- | --- | --- | --- | --- |
| whole | whole | −225.8996 | −204.7409 | −0.382 | N–H 1.01, N–H 1.01, N–H 1.01 | H–Br 2.68, N–I 2.82 | 1.53 | 0.03 | yes |
| whole | whole | −225.8916 | −204.7409 | −0.374 | N–H 1.01, N–H 1.01, N–H 1.01 | H–Br 2.95, N–Br 3.25 | −1.31 | 0.01 | yes |
| whole | whole | −225.7180 | −204.7409 | −0.200 | N–H 1.01, N–H 1.01, N–H 1.01 | H–Br 2.97, N–I 3.64 | 1.07 | 0.01 | yes |
| whole | whole | −225.7024 | −204.7409 | −0.185 | N–H 1.01, N–H 1.01, N–H 1.01 | H–Br 3.14, N–Br 3.43 | 0.46 | 0.01 | yes |
| whole | whole | −225.6967 | −204.7409 | −0.179 | N–H 1.01, N–H 1.01, N–H 1.01 | H–I 3.11, N–Br 3.51 | 0.82 | 0.00 | yes |
| whole | whole | −225.6896 | −204.7409 | −0.172 | N–H 1.01, N–H 1.01, N–H 1.01 | H–Br 3.01, N–I 3.83 | 1.99 | 0.01 | yes |
| whole | whole | −225.6814 | −204.7409 | −0.164 | N–H 1.01, N–H 1.01, N–H 1.01 | H–Br 2.97, N–Br 3.70 | 2.21 | 0.01 | yes |
| whole | whole | −225.6738 | −204.7409 | −0.156 | N–H 1.01, N–H 1.01, N–H 1.01 | H–Br 3.07, N–Br 3.91 | 2.33 | 0.01 | yes |
| whole | whole | −225.6715 | −204.7409 | −0.154 | N–H 1.01, N–H 1.01, N–H 1.01 | H–Br 3.07, N–Br 3.96 | 1.81 | 0.02 | yes |
| whole | whole | −225.6509 | −204.7409 | −0.133 | N–H 1.01, N–H 1.01, N–H 1.01 | H–Br 3.08, N–Br 3.77 | 2.73 | 0.02 | yes |
| whole | whole | −225.6238 | −204.7409 | −0.106 | N–H 1.01, N–H 1.01, N–H 1.01 | H–I 3.36, N–I 4.13 | 2.54 | 0.01 | yes |
| whole | whole | −225.6115 | −204.7409 | −0.094 | N–H 1.01, N–H 1.01, N–H 1.01 | H–Br 3.58, N–I 4.23 | 3.38 | 0.01 | yes |
| whole | whole | −225.6097 | −204.7409 | −0.092 | N–H 1.01, N–H 1.01, N–H 1.01 | H–I 3.21, N–I 3.48 | 2.35 | 0.01 | yes |
| whole | whole | −225.5796 | −204.7409 | −0.062 | N–H 1.01, N–H 1.01, N–H 1.01 | H–I 3.26, N–I 4.15 | 4.09 | 0.01 | yes |

For the most strongly bound try, NH₃, E = −225.8996 − (−204.7409) − (−20.7768) = −0.382 eV. The whole search took 4 minutes on a machine with 60 CPU cores.

### The check in DFT

These lowest tries are run as they are in r²SCAN+rVV10+U, with a dipole correction, a 600 eV cutoff and a 2×2×1 mesh. Forces remain, since DFT relaxes nothing here and the held atoms never moved. All the spins start parallel. No other order or filling of the orbitals was tried in the slabs. U is 2.2 eV on Cr, as calculated for this crystal. The crystal's cell and atoms were relaxed without U, and are kept. For the clean slab VASP printed:

```
       N       E                     dE             d eps       ncg     rms          rms(c)
DAV:   1    -0.878757326280E+03   -0.87876E+03   -0.64231E+01  8880   0.672E+01    0.738E+01
DAV:   2    -0.906106490056E+03   -0.27349E+02   -0.76868E+01  8792   0.914E+01    0.177E+02
DAV:   3    -0.900562679438E+03    0.55438E+01   -0.52349E+01  9640   0.291E+01    0.125E+02
DAV:   4    -0.877306382878E+03    0.23256E+02   -0.47288E+01  8280   0.392E+01    0.596E+01
DAV:   5    -0.864144862884E+03    0.13162E+02   -0.22569E+01  8864   0.271E+01    0.267E+01
DAV:   6    -0.859675752886E+03    0.44691E+01   -0.66745E+00  9224   0.161E+01    0.151E+01
DAV:   7    -0.858104165344E+03    0.15716E+01   -0.32443E+00  9240   0.960E+00    0.127E+01
DAV:   8    -0.857287043765E+03    0.81712E+00   -0.95848E-01  8856   0.685E+00    0.111E+01
DAV:   9    -0.855411465751E+03    0.18756E+01   -0.14828E+00  9104   0.110E+01    0.895E+00
DAV:  10    -0.854638705786E+03    0.77276E+00   -0.12248E+00  8800   0.758E+00    0.774E+00
DAV:  11    -0.854419014013E+03    0.21969E+00   -0.78739E-01  9384   0.459E+00    0.728E+00
DAV:  12    -0.854383078131E+03    0.35936E-01   -0.26592E-01  9152   0.291E+00    0.569E+00
DAV:  13    -0.853819901508E+03    0.56318E+00   -0.12124E+00  7768   0.130E+01    0.376E+00
DAV:  14    -0.853907643953E+03   -0.87742E-01   -0.84316E-01  9216   0.263E+00    0.332E+00
DAV:  15    -0.853917289922E+03   -0.96460E-02   -0.76638E-02  9520   0.136E+00    0.359E+00
DAV:  16    -0.853916956304E+03    0.33362E-03   -0.79671E-03  7040   0.887E-01    0.324E+00
DAV:  17    -0.853902811305E+03    0.14145E-01   -0.51194E-02  7384   0.264E+00    0.224E+00
DAV:  18    -0.853863647221E+03    0.39164E-01   -0.16171E-01  9024   0.416E+00    0.317E+00
DAV:  19    -0.853890414741E+03   -0.26768E-01   -0.98688E-02  8824   0.227E+00    0.386E+00
DAV:  20    -0.853881158959E+03    0.92558E-02   -0.32690E-02  8304   0.156E+00    0.253E+00
DAV:  21    -0.853894662375E+03   -0.13503E-01   -0.27896E-02  6952   0.187E+00    0.260E+00
DAV:  22    -0.853892542167E+03    0.21202E-02   -0.36923E-02  9264   0.135E+00    0.354E+00
DAV:  23    -0.853888144927E+03    0.43972E-02   -0.14440E-02  9008   0.861E-01    0.282E+00
DAV:  24    -0.853887198417E+03    0.94651E-03   -0.94345E-03  8792   0.516E-01    0.197E+00
DAV:  25    -0.853888406594E+03   -0.12082E-02   -0.96903E-03  8728   0.510E-01    0.125E+00
DAV:  26    -0.853891085568E+03   -0.26790E-02   -0.42159E-03  7808   0.621E-01    0.131E+00
DAV:  27    -0.853892414774E+03   -0.13292E-02   -0.76477E-03  8480   0.500E-01    0.661E-01
DAV:  28    -0.853891378554E+03    0.10362E-02   -0.35144E-03  6984   0.555E-01    0.392E-01
DAV:  29    -0.853891752450E+03   -0.37390E-03   -0.41984E-03  8016   0.283E-01    0.724E-01
DAV:  30    -0.853891841488E+03   -0.89037E-04   -0.12141E-03  7656   0.226E-01    0.646E-01
DAV:  31    -0.853891801883E+03    0.39605E-04   -0.12446E-03  6632   0.149E-01    0.299E-01
DAV:  32    -0.853892169005E+03   -0.36712E-03   -0.54693E-04  5912   0.150E-01    0.278E-01
DAV:  33    -0.853892405180E+03   -0.23617E-03   -0.76881E-04  6672   0.156E-01    0.220E-01
DAV:  34    -0.853892796279E+03   -0.39110E-03   -0.43410E-04  5800   0.153E-01    0.246E-01
DAV:  35    -0.853893192988E+03   -0.39671E-03   -0.28471E-04  4328   0.169E-01    0.135E-01
DAV:  36    -0.853893533918E+03   -0.34093E-03   -0.39443E-04  6072   0.100E-01    0.107E-01
DAV:  37    -0.853893927057E+03   -0.39314E-03   -0.24642E-04  4888   0.105E-01    0.120E-01
DAV:  38    -0.853894164390E+03   -0.23733E-03   -0.67162E-05  3648   0.723E-02    0.107E-01
DAV:  39    -0.853894557711E+03   -0.39332E-03   -0.68399E-05  3512   0.799E-02    0.105E-01
DAV:  40    -0.853894839463E+03   -0.28175E-03   -0.15142E-04  4448   0.661E-02    0.112E-01
DAV:  41    -0.853894970830E+03   -0.13137E-03   -0.59712E-05  3368   0.774E-02    0.740E-02
DAV:  42    -0.853895228168E+03   -0.25734E-03   -0.98140E-05  3584   0.622E-02    0.667E-02
DAV:  43    -0.853895322206E+03   -0.94038E-04   -0.44685E-05  3328   0.709E-02    0.509E-02
DAV:  44    -0.853895524878E+03   -0.20267E-03   -0.90757E-05  3584   0.615E-02    0.108E-01
DAV:  45    -0.853895598351E+03   -0.73473E-04   -0.40629E-05  3328   0.701E-02    0.894E-02
DAV:  46    -0.853895660697E+03   -0.62346E-04   -0.52944E-05  3528   0.504E-02    0.200E-02
DAV:  47    -0.853895757344E+03   -0.96646E-04   -0.38373E-05  3472   0.591E-02    0.401E-02
DAV:  48    -0.853895787274E+03   -0.29930E-04   -0.25125E-05  3328   0.427E-02
   1 F= -.85389579E+03 E0= -.85388897E+03  d E =-.136439E-01  mag=    22.0013

  FREE ENERGIE OF THE ION-ELECTRON SYSTEM (eV)
  ---------------------------------------------------
  free  energy   TOTEN  =      -853.89578727 eV

  energy  without entropy=     -853.88214341  energy(sigma->0) =     -853.88896534

 dipolmoment           0.000000      0.000000      0.207178 electrons x Angstroem
```

With NH₃:

```
       N       E                     dE             d eps       ncg     rms          rms(c)
DAV:   1    -0.877668246910E+03   -0.87767E+03   -0.25450E+01  9285   0.366E+01    0.249E+01
DAV:   2    -0.880832299197E+03   -0.31641E+01   -0.24207E+02  8565   0.444E+01    0.373E+01
DAV:   3    -0.878906943424E+03    0.19254E+01   -0.68700E+00  9735   0.122E+01    0.222E+01
DAV:   4    -0.875192881663E+03    0.37141E+01   -0.40522E+00  9045   0.127E+01    0.985E+00
DAV:   5    -0.874515635389E+03    0.67725E+00   -0.36982E+00  8505   0.122E+01    0.848E+00
DAV:   6    -0.874486762717E+03    0.28873E-01   -0.12137E+00  9330   0.522E+00    0.601E+00
DAV:   7    -0.874447715822E+03    0.39047E-01   -0.48418E-01  7890   0.532E+00    0.756E+00
DAV:   8    -0.874349898060E+03    0.97818E-01   -0.58469E-01  8670   0.280E+00    0.476E+00
DAV:   9    -0.874325704600E+03    0.24193E-01   -0.53239E-01  7515   0.361E+00    0.473E+00
DAV:  10    -0.874316196911E+03    0.95077E-02   -0.37732E-01  9225   0.183E+00    0.485E+00
DAV:  11    -0.874342773096E+03   -0.26576E-01   -0.44486E-02  8835   0.134E+00    0.505E+00
DAV:  12    -0.874398476971E+03   -0.55704E-01   -0.24787E-02  8625   0.952E-01    0.513E+00
DAV:  13    -0.874482931189E+03   -0.84454E-01   -0.18193E-01  7980   0.266E+00    0.462E+00
DAV:  14    -0.874458986203E+03    0.23945E-01   -0.27305E-01  8925   0.259E+00    0.315E+00
DAV:  15    -0.874478795766E+03   -0.19810E-01   -0.51813E-02  8985   0.114E+00    0.305E+00
DAV:  16    -0.874475803181E+03    0.29926E-02   -0.88113E-03  8610   0.529E-01    0.305E+00
DAV:  17    -0.874488367774E+03   -0.12565E-01   -0.15950E-01  7515   0.131E+00    0.345E+00
DAV:  18    -0.874458530336E+03    0.29837E-01   -0.36827E-02  7560   0.129E+00    0.189E+00
DAV:  19    -0.874445830181E+03    0.12700E-01   -0.12818E-01  8595   0.149E+00    0.392E+00
DAV:  20    -0.874429046193E+03    0.16784E-01   -0.40990E-02  8550   0.121E+00    0.212E+00
DAV:  21    -0.874430749388E+03   -0.17032E-02   -0.25495E-02  8835   0.538E-01    0.104E+00
DAV:  22    -0.874434281783E+03   -0.35324E-02   -0.10172E-02  7665   0.461E-01    0.137E+00
DAV:  23    -0.874433685959E+03    0.59582E-03   -0.50362E-03  8340   0.405E-01    0.187E+00
DAV:  24    -0.874427975128E+03    0.57108E-02   -0.55584E-03  7935   0.477E-01    0.100E+00
DAV:  25    -0.874424736784E+03    0.32383E-02   -0.53678E-03  8400   0.471E-01    0.597E-01
DAV:  26    -0.874423329743E+03    0.14070E-02   -0.88512E-03  8910   0.407E-01    0.110E+00
DAV:  27    -0.874424032522E+03   -0.70278E-03   -0.45406E-03  8985   0.242E-01    0.166E+00
DAV:  28    -0.874423440165E+03    0.59236E-03   -0.67231E-04  7395   0.146E-01    0.151E+00
DAV:  29    -0.874422685457E+03    0.75471E-03   -0.34179E-04  5010   0.191E-01    0.139E+00
DAV:  30    -0.874421237611E+03    0.14478E-02   -0.11032E-02  8385   0.425E-01    0.324E-01
DAV:  31    -0.874422964037E+03   -0.17264E-02   -0.93394E-03  8700   0.356E-01    0.141E+00
DAV:  32    -0.874422784338E+03    0.17970E-03   -0.24650E-03  8370   0.243E-01    0.147E+00
DAV:  33    -0.874422406457E+03    0.37788E-03   -0.25828E-04  5550   0.986E-02    0.134E+00
DAV:  34    -0.874422289533E+03    0.11692E-03   -0.76064E-05  3855   0.666E-02    0.120E+00
DAV:  35    -0.874422035371E+03    0.25416E-03   -0.20187E-02  5925   0.370E-01    0.882E-01
DAV:  36    -0.874424317625E+03   -0.22823E-02   -0.48204E-03  7020   0.243E-01    0.164E+00
DAV:  37    -0.874423616797E+03    0.70083E-03   -0.10397E-03  6870   0.135E-01    0.151E+00
DAV:  38    -0.874423263832E+03    0.35296E-03   -0.17426E-04  3855   0.815E-02    0.130E+00
DAV:  39    -0.874422724285E+03    0.53955E-03   -0.17437E-03  5130   0.131E-01    0.708E-01
DAV:  40    -0.874422939913E+03   -0.21563E-03   -0.24526E-03  6615   0.145E-01    0.686E-02
DAV:  41    -0.874423414613E+03   -0.47470E-03   -0.92466E-04  6570   0.909E-02    0.292E-01
DAV:  42    -0.874423623209E+03   -0.20860E-03   -0.15417E-04  4275   0.615E-02    0.434E-01
DAV:  43    -0.874423632932E+03   -0.97226E-05   -0.21807E-04  3915   0.757E-02
   1 F= -.87442363E+03 E0= -.87441573E+03  d E =-.158100E-01  mag=    24.0064

  FREE ENERGIE OF THE ION-ELECTRON SYSTEM (eV)
  ---------------------------------------------------
  free  energy   TOTEN  =      -874.42363293 eV

  energy  without entropy=     -874.40782298  energy(sigma->0) =     -874.41572796

 dipolmoment           0.000000      0.000000     -0.399828 electrons x Angstroem

 POSITION                                       TOTAL-FORCE (eV/Angst)
 -----------------------------------------------------------------------------------
      9.40266     10.52612     24.72692         0.094066     -0.022802      0.027586
      8.00167     10.24948     25.58199         0.027193     -0.067955      0.107564
      8.20137      9.60026     24.06628        -0.003185     -0.073450     -0.018855
      8.40530     10.38737     24.66828        -0.135546      0.207942     -0.039934
     10.99750      6.09257      9.79750        -0.024298     -0.060296     -0.034691
      4.25925      5.44221      9.61653        -0.027584      0.009517     -0.053151
      7.73223      6.70584      9.96899         0.018815     -0.003988     -0.047517
      7.13436      0.06774     13.17825        -0.177396     -0.016100      0.020792
     11.40112      4.10566     16.33177         0.018124      0.039567      0.005972
      4.95566      4.99708     17.03520         0.016236     -0.033532     -0.004400
      8.46854      5.95452     17.73301        -0.020157      0.080418     -0.174914
     12.47078     10.16321     20.81706        -0.038952      0.093372     -0.094869
      8.59866      9.59829     12.22860        -0.022925      0.072918      0.009420
      0.69162      1.04430     14.02757        -0.008685     -0.019132     -0.041735
      8.73293      8.98694     20.07396         0.051216     -0.006448     -0.045787
      1.28468      1.60610     20.92670         0.011988      0.148373      0.040401
      5.03210      2.01550     11.35245        -0.042327     -0.052084      0.002147
      4.18061      8.71778     15.02726         0.023114      0.025341      0.024038
      5.56301      1.40468     18.89667        -0.076235     -0.008959     -0.041312
      5.10038      9.16969     21.63182         0.339682     -0.098485      0.068949
      2.32906      4.93133      7.99395         0.029825     -0.068181     -0.191462
      6.09043      6.29595      8.09054        -0.005988      0.007289     -0.137076
      9.53643      7.51870      8.38387        -0.007565      0.071631     -0.115342
      5.16144      3.11500      9.25196        -0.004828     -0.094316      0.019875
      9.00814      4.48910      9.77777        -0.012603     -0.120876     -0.027893
      7.06328      9.05507     10.35810        -0.062441      0.016014     -0.067159
      2.51476      4.81843     11.33628         0.029385     -0.078945      0.120955
     11.02351     10.39144     10.88101        -0.034374      0.039862     -0.091962
      5.89842      5.88234     11.47999        -0.008195     -0.021513      0.149539
      9.29068      0.63166     12.03430         0.120900      0.029014     -0.035305
      2.85572      1.38148     12.09285         0.004768      0.083957     -0.074281
      6.50320      2.53430     13.15117         0.009661      0.152411      0.086029
     12.68265      8.16007     13.24626         0.078829     -0.041866      0.130810
      6.35267      9.21490     14.13423         0.036122     -0.071806      0.041296
      9.89760     10.06517     14.29953        -0.039550     -0.090508     -0.098280
      3.49737      4.73521     15.00935         0.038488      0.010591     -0.096773
      8.18849      0.38103     15.42905         0.094787      0.004324      0.108009
      6.98883      5.62625     15.68340         0.053741      0.009476     -0.148944
     10.50881      6.47087     16.33817         0.046122      0.107462     -0.160806
      5.66346      2.57057     16.83924         0.027190     -0.043324     -0.062015
      9.34975      3.59430     17.72225        -0.041527     -0.135265      0.036638
      7.93952      8.39977     17.82294        -0.045668     -0.027378      0.050173
      2.90588      4.38514     18.38585         0.032478      0.044376      0.028951
     11.51479      9.76390     18.51495        -0.034276      0.140518      0.081872
      6.41120      5.31415     19.06293        -0.030885     -0.022847      0.162632
      9.84420      0.15768     19.62789         0.010071     -0.053946      0.181162
      3.29237      0.83757     19.54029         0.020866      0.069236      0.071206
      6.95121      2.05363     20.73091         0.000391      0.047544      0.004586
     13.25240      7.74853     20.97612        -0.020564     -0.123963     -0.070900
      7.16658      8.18301     22.04115        -0.388796      0.173040     -0.061909
     10.33342      9.62118     21.88947         0.017756      0.013110      0.115155
     13.62895     10.55313     23.02679         0.074938      0.007631      0.102099
     13.07310      7.86997      9.61629         0.124830      0.223181      0.011601
      9.49085      7.06563     12.04367        -0.004403     -0.080655      0.113774
     10.14605      3.60393     13.99794        -0.171540      0.020036     -0.066275
      1.97396      1.46499     16.23591         0.010245     -0.107392     -0.042982
      4.23022      7.59869     17.29803        -0.097827      0.099280      0.020784
      9.82495      6.51045     19.99109        -0.029315      0.212799     -0.030893
     10.80302      4.06677     21.51339         0.259307     -0.668399      0.370681
      2.19874      1.88871     23.23297        -0.103500      0.054181     -0.137270
 -----------------------------------------------------------------------------------
    total drift:                               -0.140611      0.182609      0.094415
```

For NH₃ alone:

```
  FREE ENERGIE OF THE ION-ELECTRON SYSTEM (eV)
  ---------------------------------------------------
  free  energy   TOTEN  =       -20.19720939 eV

  energy  without entropy=      -20.19720939  energy(sigma->0) =      -20.19720939
```

So E = −874.4157 − (−853.8890) − (−20.1972) = −0.330 eV, against PET-MAD's −0.382. The largest force on the molecule's atoms is 0.25 eV/Å.

With H₂O:

```
       N       E                     dE             d eps       ncg     rms          rms(c)
DAV:   1    -0.883329452636E+03   -0.88333E+03   -0.48529E+01  8480   0.531E+01    0.735E+01
DAV:   2    -0.933514727370E+03   -0.50185E+02   -0.72485E+02  8728   0.110E+02    0.199E+02
DAV:   3    -0.920300099176E+03    0.13215E+02   -0.67519E+01  9720   0.359E+01    0.129E+02
DAV:   4    -0.926862766067E+03   -0.65627E+01   -0.36846E+01  8240   0.585E+01    0.105E+02
DAV:   5    -0.889424668817E+03    0.37438E+02   -0.31250E+01  8968   0.361E+01    0.510E+01
DAV:   6    -0.878334382722E+03    0.11090E+02   -0.13592E+01  8928   0.279E+01    0.254E+01
DAV:   7    -0.875211021563E+03    0.31234E+01   -0.67128E+00  9504   0.130E+01    0.150E+01
DAV:   8    -0.874208251509E+03    0.10028E+01   -0.15366E+00  9768   0.703E+00    0.135E+01
DAV:   9    -0.872804725987E+03    0.14035E+01   -0.76499E-01  9272   0.668E+00    0.105E+01
DAV:  10    -0.870845136527E+03    0.19596E+01   -0.19267E+00  8976   0.150E+01    0.748E+00
DAV:  11    -0.870259997889E+03    0.58514E+00   -0.13342E+00  9464   0.823E+00    0.652E+00
DAV:  12    -0.869856536353E+03    0.40346E+00   -0.58439E-01  9456   0.679E+00    0.557E+00
DAV:  13    -0.869755256540E+03    0.10128E+00   -0.58026E-01  9568   0.389E+00    0.433E+00
DAV:  14    -0.869406587176E+03    0.34867E+00   -0.15463E-01  7976   0.691E+00    0.354E+00
DAV:  15    -0.869259314650E+03    0.14727E+00   -0.63328E-01  9040   0.600E+00    0.636E+00
DAV:  16    -0.869290821198E+03   -0.31507E-01   -0.42199E-01  9496   0.269E+00    0.572E+00
DAV:  17    -0.869288145731E+03    0.26755E-02   -0.34835E-02  9152   0.108E+00    0.438E+00
DAV:  18    -0.869284557422E+03    0.35883E-02   -0.47125E-02  8240   0.528E-01    0.306E+00
DAV:  19    -0.869291785329E+03   -0.72279E-02   -0.65810E-02  8000   0.111E+00    0.263E+00
DAV:  20    -0.869276203452E+03    0.15582E-01   -0.46222E-01  9064   0.304E+00    0.656E+00
DAV:  21    -0.869297855263E+03   -0.21652E-01   -0.44312E-02  9200   0.168E+00    0.679E+00
DAV:  22    -0.869254817552E+03    0.43038E-01   -0.38791E-02  9096   0.171E+00    0.602E+00
DAV:  23    -0.869264556545E+03   -0.97390E-02   -0.29815E-02  9256   0.111E+00    0.605E+00
DAV:  24    -0.869235580114E+03    0.28976E-01   -0.23102E-02  8440   0.155E+00    0.539E+00
DAV:  25    -0.869230503955E+03    0.50762E-02   -0.26434E-02  9096   0.742E-01    0.501E+00
DAV:  26    -0.869224710709E+03    0.57932E-02   -0.82256E-03  8824   0.749E-01    0.464E+00
DAV:  27    -0.869209137569E+03    0.15573E-01   -0.28949E-02  8656   0.554E-01    0.189E+00
DAV:  28    -0.869213794290E+03   -0.46567E-02   -0.20282E-02  7808   0.546E-01    0.854E-01
DAV:  29    -0.869216815787E+03   -0.30215E-02   -0.35234E-03  8368   0.233E-01    0.881E-01
DAV:  30    -0.869217120422E+03   -0.30464E-03   -0.41827E-04  5912   0.129E-01    0.919E-01
DAV:  31    -0.869217894112E+03   -0.77369E-03   -0.10867E-03  3968   0.129E-01    0.121E+00
DAV:  32    -0.869220523971E+03   -0.26299E-02   -0.18229E-02  6432   0.552E-01    0.197E+00
DAV:  33    -0.869215559688E+03    0.49643E-02   -0.12041E-02  7392   0.669E-01    0.103E+00
DAV:  34    -0.869218836871E+03   -0.32772E-02   -0.88262E-03  8656   0.502E-01    0.159E+00
DAV:  35    -0.869224702736E+03   -0.58659E-02   -0.16748E-02  8360   0.814E-01    0.322E+00
DAV:  36    -0.869213561533E+03    0.11141E-01   -0.33443E-02  8144   0.697E-01    0.497E-01
DAV:  37    -0.869220157478E+03   -0.65959E-02   -0.12233E-02  8216   0.410E-01    0.159E+00
DAV:  38    -0.869220818177E+03   -0.66070E-03   -0.28762E-03  8264   0.275E-01    0.178E+00
DAV:  39    -0.869222508919E+03   -0.16907E-02   -0.85662E-04  6424   0.166E-01    0.202E+00
DAV:  40    -0.869222980390E+03   -0.47147E-03   -0.84536E-04  6944   0.197E-01    0.206E+00
DAV:  41    -0.869219606195E+03    0.33742E-02   -0.11017E-03  6680   0.203E-01    0.170E+00
DAV:  42    -0.869216963292E+03    0.26429E-02   -0.14836E-03  5984   0.200E-01    0.101E+00
DAV:  43    -0.869217084493E+03   -0.12120E-03   -0.13761E-03  6512   0.166E-01    0.566E-01
DAV:  44    -0.869217496992E+03   -0.41250E-03   -0.50358E-04  6640   0.959E-02    0.469E-01
DAV:  45    -0.869217450853E+03    0.46139E-04   -0.29319E-04  3584   0.865E-02
   1 F= -.86921745E+03 E0= -.86921066E+03  d E =-.135745E-01  mag=    24.3809

  FREE ENERGIE OF THE ION-ELECTRON SYSTEM (eV)
  ---------------------------------------------------
  free  energy   TOTEN  =      -869.21745085 eV

  energy  without entropy=     -869.20387638  energy(sigma->0) =     -869.21066362

 dipolmoment           0.000000      0.000000      0.166835 electrons x Angstroem

 POSITION                                       TOTAL-FORCE (eV/Angst)
 -----------------------------------------------------------------------------------
      4.09544      3.69943     22.09035         0.002268     -0.023830      0.013724
      5.01066      4.91066     21.92202         0.065691      0.041032      0.062547
      4.45557      4.30225     21.42871        -0.046687     -0.025372     -0.099092
     10.99750      6.09257      9.79750         0.001376     -0.053824     -0.053693
      4.25925      5.44221      9.61653        -0.018258      0.004274     -0.036245
      7.73223      6.70584      9.96899         0.002834     -0.038360     -0.050146
      7.13436      0.06774     13.17825        -0.116507     -0.008597      0.055083
     11.40112      4.10566     16.33177         0.086359      0.082192      0.120517
      4.95566      4.99708     17.03520         0.003923     -0.057769      0.096705
      8.46854      5.95452     17.73301        -0.144769     -0.008121     -0.194250
     12.47078     10.16321     20.81706        -0.019019      0.105585     -0.002357
      8.59866      9.59829     12.22860        -0.021172      0.096866      0.024248
      0.69162      1.04430     14.02757        -0.016643     -0.008434     -0.002020
      8.73293      8.98694     20.07396         0.035459      0.057495      0.053641
      1.28468      1.60610     20.92670         0.069825      0.135238      0.092922
      5.03210      2.01550     11.35245        -0.005263     -0.046788      0.031385
      4.18061      8.71778     15.02726         0.021939     -0.002512      0.102990
      5.56301      1.40468     18.89667        -0.053107      0.048237      0.089608
      5.10714      9.17165     21.65717         0.269821     -0.122272      0.067326
      2.32906      4.93133      7.99395         0.007225     -0.058985     -0.172598
      6.09043      6.29595      8.09054         0.000782      0.013377     -0.136625
      9.53643      7.51870      8.38387         0.001697      0.067395     -0.114274
      5.16144      3.11500      9.25196        -0.009012     -0.085724      0.010392
      9.00814      4.48910      9.77777        -0.005427     -0.108452     -0.022510
      7.06328      9.05507     10.35810        -0.033964      0.037572     -0.037075
      2.51476      4.81843     11.33628         0.021217     -0.071781      0.112794
     11.02351     10.39144     10.88101        -0.054939      0.033264     -0.116867
      5.89842      5.88234     11.47999        -0.005630     -0.017911      0.138717
      9.29068      0.63166     12.03430         0.105158      0.019898     -0.056943
      2.85572      1.38148     12.09285         0.019374      0.023590     -0.077221
      6.50320      2.53430     13.15117        -0.008077      0.148841      0.067425
     12.68265      8.16007     13.24626         0.060535     -0.037936      0.105906
      6.35267      9.21490     14.13423         0.069476     -0.073424      0.017525
      9.89760     10.06517     14.29953        -0.084483     -0.102448     -0.154031
      3.49737      4.73521     15.00935         0.033800      0.011039     -0.130007
      8.18849      0.38103     15.42905         0.076134      0.002596      0.074106
      6.98883      5.62625     15.68340         0.078182      0.020357     -0.164708
     10.50881      6.47087     16.33817         0.068897      0.112462     -0.173436
      5.66346      2.57057     16.83924         0.024044     -0.029555     -0.090449
      9.34975      3.59430     17.72225        -0.037377     -0.132432      0.033120
      7.93952      8.39977     17.82294         0.038767     -0.070808      0.149788
      2.90588      4.38514     18.38585        -0.014209      0.037289     -0.058720
     11.51479      9.76390     18.51495        -0.052143      0.118243      0.021419
      6.41120      5.31415     19.06293         0.063580     -0.002750      0.053819
      9.84420      0.15768     19.62789         0.031490     -0.035609      0.153995
      3.29237      0.83757     19.54029        -0.011941      0.101973      0.033316
      6.95121      2.05363     20.73091         0.003496     -0.035067     -0.031165
     13.25240      7.74853     20.97612         0.006358     -0.113670     -0.079231
      7.16658      8.18301     22.04115        -0.337502      0.195280     -0.096877
     10.33342      9.62118     21.88947        -0.056716     -0.014195      0.070698
     13.62895     10.55313     23.02679         0.058030      0.009497      0.063173
     13.07310      7.86997      9.61629         0.112787      0.214258      0.013906
      9.49085      7.06563     12.04367        -0.021860     -0.070939      0.145446
     10.14605      3.60393     13.99794        -0.183888      0.010691     -0.099446
      1.97396      1.46499     16.23591         0.011045     -0.118119     -0.039880
      4.23022      7.59869     17.29803        -0.097394      0.120005      0.006759
      9.82495      6.51045     19.99109         0.115322     -0.105236      0.250512
     10.80302      4.06677     21.51339        -0.067007     -0.141525     -0.073806
      2.19874      1.88871     23.23297        -0.043897     -0.046101      0.030157
 -----------------------------------------------------------------------------------
    total drift:                               -0.154920      0.205672      0.193829
```

For H₂O alone:

```
  FREE ENERGIE OF THE ION-ELECTRON SYSTEM (eV)
  ---------------------------------------------------
  free  energy   TOTEN  =       -15.06444121 eV

  energy  without entropy=      -15.06444121  energy(sigma->0) =      -15.06444121
```

So E = −869.2107 − (−853.8890) − (−15.0644) = −0.257 eV, against PET-MAD's −0.333. The largest force on the molecule's atoms is 0.11 eV/Å.

With CO₂:

```
       N       E                     dE             d eps       ncg     rms          rms(c)
DAV:   1    -0.892824977696E+03   -0.89282E+03   -0.68222E+01  8430   0.597E+01    0.628E+01
DAV:   2    -0.914793056272E+03   -0.21968E+02   -0.12556E+03  8670   0.942E+01    0.120E+02
DAV:   3    -0.907430728187E+03    0.73623E+01   -0.33022E+01 10380   0.227E+01    0.752E+01
DAV:   4    -0.890636541122E+03    0.16794E+02   -0.63298E+01  8175   0.404E+01    0.322E+01
DAV:   5    -0.885371434656E+03    0.52651E+01   -0.13765E+01  9135   0.206E+01    0.183E+01
DAV:   6    -0.883104177816E+03    0.22673E+01   -0.37443E+00  9795   0.133E+01    0.140E+01
DAV:   7    -0.881054013773E+03    0.20502E+01   -0.42106E+00  8625   0.179E+01    0.990E+00
DAV:   8    -0.880865854890E+03    0.18816E+00   -0.15419E+00  9975   0.419E+00    0.899E+00
DAV:   9    -0.880766104479E+03    0.99750E-01   -0.41722E-01  8955   0.395E+00    0.851E+00
DAV:  10    -0.880528086626E+03    0.23802E+00   -0.14247E-01  9960   0.241E+00    0.803E+00
DAV:  11    -0.880219496339E+03    0.30859E+00   -0.22695E-01  9315   0.319E+00    0.760E+00
DAV:  12    -0.879810040411E+03    0.40946E+00   -0.35563E-01  8955   0.530E+00    0.673E+00
DAV:  13    -0.879414651530E+03    0.39539E+00   -0.75589E-01  9405   0.724E+00    0.648E+00
DAV:  14    -0.879454250021E+03   -0.39598E-01   -0.47264E-01 10140   0.328E+00    0.795E+00
DAV:  15    -0.879359668353E+03    0.94582E-01   -0.10243E-01  9435   0.276E+00    0.734E+00
DAV:  16    -0.879276659935E+03    0.83008E-01   -0.96204E-02 10215   0.206E+00    0.608E+00
DAV:  17    -0.879253714652E+03    0.22945E-01   -0.33603E-01  8505   0.257E+00    0.310E+00
DAV:  18    -0.879276046381E+03   -0.22332E-01   -0.47508E-01  8445   0.307E+00    0.616E+00
DAV:  19    -0.879275577009E+03    0.46937E-03   -0.96615E-02  9735   0.232E+00    0.641E+00
DAV:  20    -0.879243285314E+03    0.32292E-01   -0.71577E-02 10125   0.167E+00    0.556E+00
DAV:  21    -0.879202851911E+03    0.40433E-01   -0.25293E-01  9420   0.254E+00    0.989E-01
DAV:  22    -0.879213632253E+03   -0.10780E-01   -0.81891E-02  9885   0.125E+00    0.111E+00
DAV:  23    -0.879214012140E+03   -0.37989E-03   -0.13348E-02  9465   0.627E-01    0.748E-01
DAV:  24    -0.879213289669E+03    0.72247E-03   -0.32371E-03  7965   0.468E-01    0.763E-01
DAV:  25    -0.879214092074E+03   -0.80241E-03   -0.59474E-03  8325   0.766E-01    0.942E-01
DAV:  26    -0.879215220405E+03   -0.11283E-02   -0.10292E-02  9600   0.628E-01    0.461E-01
DAV:  27    -0.879219492329E+03   -0.42719E-02   -0.12919E-02  9480   0.618E-01    0.156E+00
DAV:  28    -0.879218533489E+03    0.95884E-03   -0.36463E-03  8205   0.353E-01    0.124E+00
DAV:  29    -0.879217738989E+03    0.79450E-03   -0.28228E-03  7515   0.280E-01    0.408E-01
DAV:  30    -0.879218455396E+03   -0.71641E-03   -0.17816E-03  7710   0.154E-01    0.238E-01
DAV:  31    -0.879218858828E+03   -0.40343E-03   -0.76963E-04  7290   0.223E-01    0.250E-01
DAV:  32    -0.879219251440E+03   -0.39261E-03   -0.11728E-03  7725   0.198E-01    0.536E-01
DAV:  33    -0.879219036604E+03    0.21484E-03   -0.11897E-03  7965   0.181E-01    0.180E-01
DAV:  34    -0.879219245917E+03   -0.20931E-03   -0.32347E-04  6135   0.105E-01    0.129E-01
DAV:  35    -0.879219429975E+03   -0.18406E-03   -0.11649E-04  4605   0.111E-01    0.112E-01
DAV:  36    -0.879220089290E+03   -0.65932E-03   -0.11175E-03  5925   0.156E-01    0.551E-01
DAV:  37    -0.879220430399E+03   -0.34111E-03   -0.43588E-04  7095   0.101E-01    0.603E-01
DAV:  38    -0.879220183261E+03    0.24714E-03   -0.43258E-04  4665   0.107E-01    0.257E-01
DAV:  39    -0.879220302502E+03   -0.11924E-03   -0.21398E-04  4845   0.636E-02    0.883E-02
DAV:  40    -0.879220359498E+03   -0.56996E-04   -0.50845E-05  4110   0.564E-02
   1 F= -.87922036E+03 E0= -.87921408E+03  d E =-.125599E-01  mag=    23.9941

  FREE ENERGIE OF THE ION-ELECTRON SYSTEM (eV)
  ---------------------------------------------------
  free  energy   TOTEN  =      -879.22035950 eV

  energy  without entropy=     -879.20779964  energy(sigma->0) =     -879.21407957

 dipolmoment           0.000000      0.000000      0.238739 electrons x Angstroem

 POSITION                                       TOTAL-FORCE (eV/Angst)
 -----------------------------------------------------------------------------------
     11.64684      8.24647     24.97558         0.000367      0.045618     -0.007019
     11.27362      9.12190     25.63823        -0.059120      0.120471      0.076706
     12.02278      7.36781     24.31838         0.053960     -0.185260     -0.099664
     10.99750      6.09257      9.79750        -0.014851     -0.061325     -0.037703
      4.25925      5.44221      9.61653        -0.024906      0.006257     -0.046817
      7.73223      6.70584      9.96899         0.013562     -0.013844     -0.045835
      7.13436      0.06774     13.17825        -0.147884     -0.012161      0.042693
     11.40112      4.10566     16.33177         0.027980      0.041154      0.028195
      4.95566      4.99708     17.03520         0.027285     -0.036152      0.020226
      8.46854      5.95452     17.73301        -0.077290      0.004625     -0.211405
     12.47078     10.16321     20.81706        -0.008981      0.022349     -0.005922
      8.59866      9.59829     12.22860        -0.020434      0.084849      0.020764
      0.69162      1.04430     14.02757        -0.011300     -0.012854     -0.022916
      8.73293      8.98694     20.07396         0.027660      0.051322      0.080987
      1.28468      1.60610     20.92670         0.068368      0.125812      0.162959
      5.03210      2.01550     11.35245        -0.031891     -0.051585      0.020491
      4.18061      8.71778     15.02726         0.024885      0.011754      0.067321
      5.56301      1.40468     18.89667        -0.038826     -0.019037      0.025865
      5.10839      9.16488     21.66592         0.262131     -0.140886      0.082430
      2.32906      4.93133      7.99395         0.021162     -0.064947     -0.183780
      6.09043      6.29595      8.09054        -0.002660      0.010673     -0.136254
      9.53643      7.51870      8.38387        -0.004434      0.071909     -0.112952
      5.16144      3.11500      9.25196        -0.007178     -0.092762      0.015389
      9.00814      4.48910      9.77777        -0.009050     -0.117026     -0.024516
      7.06328      9.05507     10.35810        -0.056877      0.023889     -0.062300
      2.51476      4.81843     11.33628         0.023915     -0.077104      0.119987
     11.02351     10.39144     10.88101        -0.044209      0.037876     -0.101545
      5.89842      5.88234     11.47999        -0.006299     -0.018952      0.147186
      9.29068      0.63166     12.03430         0.114665      0.026545     -0.045445
      2.85572      1.38148     12.09285         0.010424      0.071696     -0.077811
      6.50320      2.53430     13.15117         0.002885      0.150163      0.078715
     12.68265      8.16007     13.24626         0.070022     -0.037965      0.118851
      6.35267      9.21490     14.13423         0.052860     -0.072189      0.031357
      9.89760     10.06517     14.29953        -0.053271     -0.093113     -0.113553
      3.49737      4.73521     15.00935         0.032067      0.009259     -0.108442
      8.18849      0.38103     15.42905         0.087777      0.003523      0.089175
      6.98883      5.62625     15.68340         0.070287      0.016786     -0.151653
     10.50881      6.47087     16.33817         0.051323      0.110186     -0.163622
      5.66346      2.57057     16.83924         0.021558     -0.029861     -0.082512
      9.34975      3.59430     17.72225        -0.041213     -0.126305      0.027245
      7.93952      8.39977     17.82294         0.018236     -0.059250      0.130183
      2.90588      4.38514     18.38585         0.027536      0.044574      0.005972
     11.51479      9.76390     18.51495        -0.056092      0.128597      0.026866
      6.41120      5.31415     19.06293        -0.022139     -0.015141      0.136158
      9.84420      0.15768     19.62789         0.011530     -0.036995      0.162089
      3.29237      0.83757     19.54029         0.015870      0.063968      0.022558
      6.95121      2.05363     20.73091        -0.024010      0.057867     -0.025023
     13.25240      7.74853     20.97612         0.003498     -0.053608     -0.105681
      7.16658      8.18301     22.04115        -0.282792      0.210880     -0.114675
     10.33342      9.62118     21.88947        -0.060490      0.008827      0.083870
     13.62895     10.55313     23.02679         0.032681      0.013113      0.072050
     13.07310      7.86997      9.61629         0.120718      0.223381      0.013885
      9.49085      7.06563     12.04367        -0.004936     -0.083997      0.122944
     10.14605      3.60393     13.99794        -0.172418      0.015899     -0.070965
      1.97396      1.46499     16.23591         0.010685     -0.106654     -0.040692
      4.23022      7.59869     17.29803        -0.096955      0.110386      0.014834
      9.82495      6.51045     19.99109         0.110077     -0.062894      0.184726
     10.80302      4.06677     21.51339         0.095995     -0.289378      0.082651
      2.19874      1.88871     23.23297        -0.131461      0.047037     -0.116627
 -----------------------------------------------------------------------------------
    total drift:                               -0.154745      0.172450      0.093669
```

For CO₂ alone:

```
  FREE ENERGIE OF THE ION-ELECTRON SYSTEM (eV)
  ---------------------------------------------------
  free  energy   TOTEN  =       -25.19075556 eV

  energy  without entropy=      -25.19075556  energy(sigma->0) =      -25.19075556
```

So E = −879.2141 − (−853.8890) − (−25.1908) = −0.134 eV, against PET-MAD's −0.332. The largest force on the molecule's atoms is 0.22 eV/Å.

### Result

| Molecule | PET-MAD (eV) | DFT at that geometry, where checked (eV) | Closest contacts (Å) |
| --- | --- | --- | --- |
| NH₃ | −0.38 | −0.33 | H–Br 2.68, N–I 2.82 |
| H₂O | −0.33 | −0.26 | H–I 2.86, O–Br 3.23 |
| CO₂ | −0.33 | −0.13 | O–Br 3.58, C–Br 3.61 |
| CO | −0.18 |  | O–Br 3.37, C–Br 3.60 |
| H₂O, split | 2.43 |  | H–I 1.64, O–I 2.04 |

DFT differs from PET-MAD by +0.05, +0.08 and +0.20 eV. The largest in size, 0.20 eV, is taken as PET-MAD's error bar for the molecules that were checked.

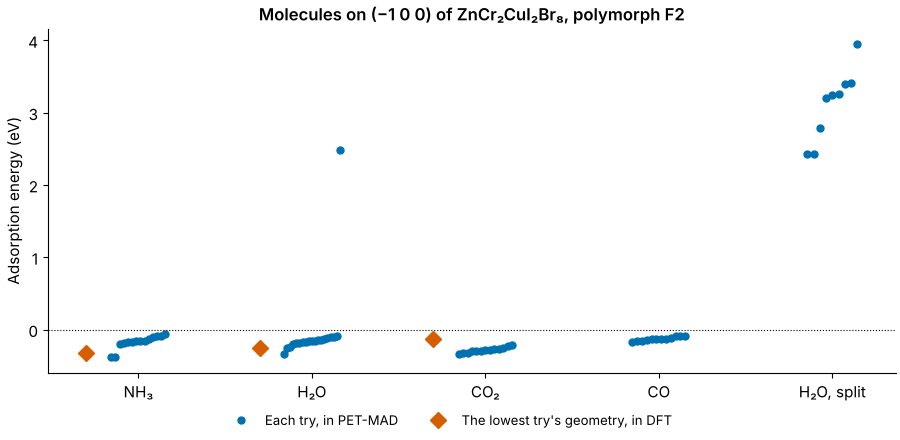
The adsorption energy at the end of each try that counts. Below zero the molecule is bound.

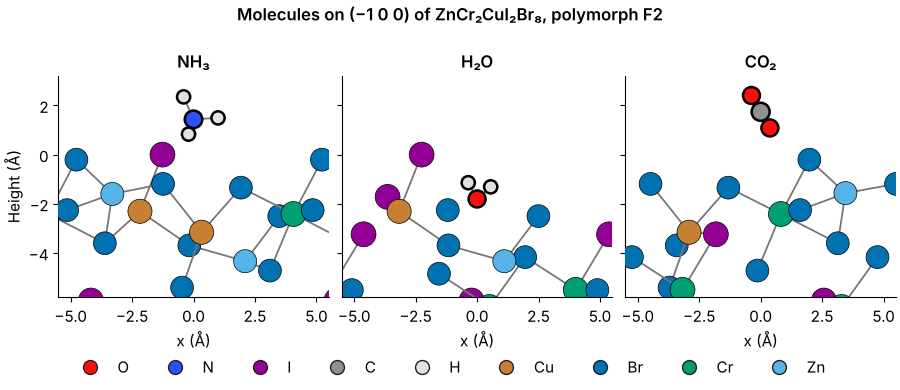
The geometries of the most strongly bound molecules in PET-MAD, seen along y, with a slice of the slab 7.2 Å deep. The molecule's atoms have heavy outlines and are drawn in front, and heights are from the face's outermost atom, which can lie outside the slice.

### Limits

These are static energies at 0 K for one molecule in each cell, with no zero-point energy or entropy. No barrier to splitting was calculated, and a search from random starts can miss the lowest site. Molecules with a spin, such as O₂, were left out, as PET-MAD has none. CO₂ was only started straight, and its lowest try stayed nearly so. Bent and bonded to the face, it might bind far more strongly.

In DFT the net moment is 22.0 μB in size for the clean slab, but 24.0 with NH₃, 24.4 with H₂O and 24.0 with CO₂. So those energies include a change of spin state, which may be an accident of the run rather than the molecule's doing, and the ± may include it too.

## Native point defects in polymorph F2 of ZnCr₂CuI₂Br₈

### The set-up

The host is state F2-1, which belongs to polymorph F2. Its space group is P-1, with 56 atoms in the smallest cell that holds its spin order. Only one of the polymorph's orderings was used, and it stands for orderings with 14% of the weight at 300 K.

Each defect is put in a supercell of 112 atoms, whose edges are 13.36, 14.45 and 18.42 Å and whose angles are 97.8°, 80.4° and 114.0°. A defect lies 13.36 Å from its nearest image. The supercell's vectors are the rows (1, −1, 0), (1, 1, 0) and (0, 0, 1) in the small cell's. The cell is held at the perfect crystal's size and shape, as suits a dilute defect, and all the atoms move, with no symmetry imposed.

The energies are from VASP in r²SCAN+rVV10, with plane waves to 330 eV and lighter PAW datasets than the crystal's own relaxation had, as is usual for supercells. The supercell has one k-point, (0.230, 0.187, 0.208), chosen so that the waves of the shortest lattice vectors are small there, which is meant to average a defect level's dispersion. A second point, (0.272, 0.062, −0.458), is used to measure the error of that choice. VASP's output for the small cell, with these settings, ended as follows.

```
       N       E                     dE             d eps       ncg     rms          rms(c)
...
DAV:  13    -0.842358742039E+03   -0.21017E-01   -0.24231E-02 13510   0.549E-01    0.675E-01
DAV:  14    -0.842364244885E+03   -0.55028E-02   -0.83873E-03 15690   0.354E-01    0.380E-01
DAV:  15    -0.842368541883E+03   -0.42970E-02   -0.33138E-03 12190   0.233E-01    0.195E-01
DAV:  16    -0.842368817082E+03   -0.27520E-03   -0.99782E-04 16590   0.142E-01    0.122E-01
DAV:  17    -0.842369101875E+03   -0.28479E-03   -0.22475E-04 11730   0.523E-02    0.790E-02
DAV:  18    -0.842369329535E+03   -0.22766E-03   -0.99921E-05  8820   0.474E-02    0.278E-02
DAV:  19    -0.842369425708E+03   -0.96174E-04   -0.10752E-04  7580   0.303E-02    0.140E-02
DAV:  20    -0.842369448425E+03   -0.22716E-04   -0.11417E-05  5470   0.165E-02
   1 F= -.84236945E+03 E0= -.84236945E+03  d E =-.344755E-98  mag=     0.0000

  free  energy   TOTEN  =      -842.36944842 eV
  energy  without entropy=     -842.36944842  energy(sigma->0) =     -842.36944842
```

The perfect supercell's runs took 74 min of wall time on 16 CPU cores. VASP's last iterations for it, and its energy in eV, were these.

```
       N       E                     dE             d eps       ncg     rms          rms(c)
...
DAV:   3    -0.168493086308E+04    0.15535E+00   -0.16938E-01  2744   0.167E+00    0.138E+00
DAV:   4    -0.168488905560E+04    0.41807E-01   -0.23754E-01  2712   0.138E+00    0.480E-01
DAV:   5    -0.168489752044E+04   -0.84648E-02   -0.73401E-02  2944   0.541E-01    0.491E-01
DAV:   6    -0.168489801205E+04   -0.49161E-03   -0.69891E-03  3200   0.218E-01    0.342E-01
DAV:   7    -0.168489793312E+04    0.78930E-04   -0.23893E-03  1960   0.185E-01    0.155E-01
DAV:   8    -0.168489796851E+04   -0.35388E-04   -0.93869E-04  1440   0.175E-01
   1 F= -.16848980E+04 E0= -.16848980E+04  d E =-.372236E-41  mag=     0.0000

  free  energy   TOTEN  =     -1684.89796851 eV
  energy  without entropy=    -1684.89796851  energy(sigma->0) =    -1684.89796851
```

With the second sampling of k, which measures the error of the first, it gave this.

```
   1 F= -.16846942E+04 E0= -.16846942E+04  d E =-.845521E-16  mag=     0.0000
```

That is +0.204 eV from the first, where the median for the defects' cells is −0.055 eV. The run started afresh, and probably found another filling of the shell with U. So the error bars take −1684.8980 + (−0.0551) = −1684.9531 eV in its place.

Its levels round the gap, in eV, were these.

```
 spin component 1
 k-point     1 :       0.2300    0.1870    0.2080
  band No.  band energies     occupation
    479       1.1680      1.00000
    480       1.1814      1.00000
    481       1.5259      1.00000
    482       1.5417      1.00000
    483       1.5483      1.00000
    484       1.5593      1.00000
    485       2.3951      0.00000
    486       2.4161      0.00000
    487       2.4254      0.00000
    488       2.4405      0.00000
    489       3.0121      0.00000
    490       3.0133      0.00000
 spin component 2
 k-point     1 :       0.2300    0.1870    0.2080
  band No.  band energies     occupation
    479       1.1682      1.00000
    480       1.1815      1.00000
    481       1.5259      1.00000
    482       1.5417      1.00000
    483       1.5483      1.00000
    484       1.5593      1.00000
    485       2.3951      0.00000
    486       2.4161      0.00000
    487       2.4254      0.00000
    488       2.4406      0.00000
    489       3.0100      0.00000
    490       3.0120      0.00000
```

It printed this electrostatic potential at each atom, as an electron's energy in eV. Its atoms are Cr 1 to 16, Cu 17 to 24, Zn 25 to 32, Br 33 to 96 and I 97 to 112.

```
       1-159.9804       2-160.2479       3-159.9817       4-160.3254       5-159.9829
       6-160.2469       7-159.9809       8-160.3264       9-159.9813      10-160.2474
      11-159.9821      12-160.3249      13-159.9838      14-160.2464      15-159.9827
      16-160.3267      17 -74.4425      18 -74.4414      19 -74.4442      20 -74.4429
      21 -74.4419      22 -74.4414      23 -74.4439      24 -74.4419      25 -42.3976
      26 -42.4012      27 -42.4026      28 -42.4000      29 -42.3981      30 -42.4008
      31 -42.4029      32 -42.3986      33 -68.1537      34 -67.9183      35 -68.1116
      36 -68.2778      37 -68.1534      38 -68.2642      39 -68.1093      40 -67.9195
      41 -68.0518      42 -68.2078      43 -68.2195      44 -68.2614      45 -68.0491
      46 -68.2808      47 -68.2203      48 -68.2103      49 -68.1547      50 -67.9198
      51 -68.1132      52 -68.2794      53 -68.1539      54 -68.2621      55 -68.1070
      56 -67.9185      57 -68.0535      58 -68.2100      59 -68.2220      60 -68.2638
      61 -68.0495      62 -68.2798      63 -68.2192      64 -68.2098      65 -68.1529
      66 -67.9185      67 -68.1106      68 -68.2778      69 -68.1537      70 -68.2642
      71 -68.1092      72 -67.9195      73 -68.0522      74 -68.2078      75 -68.2193
      76 -68.2614      77 -68.0493      78 -68.2804      79 -68.2207      80 -68.2096
      81 -68.1547      82 -67.9196      83 -68.1126      84 -68.2792      85 -68.1542
      86 -68.2629      87 -68.1071      88 -67.9180      89 -68.0536      90 -68.2104
      91 -68.2215      92 -68.2630      93 -68.0494      94 -68.2794      95 -68.2190
      96 -68.2086      97 -98.3931      98 -98.3927      99 -98.4450     100 -98.4453
     101 -98.3947     102 -98.3939     103 -98.4459     104 -98.4469     105 -98.3929
     106 -98.3930     107 -98.4451     108 -98.4456     109 -98.3934     110 -98.3932
     111 -98.4465     112 -98.4458
```

With these settings the largest force in the small cell was 0.214 eV/Å, so its atoms were relaxed again, which left 0.021 eV/Å on a 3×2×2 mesh. All the work on the small cell took 32 min of wall time on 60 CPU cores. The perfect supercell's energy is −1684.8980 eV, or −15.0437 eV per atom, against −842.3694/56 = −15.0423 from the small cell on that mesh. Defects are compared with the perfect supercell. With the median in place of its second sampling, the error bars miss any error of sampling that all the defects share. The ions' moments start with 4 Cr + 2 Cu up and 4 Cr + 2 Cu down in the cell of 56 atoms, an order taken from the study of its magnetism. A Hubbard term is added, with U − J = 2.2 eV on the d shell of Cr (fitted so that the shell has HSE06's moment), in the crystal and in every phase that holds that element.

A defect's formation energy is

E_f = E_defect − E_perfect + E_corr − Σ n_i μ_i + q (E_v + E_F),

where n_i atoms of element i are added from a reservoir at the chemical potential μ_i, q is the defect's charge, E_v is the top of the valence band, E_F is the Fermi level above it, and E_corr removes what the charge owes to the cell's finite size. The sections that follow find each term.

### The band edges and the screening

These are the small cell's levels, in eV, at the k-points that hold the valence band's top and the conduction band's bottom.

```
 spin component 1
 k-point     1 :       0.0000    0.0000    0.0000
  band No.  band energies     occupation
    239       1.1196      1.00000
    240       1.1416      1.00000
    241       1.5504      1.00000
    242       1.5737      1.00000
    243       2.4069      0.00000
    244       2.4299      0.00000
    245       3.0008      0.00000

 spin component 1
 k-point     6 :       0.3333    0.0000    0.5000
  band No.  band energies     occupation
    240       1.1745      1.00000
    241       1.5359      1.00000
    242       1.5567      1.00000
    243       2.4008      0.00000
    244       2.4341      0.00000
    245       3.0029      0.00000
    246       3.0249      0.00000
```

In the small cell the valence band's top is at 1.574 eV and the conduction band's bottom at 2.401 eV, from the cell's mean electrostatic potential. That is a gap of 0.83 eV with the Hubbard term, against 0.45 eV with the fuller PAW datasets and cutoff of the crystal's own relaxation and no such term, where the spins were also parallel.

The edges aren't shifted to a hybrid functional's here, so E_v = 1.574 eV and the gap of 0.83 eV are those of r²SCAN+rVV10+U. The calculation of the optical properties, which has its error bar, gave this polymorph an HSE06 gap of 1.41 eV, 0.58 eV wider than the one used here. So a level's distance from an edge may be off by about that much, and the free carriers are probably overcounted.

A charged defect is screened by both the electrons and the relaxed ions, so its correction needs the static permittivity.

DFT gave this polymorph's dielectric response for other orderings, so its mean over directions stands in for the tensor, and its principal values are 6.4, 6.4 and 6.4.

| Static permittivity | x | y | z |
|---|---|---|---|
| x | 6.42 | 0.00 | 0.00 |
| y | 0.00 | 6.42 | 0.00 |
| z | 0.00 | 0.00 | 6.42 |

### The chemical potentials

The potentials must add up to the crystal's energy, and mustn't be so high that another phase would grow instead. From the competing phases that the structure search had relaxed in its learned potential, those that bound this region were picked, with the pure elements, and calculated with the supercells' settings. Each takes the form that that potential puts lowest at 0 K, or a nearly equal one, so molecular elements are solids or lone molecules with no thermal energy. A U suits ions and not metals, so the pure metals that have one, and their alloys, may be far too high, the more so if they ran without moments. That shifts their Δμ and every value against the pure elements, but cancels under any condition that those phases don't bound. A phase whose cell had already been relaxed in DFT, for the crystal's stability, keeps that cell, and only its atoms move. CuBr₂ was first run without spin, and ended lower in a second run in that cell, which started with parallel moments.

VASP's last line for each phase is this, with the cell that it's for.

```
Cr2Br6          1 F= -.11386892E+03 E0= -.11386892E+03  d E =-.165402E-59  mag=     6.0000
Cr2I6           1 F= -.17794652E+03 E0= -.17794652E+03  d E =-.110298E-28  mag=     6.0000
Cu1Br2          1 F= -.37870118E+02 E0= -.37867969E+02  d E =-.429796E-02  mag=     0.9386
Zn2Br4          1 F= -.75407387E+02 E0= -.75407387E+02  d E =-.756613E-35
Zn16I32         1 F= -.94801479E+03 E0= -.94801479E+03  d E =-.281187E-15
Cr1             1 F= -.11958510E+02 E0= -.11957905E+02  d E =-.121030E-02
Cu4I4           1 F= -.14102979E+03 E0= -.14102979E+03  d E =-.131456E-21
Cu1             1 F= -.10538473E+02 E0= -.10537720E+02  d E =-.150611E-02
Cu5I6           1 F= -.20116346E+03 E0= -.20115161E+03  d E =-.236999E-01
Br4             1 F= -.52246917E+02 E0= -.52246917E+02  d E =-.217037E-35
Zn2             1 F= -.17116649E+02 E0= -.17116188E+02  d E =-.922897E-03
I4              1 F= -.97364301E+02 E0= -.97364301E+02  d E =-.122608E-12
Cu1Br1          1 F= -.24224375E+02 E0= -.24224375E+02  d E =-.166008E-31
Cu2Zn1I4        1 F= -.12974265E+03 E0= -.12974265E+03  d E =-.865487E-25
```

A phase's energy is its E0 over its atoms, and its formation energy is that less the pure elements' in the same proportions. For the crystal that is −15.0423 − (0.0714 × (−8.5581) + 0.1429 × (−11.9579) + 0.0714 × (−10.5377) + 0.1429 × (−24.3411) + 0.5714 × (−13.0617)) = −1.029 eV per atom.

| Phase | Space group | Energy (eV/atom) | Formation energy (eV/atom) | In the learned potential | Source | Wall time |
|---|---|---|---|---|---|---|
| CrBr₃ | R-3 | −14.2336 | −1.448 | −0.991 | DFT | 6 min on 16 CPU cores, with the cell held |
| CrI₃ | R-3 | −22.2433 | −0.998 | −0.581 | DFT | 16 min on 16 CPU cores, with the cell's relaxation |
| CuBr₂ | C2/m | −12.6227 | −0.402 | −0.415 | DFT | 21 min on 16 CPU cores, with the cell's relaxation |
| ZnBr₂ | P4_2/nmc | −12.5679 | −1.007 | −1.099 | DFT | 5 min on 16 CPU cores, with the cell's relaxation |
| ZnI₂ | P4_2/nmc | −19.7503 | −0.670 | −0.744 | DFT | 10 min on 60 CPU cores, with the cell held |
| Cr | Im-3m | −11.9579 | 0.000 | 0.000 | DFT | 2 min on 16 CPU cores, with the cell's relaxation |
| CuI | F-43m | −17.6287 | −0.189 | −0.319 | DFT | 2 min on 16 CPU cores, with the cell held |
| Cu | Fm-3m | −10.5377 | 0.000 | 0.000 | DFT | 1 min on 16 CPU cores, with the cell's relaxation |
| Cu₅I₆ | C2 | −18.2865 | −0.220 | −0.295 | DFT | 25 min on 16 CPU cores, with the cell's relaxation |
| Br | Cmce | −13.0617 | 0.000 | 0.000 | DFT | 4 min on 16 CPU cores, with the cell's relaxation |
| Zn | P6_3/mmc | −8.5581 | 0.000 | 0.000 | DFT | 2 min on 16 CPU cores, with the cell's relaxation |
| I | Cmce | −24.3411 | 0.000 | 0.000 | DFT | 1 min on 16 CPU cores, with the cell held |
| CuBr | F-43m | −12.1122 | −0.312 | −0.479 | DFT | 9 s on 16 CPU cores, with the cell held |
| ZnCu₂I₄ | I-42m | −18.5347 | −0.392 | −0.503 | DFT | 4 min on 16 CPU cores, with the cell held |
| ZnCr₂CuI₂Br₈ | P-1 | −15.0423 | −1.029 |  | DFT |  |

With these settings the crystal lies 49 meV per atom above a mixture of CrBr₃, ZnBr₂, Cu₅I₆ and I, so no chemical potentials make it stable. A choice has to be made, and the one made here is to raise every other phase by those 49 meV per atom. The crystal then just touches that mixture, and the potentials can move only as far as the mixture's own can. This describes a metastable crystal that is kept from splitting, and a potential can exceed its pure element's by that much.

Writing Δμ for a potential less the pure element's, the crystal requires 0.0714 Δμ(Zn) + 0.1429 Δμ(Cr) + 0.0714 Δμ(Cu) + 0.1429 Δμ(I) + 0.5714 Δμ(Br) = −1.029 eV. The region's corners are these, in eV.

| Δμ(Zn) | Δμ(Cr) | Δμ(Cu) | Δμ(I) | Δμ(Br) | Phases that it touches |
|---|---|---|---|---|---|
| −2.25 | −4.66 | −0.43 | 0.05 | −0.31 | CrBr₃, CuBr₂, ZnBr₂, Cu₅I₆, I |
| −1.96 | −4.23 | −0.43 | 0.05 | −0.46 | CrBr₃, ZnBr₂, ZnI₂, Cu₅I₆, I |

Two conditions are followed in full, each the mean of the corners at one extreme. Br-rich, where the crystal touches CrBr₃, CuBr₂, ZnBr₂, Cu₅I₆ and I, has Δμ = −2.25 eV for Zn, −4.66 eV for Cr, −0.43 eV for Cu, 0.05 eV for I and −0.31 eV for Br. Br-poor, where the crystal touches CrBr₃, ZnBr₂, ZnI₂, Cu₅I₆ and I, has Δμ = −1.96 eV for Zn, −4.23 eV for Cr, −0.43 eV for Cu, 0.05 eV for I and −0.46 eV for Br.

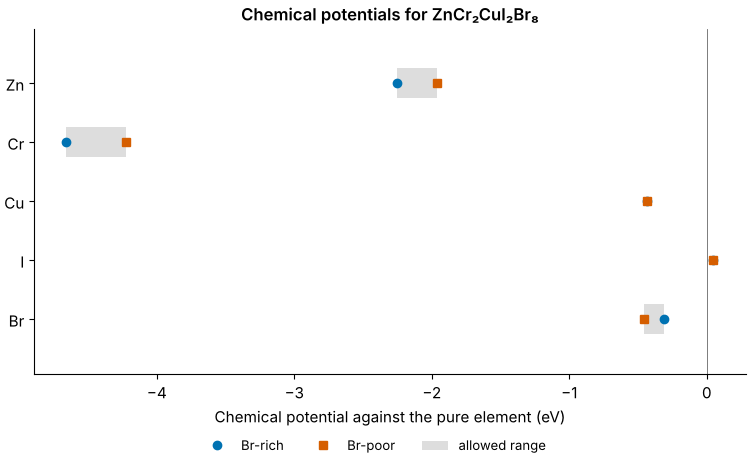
The range over which each element's chemical potential can vary, and its values under the two conditions that are used. The ranges aren't independent, since the potentials must add up to the crystal's own energy.

### Choosing each defect's site

The small cell has 15 distinct sites, and the widest corners of the atoms' Voronoi cells give 8 distinct voids. Its vectors are (−7.591, −0.011, −0.016), (−0.970, −4.815, −10.576) and (−0.303, −15.096, 10.544) Å.

| Site | Fractional coordinates | In the small cell | Nearest atom (Å) |
|---|---|---|---|
| Zn1 | 0.253 0.272 0.947 | 4 |  |
| Cr1 | 0.909 0.894 0.803 | 4 |  |
| Cr2 | 0.500 0.000 0.500 | 2 |  |
| Cr3 | 0.000 0.000 0.000 | 2 |  |
| Cu1 | 0.385 0.404 0.803 | 4 |  |
| I1 | 0.901 0.111 0.771 | 4 |  |
| I2 | 0.396 0.612 0.770 | 4 |  |
| Br1 | 0.905 0.682 0.813 | 4 |  |
| Br2 | 0.652 0.422 0.877 | 4 |  |
| Br3 | 0.504 0.706 0.973 | 4 |  |
| Br4 | 0.201 0.486 0.944 | 4 |  |
| Br5 | 0.268 0.534 0.576 | 4 |  |
| Br6 | 0.364 0.197 0.823 | 4 |  |
| Br7 | 0.180 0.929 0.882 | 4 |  |
| Br8 | 0.979 0.210 0.980 | 4 |  |
| void 1 | 0.681 0.191 0.895 | 4 | 2.77 |
| void 2 | 0.012 0.183 0.646 | 4 | 2.73 |
| void 3 | 0.500 0.191 0.148 | 4 | 2.7 |
| void 4 | 0.803 0.811 0.606 | 4 | 2.69 |
| void 5 | 0.277 0.495 0.246 | 4 | 2.66 |
| void 6 | 0.875 0.578 0.929 | 4 | 2.65 |
| void 7 | 0.408 0.064 0.951 | 4 | 2.62 |
| void 8 | 0.044 0.015 0.648 | 4 | 2.53 |

Every vacancy, interstitial and antisite was first relaxed, shaken and neutral, in the potential PET-MAD, with the far atoms held, and the lowest site of each kind went on to DFT. Cations and anions were put on one another's sites only where their electronegativities are close. Such a potential knows no charge states, so a charged defect may prefer another site. The table gives the energy that it returned for each, in eV, with a star where the relaxation hadn't ended. The perfect supercell's was −402.798.

| Defect | Sites | Chosen |
|---|---|---|
| Zn vacancy | Zn1 −399.404 | Zn1 |
| Zn interstitial | void 1 −405.003; void 2 −404.559; void 3 −404.873; void 4 −404.901; void 5 −404.641; void 6 −404.495; void 7 −404.433*; void 8 −404.730 | void 1 |
| Zn-on-Cr antisite | Cr1 −395.539; Cr2 −395.692; Cr3 −395.685 | Cr2 |
| Zn-on-Cu antisite | Cu1 −401.228 | Cu1 |
| Cr vacancy | Cr1 −391.639; Cr2 −390.847; Cr3 −391.632 | Cr1 |
| Cr interstitial | void 1 −412.228; void 2 −410.896; void 3 −412.844*; void 4 −411.945; void 5 −412.812*; void 6 −411.417; void 7 −412.621*; void 8 −412.700* | void 3 |
| Cr-on-Zn antisite | Zn1 −409.664* | Zn1 |
| Cr-on-Cu antisite | Cu1 −408.239 | Cu1 |
| Cu vacancy | Cu1 −397.901 | Cu1 |
| Cu interstitial | void 1 −406.860; void 2 −406.757; void 3 −407.021; void 4 −406.977; void 5 −406.725; void 6 −406.606; void 7 −406.964; void 8 −406.760 | void 3 |
| Cu-on-Zn antisite | Zn1 −404.196 | Zn1 |
| Cu-on-Cr antisite | Cr1 −396.951; Cr2 −396.635; Cr3 −396.890 | Cr1 |
| I vacancy | I1 −400.605*; I2 −400.800 | I2 |
| I interstitial | void 1 −402.575; void 2 −402.631*; void 3 −402.520*; void 4 −402.384*; void 5 −401.783; void 6 −402.092*; void 7 −402.147; void 8 −402.761 | void 8 |
| I-on-Br antisite | Br1 −402.430; Br2 −402.051; Br3 −402.061; Br4 −402.009; Br5 −402.075; Br6 −402.078; Br7 −402.306; Br8 −402.177 | Br1 |
| Br vacancy | Br1 −400.088; Br2 −399.606; Br3 −399.200; Br4 −399.148; Br5 −399.942; Br6 −399.545; Br7 −399.683; Br8 −399.150 | Br1 |
| Br interstitial | void 1 −403.361; void 2 −403.189; void 3 −403.163; void 4 −403.308; void 5 −403.018; void 6 −402.993; void 7 −403.372; void 8 −403.508 | void 8 |
| Br-on-I antisite | I1 −403.452; I2 −403.354 | I1 |

Together these 75 relaxations took 4 min of wall time on 60 CPU cores.

### How a charged supercell is read

A charged supercell has a neutralising background, and its charge meets its own images. The correction is that of Kumagai and Oba: the energy of a point charge's lattice in the permittivity above is taken away, and so is q times the constant by which the potential at the far atoms differs from that point charge's. The scatter about that constant, to which strain, shifted layers and any carrier held far from the defect also add, goes into the error bar. One thing is added to their method. A host atom whose potential misses the far atoms' median by over 1.5 V, and five times their median miss, has usually changed its charge or its bonds. So it and its nearest neighbours aren't counted among the far atoms.

Each defect's orbitals are measured from the perfect supercell's highest filled level, 1.559 eV, after aligning the two cells' mean potentials. Those well inside its gap, which ends at 0.84 eV on this scale, are listed, with the last filled and first empty ones. That highest level isn't E_v, since the supercell's one k-point misses the true band edges. In the same functional those lie at 0.01 and 0.84 eV on this scale. Atoms are numbered as in each supercell.

An orbital spans 1/Σw² atoms, where w are its shares in the atoms' spheres. The perfect supercell's highest filled and lowest empty orbitals span 23.1 and 13.1. A carrier counts as gone to a band if its orbital spans over 40% as many atoms as that band's, and lies no more than 0.35 eV into the gap from it. If the orbital closely resembles the band's own, twice that depth is allowed. An orbital that spans at most 12 atoms, and is centred within 3.2 Å of the defect, always counts as the defect's own. So does one that is mostly on a single ion, or whose band's edge is itself a level of single ions.

### The defects, one by one

Each energy's error bar adds these in quadrature, in this order: its change with the second sampling of k, the charge times the scatter of the far atoms' potentials, and the energy that the optimiser still expected to gain, or that of the last three steps where a large force was left. The sum goes up to the next 0.01 eV, unless it's within 0.003 eV of the one below, and is never under 0.01 eV. In VASP's lines F is the free energy and E0 the energy without smearing, which is the one used, and the count of steps starts again whenever the program did. Each defect's first charges were guessed from its ions' nominal charges or valence electrons, and go up to three steps towards neutral or just past it. The cheaper defects at least got a further charge where the last was stable and wouldn't repel another carrier, or lost a carrier to a band, and some a second start where two charges had relaxed to different structures. A transition level's error bar is found in the same way, from the difference of its two states' changes with k and from their other parts, over the change of charge.

The nominal charges, +2 for Zn, +3 for Cr, +2 for Cu, −1 for I and −1 for Br, balance the formula and choose the charges and dopants that are tried. They needn't be the ions' real ones.

#### The Zn vacancy, on site Zn1

##### Charge 0

VASP printed this energy after each step of the relaxation, in eV, and then these last iterations.

```
   1 F= -.16718970E+04 E0= -.16718919E+04  d E =-.100708E-01  mag=    -2.3546
   1 F= -.16724618E+04 E0= -.16724581E+04  d E =-.167246E+04  mag=    -2.2613
   2 F= -.16726005E+04 E0= -.16725959E+04  d E =-.167260E+04  mag=    -2.2176
   3 F= -.16726321E+04 E0= -.16726279E+04  d E =-.167263E+04  mag=    -2.2114
   4 F= -.16726490E+04 E0= -.16726447E+04  d E =-.167265E+04  mag=    -2.2034
   5 F= -.16726524E+04 E0= -.16726486E+04  d E =-.167265E+04  mag=    -2.1780
   6 F= -.16726567E+04 E0= -.16726530E+04  d E =-.167266E+04  mag=    -2.1762
   7 F= -.16726587E+04 E0= -.16726552E+04  d E =-.167266E+04  mag=    -2.1654
   8 F= -.16726589E+04 E0= -.16726557E+04  d E =-.167266E+04  mag=    -2.1540
   9 F= -.16726597E+04 E0= -.16726565E+04  d E =-.167266E+04  mag=    -2.1385
  10 F= -.16726604E+04 E0= -.16726573E+04  d E =-.167266E+04  mag=    -2.1362
   1 F= -.16726603E+04 E0= -.16726568E+04  d E =-.698412E-02  mag=    -2.1322
   1 F= -.16726608E+04 E0= -.16726582E+04  d E =-.536856E-02  mag=    -2.1253

       N       E                     dE             d eps       ncg     rms          rms(c)
...
DAV:   6    -0.167266547450E+04    0.34995E-02   -0.64893E-02  3592   0.147E+00    0.672E-01
DAV:   7    -0.167266477207E+04    0.70242E-03   -0.27240E-02  3280   0.694E-01    0.477E-01
DAV:   8    -0.167266347908E+04    0.12930E-02   -0.72635E-03  2712   0.513E-01    0.476E-01
DAV:   9    -0.167266119683E+04    0.22823E-02   -0.85683E-03  3168   0.474E-01    0.344E-01
DAV:  10    -0.167266089691E+04    0.29992E-03   -0.53958E-03  2816   0.294E-01    0.166E-01
DAV:  11    -0.167266084343E+04    0.53477E-04   -0.13847E-03  1560   0.144E-01
   1 F= -.16726608E+04 E0= -.16726582E+04  d E =-.536856E-02  mag=    -2.1253

  free  energy   TOTEN  =     -1672.66084343 eV
  energy  without entropy=    -1672.65547487  energy(sigma->0) =    -1672.65815915
```

It started from PET-MAD's structure, with the bonds round one or two ions bent to hold the extra charge, slightly shaken. In 13 steps F fell by 0.76 eV, E0 ended at −1672.6582 eV, and the largest force ended at 0.033 eV/Å. The cell's moment is −2.11 μB, against 0.00 without the defect. The relaxation and the second sampling of k took 139 min of wall time on 16 CPU cores.

Its atoms are Cr 1 to 16, Cu 17 to 24, Zn 25 to 31, Br 32 to 95 and I 96 to 111. These are the relaxed atoms nearest to the defect, and any others that moved far, with the moments that VASP found in their spheres.

| Atom | From the defect (Å) | Offset x, y, z (Å) | Moved (Å) | Moment (μB) |
|---|---|---|---|---|
| Br74 | 2.28 | 2.04 −0.06 1.02 | 0.19 | −0.06 |
| Br54 | 2.33 | −1.85 −1.29 0.57 | 0.09 | 0.07 |
| Br40 | 2.42 | −0.80 2.20 −0.62 | 0.14 | −0.07 |
| Br35 | 2.54 | 0.20 −0.99 −2.33 | 0.05 | 0.00 |
| Cu17 | 3.27 | −0.99 1.30 −2.83 | 0.25 | −0.17 |
| Cr6 | 3.29 | −2.03 −1.87 −1.78 | 0.10 | −2.87 |
| Br53 | 3.93 | 0.05 −0.84 3.84 | 0.07 | −0.06 |
| Br33 | 3.95 | −3.14 0.33 −2.37 | 0.05 | 0.00 |
| Cr12 | 4.05 | 2.17 0.48 3.38 | 0.08 | 2.89 |
| Br73 | 4.11 | 0.93 2.66 3.00 | 0.06 | −0.06 |
| I104 | 4.45 | 3.02 3.26 −0.05 | 0.19 | −0.14 |
| Br93 | 4.46 | 3.17 −2.81 −1.38 | 0.04 | 0.03 |
| Br52 | 4.48 | 1.11 −3.86 1.99 | 0.04 | 0.01 |
| Br55 | 4.49 | −1.03 −4.17 −1.32 | 0.04 | −0.01 |
| Cu18 | 4.90 | −2.24 4.29 −0.79 | 0.39 | −0.40 |

VASP's levels round the last filled one were these, in eV.

```
 spin component 1
 k-point     1 :       0.2300    0.1870    0.2080
  band No.  band energies     occupation
    472       1.3321      1.00000
    473       1.4011      1.00000
    474       1.4479      1.00000
    475       1.4670      1.00000
    476       1.4876      1.00000
    477       1.5736      0.94406
    478       1.7567      0.00000
    479       1.8809      0.00000
    480       2.0694      0.00000
    481       2.1755      0.00000
    482       2.2955      0.00000
    483       2.3171      0.00000
 spin component 2
 k-point     1 :       0.2300    0.1870    0.2080
  band No.  band energies     occupation
    474       1.3427      1.00000
    475       1.4118      1.00000
    476       1.4366      1.00000
    477       1.4657      1.00000
    478       1.4909      1.00000
    479       1.5718      0.95655
    480       1.6142      0.09939
    481       1.7774      0.00000
    482       2.3289      0.00000
    483       2.3629      0.00000
    484       2.8528      0.00000
    485       2.8621      0.00000
```

The mean potential at the atoms differs from the perfect cell's so that +0.064 eV is added to each, and the perfect cell's highest filled level, 1.559 eV, is taken away. The shares are from VASP's projections on the atoms.

| Spin | Band | Level (eV) | Filling | Atoms spanned | Largest shares |
|---|---|---|---|---|---|
| up | 477 | 0.08 | 0.94 | 7.6 | Cu18 30%, Br40 16%, Br74 10% |
| up | 478 | 0.26 | 0.00 | 7 | Cu20 31%, Cu23 13%, I100 9% |
| up | 479 | 0.39 | 0.00 | 6.5 | Cu17 32%, I97 12%, Br40 12% |
| up | 480 | 0.57 | 0.00 | 6.1 | Cu23 33%, I102 14%, I109 11% |
| up | 481 | 0.68 | 0.00 | 6.1 | Cu22 34%, I99 13%, I104 13% |
| down | 479 | 0.08 | 0.96 | 2.9 | Br54 57%, Br40 7%, Cr6 6% |
| down | 480 | 0.12 | 0.10 | 9.9 | Cu20 17%, I103 16%, I102 11% |
| down | 481 | 0.28 | 0.00 | 8.8 | Cu17 20%, I98 16%, I97 12% |

The orbital that holds the hole, or part of it, spans 9.9 atoms and lies near the valence band's edge, so the hole has gone to the band. From this start the defect doesn't localise that carrier, so this isn't counted as a charge state of its own. The carrier is taken as free, which leaves out any weaker binding.

##### Charge −1

VASP printed this energy after each step of the relaxation, in eV, and then these last iterations.

```
   1 F= -.16703371E+04 E0= -.16703326E+04  d E =-.896269E-02  mag=     1.5227
   1 F= -.16708454E+04 E0= -.16708418E+04  d E =-.167085E+04  mag=     1.2717
   2 F= -.16709517E+04 E0= -.16709509E+04  d E =-.167095E+04  mag=     1.0746
   3 F= -.16710154E+04 E0= -.16710152E+04  d E =-.167102E+04  mag=     1.0592
   4 F= -.16710403E+04 E0= -.16710398E+04  d E =-.167104E+04  mag=     1.0096
   5 F= -.16710564E+04 E0= -.16710562E+04  d E =-.167106E+04  mag=     0.9744
   6 F= -.16710583E+04 E0= -.16710582E+04  d E =-.167106E+04  mag=     0.9757
   7 F= -.16710631E+04 E0= -.16710628E+04  d E =-.167106E+04  mag=     1.0085
   8 F= -.16710663E+04 E0= -.16710658E+04  d E =-.167107E+04  mag=     1.0244
   9 F= -.16710680E+04 E0= -.16710675E+04  d E =-.167107E+04  mag=     1.0267
  10 F= -.16710683E+04 E0= -.16710679E+04  d E =-.167107E+04  mag=     1.0247
  11 F= -.16710692E+04 E0= -.16710687E+04  d E =-.167107E+04  mag=     1.0249
  12 F= -.16710673E+04 E0= -.16710667E+04  d E =-.167107E+04  mag=     1.0313
  13 F= -.16710698E+04 E0= -.16710693E+04  d E =-.167107E+04  mag=     1.0255
   1 F= -.16710696E+04 E0= -.16710692E+04  d E =-.837128E-03  mag=     1.0220

       N       E                     dE             d eps       ncg     rms          rms(c)
...
DAV:   5    -0.167106334887E+04    0.50347E-01   -0.25038E-01  3352   0.260E+00    0.686E-01
DAV:   6    -0.167107034406E+04   -0.69952E-02   -0.97266E-02  3408   0.103E+00    0.560E-01
DAV:   7    -0.167107096754E+04   -0.62348E-03   -0.13790E-02  3384   0.364E-01    0.437E-01
DAV:   8    -0.167107026295E+04    0.70459E-03   -0.61287E-03  3008   0.378E-01    0.241E-01
DAV:   9    -0.167106981220E+04    0.45075E-03   -0.34103E-03  2688   0.283E-01    0.129E-01
DAV:  10    -0.167106964279E+04    0.16941E-03   -0.72541E-04  1296   0.128E-01
   1 F= -.16710696E+04 E0= -.16710692E+04  d E =-.837128E-03  mag=     1.0220

  free  energy   TOTEN  =     -1671.06964279 eV
  energy  without entropy=    -1671.06880566  energy(sigma->0) =    -1671.06922423
```

It started from the perfect crystal's positions, with the bonds round one or two ions bent to hold the extra charge, slightly shaken. In 15 steps F fell by 0.73 eV, E0 ended at −1671.0692 eV, and the largest force ended at 0.021 eV/Å. The cell's moment is 1.02 μB, against 0.00 without the defect. The relaxation and the second sampling of k took 74 min of wall time on 16 CPU cores.

Its atoms are Cr 1 to 16, Cu 17 to 24, Zn 25 to 31, Br 32 to 95 and I 96 to 111. These are the relaxed atoms nearest to the defect, and any others that moved far, with the moments that VASP found in their spheres.

| Atom | From the defect (Å) | Offset x, y, z (Å) | Moved (Å) | Moment (μB) |
|---|---|---|---|---|
| Br74 | 2.27 | 2.02 −0.07 1.02 | 0.18 | −0.04 |
| Br54 | 2.32 | −1.83 −1.30 0.57 | 0.10 | 0.03 |
| Br40 | 2.45 | −0.80 2.23 −0.61 | 0.14 | 0.05 |
| Br35 | 2.54 | 0.21 −0.95 −2.34 | 0.07 | 0.03 |
| Cu17 | 3.26 | −0.98 1.30 −2.83 | 0.26 | 0.19 |
| Cr6 | 3.28 | −2.01 −1.88 −1.78 | 0.11 | −2.88 |
| Br33 | 3.93 | −3.13 0.33 −2.35 | 0.04 | 0.09 |
| Br53 | 3.95 | 0.05 −0.83 3.87 | 0.04 | −0.06 |
| Cr12 | 4.05 | 2.17 0.48 3.38 | 0.08 | 2.89 |
| Br73 | 4.11 | 0.93 2.67 2.99 | 0.05 | −0.05 |
| I104 | 4.45 | 2.99 3.29 −0.07 | 0.15 | 0.04 |
| Br93 | 4.45 | 3.16 −2.82 −1.38 | 0.04 | 0.03 |
| Br55 | 4.48 | −1.00 −4.16 −1.34 | 0.05 | 0.10 |
| Br52 | 4.48 | 1.10 −3.85 2.02 | 0.02 | 0.01 |
| Cu18 | 4.92 | −2.24 4.31 −0.78 | 0.37 | −0.40 |

VASP's levels round the last filled one were these, in eV.

```
 spin component 1
 k-point     1 :       0.2300    0.1870    0.2080
  band No.  band energies     occupation
    474       1.4425      1.00000
    475       1.4560      1.00000
    476       1.5166      1.00000
    477       1.5510      1.00000
    478       1.5722      1.00000
    479       1.6012      1.00000
    480       1.7540      0.01128
    481       2.2530      0.00000
    482       2.2917      0.00000
    483       2.3646      0.00000
    484       2.9136      0.00000
    485       2.9662      0.00000
 spin component 2
 k-point     1 :       0.2300    0.1870    0.2080
  band No.  band energies     occupation
    473       1.3902      1.00000
    474       1.4078      1.00000
    475       1.4428      1.00000
    476       1.5130      1.00000
    477       1.5777      1.00000
    478       1.6895      0.98872
    479       1.9164      0.00000
    480       2.1494      0.00000
    481       2.2832      0.00000
    482       2.3250      0.00000
    483       2.4242      0.00000
    484       2.8100      0.00000
```

The mean potential at the atoms differs from the perfect cell's so that +0.045 eV is added to each, and the perfect cell's highest filled level, 1.559 eV, is taken away. The shares are from VASP's projections on the atoms.

| Spin | Band | Level (eV) | Filling | Atoms spanned | Largest shares |
|---|---|---|---|---|---|
| up | 479 | 0.09 | 1.00 | 8.7 | Br54 27%, Cu18 14%, Br40 11% |
| up | 480 | 0.24 | 0.01 | 10.9 | Cu17 18%, I98 13%, I97 10% |
| down | 478 | 0.18 | 0.99 | 2.6 | Br54 60%, I103 8%, Br40 6% |
| down | 479 | 0.40 | 0.00 | 7.4 | Cu22 23%, Cu17 23%, Br40 8% |
| down | 480 | 0.63 | 0.00 | 8.5 | Cu22 21%, Cu17 19%, I99 9% |

The orbital that holds the hole, or part of it, spans 10.9 atoms and lies near the valence band's edge, so the hole has gone to the band. From this start the defect doesn't localise that carrier, so this isn't counted as a charge state of its own. The carrier is taken as free, which leaves out any weaker binding.

##### Charge −2

VASP printed this energy after each step of the relaxation, in eV, and then these last iterations.

```
   1 F= -.16687390E+04 E0= -.16687390E+04  d E =-.493745E-07  mag=    -0.0000
   1 F= -.16691125E+04 E0= -.16691125E+04  d E =-.166911E+04  mag=     0.0000
   2 F= -.16692186E+04 E0= -.16692186E+04  d E =-.166922E+04  mag=     0.0000
   3 F= -.16692840E+04 E0= -.16692840E+04  d E =-.166928E+04  mag=     0.0000
   4 F= -.16693046E+04 E0= -.16693046E+04  d E =-.166930E+04  mag=     0.0000
   5 F= -.16693188E+04 E0= -.16693188E+04  d E =-.166932E+04  mag=     0.0000
   6 F= -.16693236E+04 E0= -.16693236E+04  d E =-.166932E+04  mag=     0.0000
   7 F= -.16693266E+04 E0= -.16693266E+04  d E =-.166933E+04  mag=     0.0000
   8 F= -.16693286E+04 E0= -.16693286E+04  d E =-.166933E+04  mag=     0.0000
   9 F= -.16693292E+04 E0= -.16693292E+04  d E =-.166933E+04  mag=     0.0000
   1 F= -.16693288E+04 E0= -.16693288E+04  d E =-.130224E-29  mag=    -0.0000

       N       E                     dE             d eps       ncg     rms          rms(c)
...
DAV:   5    -0.166933200649E+04   -0.26718E-01   -0.26743E-01  3072   0.124E+00    0.907E-01
DAV:   6    -0.166933268033E+04   -0.67385E-03   -0.30010E-02  3568   0.552E-01    0.633E-01
DAV:   7    -0.166933040470E+04    0.22756E-02   -0.10356E-02  3216   0.508E-01    0.371E-01
DAV:   8    -0.166932945342E+04    0.95128E-03   -0.59764E-03  3152   0.325E-01    0.186E-01
DAV:   9    -0.166932897114E+04    0.48228E-03   -0.23692E-03  2448   0.162E-01    0.124E-01
DAV:  10    -0.166932882959E+04    0.14155E-03   -0.10246E-03  1584   0.120E-01
   1 F= -.16693288E+04 E0= -.16693288E+04  d E =-.130224E-29  mag=    -0.0000

  free  energy   TOTEN  =     -1669.32882959 eV
  energy  without entropy=    -1669.32882959  energy(sigma->0) =    -1669.32882959
```

At this charge every ion could keep its nominal one. It started from the perfect crystal's positions, slightly shaken. In 11 steps F fell by 0.59 eV, E0 ended at −1669.3288 eV, and the largest force ended at 0.032 eV/Å. The cell's moment is 0.00 μB, against 0.00 without the defect. The relaxation and the second sampling of k took 52 min of wall time on 16 CPU cores.

Its atoms are Cr 1 to 16, Cu 17 to 24, Zn 25 to 31, Br 32 to 95 and I 96 to 111. These are the relaxed atoms nearest to the defect, and any others that moved far, with the moments that VASP found in their spheres.

| Atom | From the defect (Å) | Offset x, y, z (Å) | Moved (Å) | Moment (μB) |
|---|---|---|---|---|
| Br74 | 2.29 | 2.03 −0.15 1.05 | 0.13 | −0.04 |
| Br54 | 2.36 | −1.86 −1.33 0.59 | 0.05 | 0.04 |
| Br40 | 2.40 | −0.77 2.21 −0.52 | 0.05 | 0.09 |
| Br35 | 2.52 | 0.20 −0.98 −2.31 | 0.03 | 0.03 |
| Cu17 | 3.21 | −0.97 1.30 −2.77 | 0.29 | 0.39 |
| Cr6 | 3.28 | −2.03 −1.87 −1.77 | 0.11 | −2.88 |
| Br33 | 3.94 | −3.17 0.31 −2.32 | 0.02 | 0.11 |
| Br53 | 3.97 | 0.05 −0.83 3.88 | 0.03 | −0.06 |
| Cr12 | 4.04 | 2.17 0.47 3.37 | 0.09 | 2.89 |
| Br73 | 4.08 | 0.93 2.65 2.96 | 0.02 | −0.06 |
| I104 | 4.45 | 2.93 3.34 −0.12 | 0.07 | −0.19 |
| Br93 | 4.45 | 3.17 −2.81 −1.38 | 0.04 | 0.03 |
| Br52 | 4.48 | 1.09 −3.85 2.02 | 0.02 | 0.01 |
| Br55 | 4.50 | −1.01 −4.17 −1.34 | 0.04 | 0.11 |
| Cu18 | 4.84 | −2.21 4.24 −0.75 | 0.45 | −0.39 |

VASP's levels round the last filled one were these, in eV.

```
 spin component 1
 k-point     1 :       0.2300    0.1870    0.2080
  band No.  band energies     occupation
    474       1.4729      1.00000
    475       1.5566      1.00000
    476       1.6133      1.00000
    477       1.6532      1.00000
    478       1.7563      1.00000
    479       1.7891      1.00000
    480       2.2023      0.00000
    481       2.2846      0.00000
    482       2.3291      0.00000
    483       2.4098      0.00000
    484       2.9096      0.00000
    485       2.9173      0.00000
 spin component 2
 k-point     1 :       0.2300    0.1870    0.2080
  band No.  band energies     occupation
    474       1.4551      1.00000
    475       1.4982      1.00000
    476       1.6158      1.00000
    477       1.6459      1.00000
    478       1.7445      1.00000
    479       1.8263      1.00000
    480       2.2212      0.00000
    481       2.2881      0.00000
    482       2.3679      0.00000
    483       2.6654      0.00000
    484       2.7975      0.00000
    485       2.8333      0.00000
```

The mean potential at the atoms differs from the perfect cell's so that +0.024 eV is added to each, and the perfect cell's highest filled level, 1.559 eV, is taken away. The shares are from VASP's projections on the atoms.

| Spin | Band | Level (eV) | Filling | Atoms spanned | Largest shares |
|---|---|---|---|---|---|
| up | 477 | 0.12 | 1.00 | 4.7 | Br54 42%, Br74 15%, Br40 8% |
| up | 478 | 0.22 | 1.00 | 8.5 | Cu18 22%, Br40 18%, Cu17 12% |
| up | 479 | 0.25 | 1.00 | 8 | Cu17 22%, Br40 17%, Cu18 12% |
| up | 480 | 0.67 | 0.00 | 3.5 | Cu19 48%, I110 15%, I101 13% |
| down | 477 | 0.11 | 1.00 | 4.5 | Br54 45%, Br74 7%, Cu17 6% |
| down | 478 | 0.21 | 1.00 | 8.5 | Cu17 25%, Br54 16%, Br35 14% |
| down | 479 | 0.29 | 1.00 | 6.3 | Br54 32%, Cu17 16%, Br40 12% |
| down | 480 | 0.69 | 0.00 | 3.7 | Cu24 47%, I111 15%, I108 13% |

VASP's potentials at the atoms were these, in eV.

```
       1-159.9810       2-160.4560       3-159.9621       4-160.4036       5-160.0965
       6-159.5212       7-160.0373       8-160.5220       9-160.0292      10-160.3308
      11-160.1306      12-159.8408      13-160.1489      14-160.3623      15-160.1756
      16-160.5339      17 -74.1693      18 -74.2932      19 -74.6389      20 -74.4794
      21 -74.5785      22 -74.3949      23 -74.5650      24 -74.6434      25 -42.4526
      26 -42.6293      27 -42.2086      28 -42.5255      29 -42.6334      30 -42.6247
      31 -42.5505      32 -68.2485      33 -67.5628      34 -67.6960      35 -67.1153
      36 -68.2136      37 -68.4221      38 -68.3504      39 -67.8806      40 -67.1163
      41 -68.3032      42 -68.2972      43 -68.1288      44 -67.9518      45 -68.2680
      46 -68.4608      47 -68.4123      48 -68.3559      49 -68.1448      50 -68.2180
      51 -68.4868      52 -68.2347      53 -68.0773      54 -66.4290      55 -67.7297
      56 -68.2326      57 -68.4348      58 -68.4587      59 -68.4888      60 -68.0139
      61 -68.0312      62 -68.3252      63 -68.3495      64 -68.2285      65 -68.0465
      66 -68.2383      67 -68.4026      68 -68.2601      69 -68.4725      70 -68.3021
      71 -68.0500      72 -68.1751      73 -68.0285      74 -66.6378      75 -68.3306
      76 -68.1691      77 -68.5000      78 -68.3918      79 -68.3571      80 -68.3065
      81 -68.0683      82 -68.3509      83 -68.4648      84 -68.3584      85 -68.4222
      86 -68.1995      87 -68.1037      88 -68.2211      89 -68.4121      90 -68.4610
      91 -68.4590      92 -68.2060      93 -68.3914      94 -67.9267      95 -68.1139
      96 -98.3902      97 -98.2841      98 -98.2751      99 -98.4566     100 -98.5143
     101 -98.6087     102 -98.5581     103 -98.5235     104 -98.4000     105 -98.5495
     106 -98.6122     107 -98.4989     108 -98.5995     109 -98.5205     110 -98.6607
     111 -98.6524
```

The point-charge model gives +0.840 eV for the images. Beyond 6.68 Å the 67 far atoms' potentials differ from the model's by −0.004 V, with a scatter of 0.078 V. So E_corr = 0.840 − (−2)(−0.004) = +0.831 eV.

E_defect − E_perfect = −1669.3288 − (−1684.8980) = 15.569 eV.

With the second sampling of k the same atoms gave this.

```
   1 F= -.16693843E+04 E0= -.16693843E+04  d E =-.257342E-17  mag=     0.0000
```

There the difference is −1669.3843 − (−1684.9531) = 15.569 eV. The error bar is √(0.000² + 0.157² + 0.002²), which is rounded to 0.16 eV.

Against the pure elements, with E_F = 0, E_f = 15.569 + (0.831) + (−8.558) + (−2)(1.574) = 4.70 ± 0.16 eV. It becomes 4.70 + (−2.25) = 2.44 eV when Br-rich and 4.70 + (−1.96) = 2.73 eV when Br-poor.

##### Its transition levels

Only charge −2 counts as a state of its own, so no level is found.

#### The Zn interstitial, from void 1

##### Charge +2

VASP printed this energy after each step of the relaxation, in eV, and then these last iterations.

```
   1 F= -.16983343E+04 E0= -.16983343E+04  d E =-.133208E-09  mag=     0.0000
   1 F= -.16984653E+04 E0= -.16984653E+04  d E =-.169847E+04  mag=    -0.0000
   2 F= -.16985537E+04 E0= -.16985537E+04  d E =-.169855E+04  mag=    -0.0000
   3 F= -.16985707E+04 E0= -.16985707E+04  d E =-.169857E+04  mag=     0.0000
   4 F= -.16985815E+04 E0= -.16985815E+04  d E =-.169858E+04  mag=     0.0000
   5 F= -.16985849E+04 E0= -.16985849E+04  d E =-.169858E+04  mag=    -0.0000
   6 F= -.16985887E+04 E0= -.16985887E+04  d E =-.169859E+04  mag=    -0.0000
   7 F= -.16985888E+04 E0= -.16985888E+04  d E =-.169859E+04  mag=    -0.0000
   8 F= -.16985910E+04 E0= -.16985910E+04  d E =-.169859E+04  mag=    -0.0000
   9 F= -.16985896E+04 E0= -.16985896E+04  d E =-.169859E+04  mag=    -0.0000
  10 F= -.16985898E+04 E0= -.16985898E+04  d E =-.169859E+04  mag=    -0.0000
  11 F= -.16985909E+04 E0= -.16985909E+04  d E =-.169859E+04  mag=    -0.0000
   1 F= -.16985916E+04 E0= -.16985916E+04  d E =-.766592E-16  mag=    -0.0000

       N       E                     dE             d eps       ncg     rms          rms(c)
...
DAV:   4    -0.169858660423E+04    0.40970E-01   -0.18453E-01  2784   0.133E+00    0.400E-01
DAV:   5    -0.169859256438E+04   -0.59601E-02   -0.56251E-02  2984   0.518E-01    0.462E-01
DAV:   6    -0.169859239492E+04    0.16946E-03   -0.56948E-03  3320   0.210E-01    0.306E-01
DAV:   7    -0.169859188870E+04    0.50622E-03   -0.13659E-03  1448   0.154E-01    0.199E-01
DAV:   8    -0.169859168329E+04    0.20541E-03   -0.25123E-03  2448   0.168E-01    0.104E-01
DAV:   9    -0.169859159654E+04    0.86747E-04   -0.44073E-04  1144   0.955E-02
   1 F= -.16985916E+04 E0= -.16985916E+04  d E =-.766592E-16  mag=    -0.0000

  free  energy   TOTEN  =     -1698.59159654 eV
  energy  without entropy=    -1698.59159654  energy(sigma->0) =    -1698.59159654
```

At this charge every ion could keep its nominal one. It started from PET-MAD's structure, slightly shaken. In 13 steps F fell by 0.26 eV, E0 ended at −1698.5916 eV, and the largest force ended at 0.038 eV/Å. The cell's moment is 0.00 μB, against 0.00 without the defect. The relaxation and the second sampling of k took 131 min of wall time on 16 CPU cores.

Its atoms are Cr 1 to 16, Cu 17 to 24, Zn 25 to 33, Br 34 to 97 and I 98 to 113. These are the relaxed atoms nearest to the defect, and any others that moved far, with the moments that VASP found in their spheres.

| Atom | From the defect (Å) | Offset x, y, z (Å) | Moved (Å) | Moment (μB) |
|---|---|---|---|---|
| Zn33 (the defect's) | 0.00 | 0.00 0.00 0.00 |  | 0.00 |
| Br35 | 2.59 | −0.06 −0.74 −2.48 | 0.16 | 0.06 |
| Br42 | 2.60 | 2.32 1.05 −0.50 | 0.28 | 0.03 |
| Br56 | 2.68 | 1.29 −2.29 0.49 | 0.15 | 0.03 |
| Br44 | 2.69 | −2.19 −1.35 0.77 | 0.06 | −0.03 |
| I98 | 2.75 | −1.44 2.31 −0.36 | 0.03 | −0.14 |
| Br77 | 2.78 | 0.01 0.68 2.69 | 0.14 | −0.05 |
| Zn25 | 3.58 | 3.38 −1.15 −0.20 | 0.16 | 0.00 |
| Cu17 | 3.79 | 2.01 0.52 −3.17 | 0.18 | 0.32 |
| Cr6 | 3.82 | 1.10 −3.04 −2.04 | 0.07 | −2.90 |
| Cu18 | 3.90 | 0.74 3.71 −0.97 | 0.19 | −0.37 |
| Cr9 | 3.96 | −1.30 2.93 2.32 | 0.05 | 2.97 |
| Cr4 | 3.97 | −2.15 −0.62 3.27 | 0.03 | 2.91 |
| Br46 | 4.40 | 0.44 2.84 −3.34 | 0.03 | −0.06 |

VASP's levels round the last filled one were these, in eV.

```
 spin component 1
 k-point     1 :       0.2300    0.1870    0.2080
  band No.  band energies     occupation
    484       1.2894      1.00000
    485       1.3390      1.00000
    486       1.3693      1.00000
    487       1.5684      1.00000
    488       1.6964      1.00000
    489       1.7697      1.00000
    490       2.1526      0.00000
    491       2.3931      0.00000
    492       2.6290      0.00000
    493       2.6469      0.00000
    494       2.7261      0.00000
    495       2.7726      0.00000
 spin component 2
 k-point     1 :       0.2300    0.1870    0.2080
  band No.  band energies     occupation
    484       1.2858      1.00000
    485       1.2981      1.00000
    486       1.3377      1.00000
    487       1.5275      1.00000
    488       1.7437      1.00000
    489       1.7587      1.00000
    490       2.0836      0.00000
    491       2.4227      0.00000
    492       2.5600      0.00000
    493       2.6465      0.00000
    494       2.7511      0.00000
    495       2.9116      0.00000
```

The mean potential at the atoms differs from the perfect cell's so that −0.023 eV is added to each, and the perfect cell's highest filled level, 1.559 eV, is taken away. The shares are from VASP's projections on the atoms.

| Spin | Band | Level (eV) | Filling | Atoms spanned | Largest shares |
|---|---|---|---|---|---|
| up | 488 | 0.11 | 1.00 | 6.4 | Cu20 27%, I102 20%, I105 17% |
| up | 489 | 0.19 | 1.00 | 6.3 | Cu24 27%, I110 19%, I113 18% |
| up | 490 | 0.57 | 0.00 | 3.6 | Cu18 48%, I109 15%, I98 10% |
| down | 488 | 0.16 | 1.00 | 11.7 | Cu23 17%, I111 12%, Cu19 11% |
| down | 489 | 0.18 | 1.00 | 11.1 | Cu19 17%, I103 12%, I112 12% |
| down | 490 | 0.50 | 0.00 | 4.2 | Cu17 43%, I100 17%, I99 13% |

VASP's potentials at the atoms were these, in eV.

```
       1-159.9289       2-160.0653       3-160.1228       4-160.5565       5-159.7952
       6-160.5624       7-159.7734       8-160.1488       9-160.3298      10-160.1310
      11-159.8919      12-160.2607      13-159.7585      14-160.1861      15-159.8251
      16-160.1234      17 -74.4367      18 -74.5992      19 -74.2259      20 -74.2682
      21 -74.4457      22 -74.4674      23 -74.2308      24 -74.2173      25 -42.8714
      26 -42.3459      27 -42.1665      28 -42.3840      29 -42.5548      30 -42.2028
      31 -42.1673      32 -42.2872      33 -43.1958      34 -68.0641      35 -68.9388
      36 -68.3174      37 -68.6159      38 -68.3615      39 -68.1713      40 -67.8787
      41 -67.9291      42 -68.8679      43 -68.3682      44 -69.0189      45 -68.1703
      46 -68.1126      47 -68.3076      48 -68.0262      49 -68.0402      50 -67.9641
      51 -67.7047      52 -67.9843      53 -68.0767      54 -67.9436      55 -68.1334
      56 -69.0572      57 -68.0727      58 -67.8404      59 -67.9791      60 -68.0024
      61 -68.0389      62 -67.9295      63 -68.3496      64 -68.3185      65 -68.2330
      66 -68.3300      67 -67.8684      68 -67.9994      69 -68.2805      70 -68.0442
      71 -68.0764      72 -67.9092      73 -67.8341      74 -68.0949      75 -68.1493
      76 -68.3936      77 -69.0673      78 -67.9429      79 -68.1172      80 -68.0878
      81 -68.1337      82 -67.9088      83 -67.7207      84 -67.8958      85 -68.1000
      86 -67.9792      87 -68.3263      88 -68.0862      89 -67.7497      90 -67.8232
      91 -67.9883      92 -68.0088      93 -68.0309      94 -67.8646      95 -68.1766
      96 -68.1813      97 -68.0470      98 -99.3117      99 -98.5295     100 -98.5733
     101 -98.4619     102 -98.1886     103 -98.1908     104 -98.2267     105 -98.2680
     106 -98.4083     107 -98.3664     108 -98.3909     109 -98.5888     110 -98.1576
     111 -98.1662     112 -98.2551     113 -98.2010
```

The point-charge model gives +0.840 eV for the images. Beyond 6.68 Å the 65 far atoms' potentials differ from the model's by +0.003 V, with a scatter of 0.047 V. So E_corr = 0.840 − (+2)(0.003) = +0.834 eV.

E_defect − E_perfect = −1698.5916 − (−1684.8980) = −13.694 eV.

With the second sampling of k the same atoms gave this.

```
   1 F= -.16986535E+04 E0= -.16986535E+04  d E =-.869137E-21  mag=     0.0000
```

There the difference is −1698.6535 − (−1684.9531) = −13.700 eV. The error bar is √(0.007² + 0.094² + 0.002²), which is rounded to 0.10 eV.

Against the pure elements, with E_F = 0, E_f = −13.694 + (0.834) − (−8.558) + (+2)(1.574) = −1.15 ± 0.10 eV. It becomes −1.15 − (−2.25) = 1.10 eV when Br-rich and −1.15 − (−1.96) = 0.81 eV when Br-poor.

##### Charge +1

VASP printed this energy after each step of the relaxation, in eV, and then these last iterations.

```
   1 F= -.16959916E+04 E0= -.16959862E+04  d E =-.109652E-01  mag=    -0.1152
   1 F= -.16960606E+04 E0= -.16960566E+04  d E =-.169606E+04  mag=    -2.6019
   2 F= -.16962846E+04 E0= -.16962846E+04  d E =-.169628E+04  mag=    -2.8413
   3 F= -.16961977E+04 E0= -.16961961E+04  d E =-.169620E+04  mag=    -3.4801
   4 F= -.16963049E+04 E0= -.16963047E+04  d E =-.169630E+04  mag=    -2.9088
   5 F= -.16963258E+04 E0= -.16963252E+04  d E =-.169633E+04  mag=    -3.0026
   6 F= -.16963338E+04 E0= -.16963335E+04  d E =-.169633E+04  mag=    -2.9998
   7 F= -.16963412E+04 E0= -.16963412E+04  d E =-.169634E+04  mag=    -2.9992
   8 F= -.16963387E+04 E0= -.16963387E+04  d E =-.169634E+04  mag=    -3.0003
   9 F= -.16963499E+04 E0= -.16963499E+04  d E =-.169635E+04  mag=    -3.0000
  10 F= -.16963582E+04 E0= -.16963582E+04  d E =-.169636E+04  mag=    -3.0007
  11 F= -.16963684E+04 E0= -.16963684E+04  d E =-.169637E+04  mag=    -3.0013
  12 F= -.16963450E+04 E0= -.16963450E+04  d E =-.169635E+04  mag=    -2.9997
  13 F= -.16963711E+04 E0= -.16963711E+04  d E =-.169637E+04  mag=    -3.0012
  14 F= -.16963732E+04 E0= -.16963732E+04  d E =-.169637E+04  mag=    -2.9991
  15 F= -.16963744E+04 E0= -.16963744E+04  d E =-.169637E+04  mag=    -2.9990
  16 F= -.16963727E+04 E0= -.16963727E+04  d E =-.169637E+04  mag=    -2.9997
  17 F= -.16963760E+04 E0= -.16963760E+04  d E =-.169638E+04  mag=    -3.0007
  18 F= -.16963758E+04 E0= -.16963758E+04  d E =-.169638E+04  mag=    -3.0002
   1 F= -.16963774E+04 E0= -.16963774E+04  d E =-.281099E-07  mag=    -3.0000
   1 F= -.16963676E+04 E0= -.16963676E+04  d E =-.541986E-08  mag=    -3.0013
   1 F= -.16963772E+04 E0= -.16963772E+04  d E =-.246304E-07  mag=    -2.9977

       N       E                     dE             d eps       ncg     rms          rms(c)
...
DAV:  10    -0.169637743990E+04    0.14855E-02   -0.12658E-02  2936   0.541E-01    0.236E-01
DAV:  11    -0.169637765920E+04   -0.21930E-03   -0.53844E-03  2984   0.188E-01    0.238E-01
DAV:  12    -0.169637741793E+04    0.24126E-03   -0.90409E-04  1504   0.142E-01    0.180E-01
DAV:  13    -0.169637708794E+04    0.32999E-03   -0.67037E-04  1352   0.279E-01    0.122E-01
DAV:  14    -0.169637715634E+04   -0.68397E-04   -0.28456E-03  2496   0.178E-01    0.101E-01
DAV:  15    -0.169637717787E+04   -0.21536E-04   -0.45002E-04  1168   0.682E-02
   1 F= -.16963772E+04 E0= -.16963772E+04  d E =-.246304E-07  mag=    -2.9977

  free  energy   TOTEN  =     -1696.37717787 eV
  energy  without entropy=    -1696.37717785  energy(sigma->0) =    -1696.37717786
```

It has 1 electron more than the nominal charges would give. It started from PET-MAD's structure, with the bonds round one or two ions bent to hold the extra charge, slightly shaken. In 22 steps F fell by 0.39 eV, E0 ended at −1696.3772 eV, and the largest force ended at 0.024 eV/Å. The cell's moment is −3.00 μB, against 0.00 without the defect. The relaxation and the second sampling of k took 199 min of wall time on 16 CPU cores.

Its atoms are Cr 1 to 16, Cu 17 to 24, Zn 25 to 33, Br 34 to 97 and I 98 to 113. These are the relaxed atoms nearest to the defect, and any others that moved far, with the moments that VASP found in their spheres.

| Atom | From the defect (Å) | Offset x, y, z (Å) | Moved (Å) | Moment (μB) |
|---|---|---|---|---|
| Zn33 (the defect's) | 0.00 | 0.00 0.00 0.00 |  | 0.00 |
| Br42 | 2.50 | 2.27 1.05 −0.17 | 0.48 | −0.01 |
| Br35 | 2.52 | −0.06 −0.76 −2.41 | 0.13 | 0.03 |
| Br56 | 2.72 | 1.25 −2.35 0.54 | 0.14 | 0.03 |
| I98 | 2.73 | −1.49 2.27 −0.26 | 0.04 | −0.12 |
| Br44 | 2.76 | −2.23 −1.38 0.85 | 0.04 | −0.03 |
| Br77 | 2.90 | −0.06 0.64 2.82 | 0.07 | −0.06 |
| Zn25 | 3.51 | 3.31 −1.13 −0.18 | 0.12 | 0.00 |
| Cr6 | 3.79 | 1.07 −3.05 −1.97 | 0.05 | −2.91 |
| Cu18 | 3.80 | 0.72 3.64 −0.83 | 0.18 | −0.33 |
| Cr9 | 4.00 | −1.34 2.89 2.42 | 0.08 | 2.97 |
| Cu17 | 4.01 | 1.80 0.74 −3.50 | 0.68 | −0.13 |
| Cr4 | 4.07 | −2.20 −0.66 3.36 | 0.03 | 2.91 |
| Br46 | 4.28 | 0.36 2.78 −3.24 | 0.05 | −0.05 |

On the way, 1 of the magnetic ions' moments turned over, so this energy also has that change of spin order in it.

VASP's levels round the last filled one were these, in eV.

```
 spin component 1
 k-point     1 :       0.2300    0.1870    0.2080
  band No.  band energies     occupation
    483       1.3774      1.00000
    484       1.4684      1.00000
    485       1.5844      1.00000
    486       1.6673      1.00000
    487       1.6832      1.00000
    488       2.1068      1.00000
    489       2.2512      0.00000
    490       2.3572      0.00000
    491       2.5411      0.00000
    492       2.6340      0.00000
    493       2.6724      0.00000
    494       2.7559      0.00000
 spin component 2
 k-point     1 :       0.2300    0.1870    0.2080
  band No.  band energies     occupation
    486       1.4981      1.00000
    487       1.6138      1.00000
    488       1.6645      1.00000
    489       1.6838      1.00000
    490       1.8069      1.00000
    491       2.0517      1.00000
    492       2.4711      0.00000
    493       2.5515      0.00000
    494       2.8480      0.00000
    495       2.9912      0.00000
    496       3.1274      0.00000
    497       3.1380      0.00000
```

The mean potential at the atoms differs from the perfect cell's so that −0.045 eV is added to each, and the perfect cell's highest filled level, 1.559 eV, is taken away. The shares are from VASP's projections on the atoms.

| Spin | Band | Level (eV) | Filling | Atoms spanned | Largest shares |
|---|---|---|---|---|---|
| up | 488 | 0.50 | 1.00 | 4 | Cu17 47%, I99 9%, I100 8% |
| up | 489 | 0.65 | 0.00 | 4.8 | Cu18 41%, I109 11%, Cu17 10% |
| down | 490 | 0.20 | 1.00 | 10 | I104 14%, Cu23 14%, I105 13% |
| down | 491 | 0.45 | 1.00 | 5.9 | Cu17 34%, I100 14%, I99 10% |
| down | 492 | 0.87 | 0.00 | 3.6 | Cu21 48%, I108 15%, I107 13% |

VASP's potentials at the atoms were these, in eV.

```
       1-159.8187       2-160.0897       3-159.8241       4-160.5411       5-159.8996
       6-160.4676       7-159.8450       8-160.1477       9-160.2004      10-160.1898
      11-159.8899      12-160.2604      13-159.8364      14-160.2263      15-159.9150
      16-160.1965      17 -73.1683      18 -74.2908      19 -74.3219      20 -74.4227
      21 -74.3906      22 -74.1352      23 -74.3666      24 -74.3178      25 -42.6674
      26 -42.4493      27 -42.2381      28 -42.4193      29 -42.5693      30 -42.2093
      31 -42.2739      32 -42.3723      33 -43.0042      34 -68.0462      35 -68.6766
      36 -68.2879      37 -68.3981      38 -68.1656      39 -68.1083      40 -67.9288
      41 -67.8746      42 -68.4199      43 -68.3136      44 -68.9384      45 -68.1636
      46 -68.2592      47 -68.3798      48 -68.0212      49 -68.0851      50 -68.0713
      51 -67.7683      52 -68.0833      53 -68.1318      54 -68.0276      55 -68.1627
      56 -68.8521      57 -68.0314      58 -67.9228      59 -68.0363      60 -68.0937
      61 -68.1289      62 -68.0251      63 -68.3386      64 -68.3493      65 -68.2766
      66 -68.2181      67 -67.8627      68 -68.0702      69 -68.3158      70 -68.0335
      71 -68.1264      72 -68.0002      73 -67.7207      74 -68.0797      75 -68.0879
      76 -68.2896      77 -68.8903      78 -67.8677      79 -68.1267      80 -68.1673
      81 -67.9916      82 -67.9958      83 -67.8019      84 -67.9245      85 -68.1802
      86 -68.0708      87 -68.3692      88 -68.1338      89 -67.8322      90 -67.9540
      91 -68.0750      92 -68.0558      93 -68.0831      94 -67.9588      95 -68.2476
      96 -68.2060      97 -68.1001      98 -99.1688      99 -97.9912     100 -98.0815
     101 -98.2435     102 -98.2795     103 -98.2938     104 -98.2595     105 -98.2827
     106 -98.1919     107 -98.3353     108 -98.3646     109 -98.4099     110 -98.2587
     111 -98.2369     112 -98.3502     113 -98.3024
```

The point-charge model gives +0.210 eV for the images. Beyond 6.68 Å the 67 far atoms' potentials differ from the model's by −0.043 V, with a scatter of 0.056 V. So E_corr = 0.210 − (+1)(−0.043) = +0.253 eV.

E_defect − E_perfect = −1696.3772 − (−1684.8980) = −11.479 eV.

With the second sampling of k the same atoms gave this.

```
   1 F= -.16962240E+04 E0= -.16962240E+04  d E =-.227593E-06  mag=    -0.9921
```

There the difference is −1696.2240 − (−1684.9531) = −11.271 eV. The error bar is √(0.208² + 0.056² + 0.003²), which is rounded to 0.22 eV.

Against the pure elements, with E_F = 0, E_f = −11.479 + (0.253) − (−8.558) + (+1)(1.574) = −1.09 ± 0.22 eV. It becomes −1.09 − (−2.25) = 1.16 eV when Br-rich and −1.09 − (−1.96) = 0.87 eV when Br-poor.

##### Charge 0

VASP printed this energy after each step of the relaxation, in eV, and then these last iterations.

```
   1 F= -.16933931E+04 E0= -.16933889E+04  d E =-.844319E-02  mag=     0.1447
   1 F= -.16936488E+04 E0= -.16936445E+04  d E =-.169365E+04  mag=     0.0301
   2 F= -.16936789E+04 E0= -.16936747E+04  d E =-.169368E+04  mag=     0.0151
   3 F= -.16936211E+04 E0= -.16936174E+04  d E =-.169362E+04  mag=     0.0160
   4 F= -.16938815E+04 E0= -.16938772E+04  d E =-.169388E+04  mag=     0.0657
   5 F= -.16937241E+04 E0= -.16937208E+04  d E =-.169372E+04  mag=     0.0001
   6 F= -.16939595E+04 E0= -.16939557E+04  d E =-.169396E+04  mag=     0.0170
   7 F= -.16938128E+04 E0= -.16938097E+04  d E =-.169381E+04  mag=     0.0126
   8 F= -.16939638E+04 E0= -.16939600E+04  d E =-.169396E+04  mag=     0.0195
   9 F= -.16939540E+04 E0= -.16939503E+04  d E =-.169395E+04  mag=     0.0097
  10 F= -.16939771E+04 E0= -.16939735E+04  d E =-.169398E+04  mag=     0.0195
  11 F= -.16939347E+04 E0= -.16939307E+04  d E =-.169393E+04  mag=     0.0408
  12 F= -.16922809E+04 E0= -.16922776E+04  d E =-.169228E+04  mag=     0.1754
  13 F= -.16938998E+04 E0= -.16938961E+04  d E =-.169390E+04  mag=     0.0870
  14 F= -.16939704E+04 E0= -.16939668E+04  d E =-.169397E+04  mag=     0.0653
  15 F= -.16939743E+04 E0= -.16939708E+04  d E =-.169397E+04  mag=     0.0325
  16 F= -.16939832E+04 E0= -.16939796E+04  d E =-.169398E+04  mag=     0.0326
  17 F= -.16938412E+04 E0= -.16938375E+04  d E =-.169384E+04  mag=     0.0801
  18 F= -.16939942E+04 E0= -.16939905E+04  d E =-.169399E+04  mag=     0.0679
  19 F= -.16938726E+04 E0= -.16938694E+04  d E =-.169387E+04  mag=     0.0013
  20 F= -.16940144E+04 E0= -.16940112E+04  d E =-.169401E+04  mag=     0.0022
   1 F= -.16940210E+04 E0= -.16940171E+04  d E =-.793013E-02  mag=     0.0054

       N       E                     dE             d eps       ncg     rms          rms(c)
DAV:   1    -0.169402655794E+04   -0.16940E+04   -0.18384E-02  1208   0.189E-01    0.276E+00
DAV:   2    -0.169401980022E+04    0.67577E-02   -0.68378E-03  1184   0.294E-01    0.131E+00
DAV:   3    -0.169402103529E+04   -0.12351E-02   -0.23222E-03  1096   0.149E-01
   1 F= -.16940210E+04 E0= -.16940171E+04  d E =-.793013E-02  mag=     0.0054

  free  energy   TOTEN  =     -1694.02103529 eV
  energy  without entropy=    -1694.01310517  energy(sigma->0) =    -1694.01707023
```

It has 2 electrons more than the nominal charges would give. It started from PET-MAD's structure, with the bonds round one or two ions bent to hold the extra charge, slightly shaken. In 22 steps F fell by 0.63 eV, E0 ended at −1694.0171 eV, and the largest force ended at 0.122 eV/Å. The cell's moment is 0.06 μB, against 0.00 without the defect. The relaxation and the second sampling of k took 440 min of wall time on 16 CPU cores.

Its atoms are Cr 1 to 16, Cu 17 to 24, Zn 25 to 33, Br 34 to 97 and I 98 to 113. These are the relaxed atoms nearest to the defect, and any others that moved far, with the moments that VASP found in their spheres.

| Atom | From the defect (Å) | Offset x, y, z (Å) | Moved (Å) | Moment (μB) |
|---|---|---|---|---|
| Zn33 (the defect's) | 0.00 | 0.00 0.00 0.00 |  | 0.00 |
| Br42 | 2.50 | 2.28 1.01 −0.22 | 0.42 | 0.00 |
| Br35 | 2.53 | −0.09 −0.86 −2.38 | 0.13 | 0.03 |
| I98 | 2.67 | −1.53 2.17 −0.30 | 0.06 | −0.01 |
| Br56 | 2.77 | 1.24 −2.41 0.55 | 0.15 | 0.03 |
| Br77 | 2.83 | −0.07 0.54 2.77 | 0.13 | −0.06 |
| Br44 | 2.84 | −2.27 −1.49 0.83 | 0.07 | −0.03 |
| Zn25 | 3.51 | 3.31 −1.16 −0.18 | 0.17 | 0.00 |
| Cu18 | 3.77 | 0.76 3.60 −0.86 | 0.21 | 0.22 |
| Cr6 | 3.83 | 1.03 −3.14 −1.94 | 0.04 | −2.92 |
| Cr9 | 3.91 | −1.36 2.81 2.35 | 0.06 | 2.97 |
| Cu17 | 3.96 | 1.93 0.47 −3.43 | 0.46 | −0.04 |
| Cr4 | 4.06 | −2.23 −0.75 3.31 | 0.03 | 2.92 |
| Br46 | 4.23 | 0.41 2.62 −3.29 | 0.09 | 0.03 |

VASP's levels round the last filled one were these, in eV.

```
 spin component 1
 k-point     1 :       0.2300    0.1870    0.2080
  band No.  band energies     occupation
    485       1.6304      1.00000
    486       1.6599      1.00000
    487       1.7672      1.00000
    488       1.8515      1.00000
    489       2.1475      1.00000
    490       2.2532      1.00000
    491       2.4709      0.02868
    492       2.4934      0.00024
    493       2.7065      0.00000
    494       2.7484      0.00000
    495       2.8828      0.00000
    496       2.9707      0.00000
 spin component 2
 k-point     1 :       0.2300    0.1870    0.2080
  band No.  band energies     occupation
    485       1.6124      1.00000
    486       1.6665      1.00000
    487       1.7488      1.00000
    488       1.8738      1.00000
    489       2.2405      1.00000
    490       2.4310      0.82127
    491       2.4587      0.14978
    492       2.5003      0.00003
    493       2.6960      0.00000
    494       2.8294      0.00000
    495       2.9541      0.00000
    496       3.1246      0.00000
```

The mean potential at the atoms differs from the perfect cell's so that −0.073 eV is added to each, and the perfect cell's highest filled level, 1.559 eV, is taken away. The shares are from VASP's projections on the atoms.

| Spin | Band | Level (eV) | Filling | Atoms spanned | Largest shares |
|---|---|---|---|---|---|
| up | 487 | 0.14 | 1.00 | 6.3 | Cu17 34%, Cu18 16%, Cu21 9% |
| up | 488 | 0.22 | 1.00 | 5.8 | Cu17 36%, Cu21 14%, Cu18 7% |
| up | 489 | 0.52 | 1.00 | 6.4 | Cu18 33%, I109 13%, I108 7% |
| up | 490 | 0.62 | 1.00 | 3.4 | Cu17 52%, Cu22 11%, I99 9% |
| up | 491 | 0.84 | 0.03 | 5.7 | Cu19 35%, Cu23 15%, I112 11% |
| down | 487 | 0.12 | 1.00 | 8 | Cu17 25%, Cu22 16%, Cu18 14% |
| down | 488 | 0.24 | 1.00 | 4 | Cu17 48%, Cu22 9%, Cu18 7% |
| down | 489 | 0.61 | 1.00 | 4.1 | Cu17 46%, I100 12%, I99 10% |
| down | 490 | 0.80 | 0.82 | 4.3 | Cu18 44%, Cu21 16%, Br41 5% |
| down | 491 | 0.83 | 0.15 | 3.7 | Cu20 48%, I105 13%, I102 12% |

Some of these orbitals are only partly filled, so a further distortion or another spin state could lower the energy.

E_defect − E_perfect = −1694.0171 − (−1684.8980) = −9.119 eV.

With the second sampling of k the same atoms gave this.

```
   1 F= -.16940857E+04 E0= -.16940825E+04  d E =-.636324E-02  mag=     0.0000
```

There the difference is −1694.0825 − (−1684.9531) = −9.129 eV. The error bar is √(0.010² + 0.027²), which is rounded to 0.03 eV.

Against the pure elements, with E_F = 0, E_f = −9.119 − (−8.558) = −0.56 ± 0.03 eV. It becomes −0.56 − (−2.25) = 1.69 eV when Br-rich and −0.56 − (−1.96) = 1.40 eV when Br-poor.

##### Charge −1

VASP printed this energy after each step of the relaxation, in eV, and then these last iterations.

```
   1 F= -.16907322E+04 E0= -.16907239E+04  d E =-.164609E-01  mag=    -0.0383
   1 F= -.16911482E+04 E0= -.16911399E+04  d E =-.169115E+04  mag=     0.0861
   2 F= -.16913637E+04 E0= -.16913557E+04  d E =-.169136E+04  mag=     0.1090
   3 F= -.16912704E+04 E0= -.16912624E+04  d E =-.169127E+04  mag=     0.3089
   4 F= -.16914448E+04 E0= -.16914368E+04  d E =-.169144E+04  mag=     0.2321
   5 F= -.16913866E+04 E0= -.16913786E+04  d E =-.169139E+04  mag=     0.3806
   6 F= -.16914732E+04 E0= -.16914656E+04  d E =-.169147E+04  mag=     0.2922
   7 F= -.16914541E+04 E0= -.16914467E+04  d E =-.169145E+04  mag=     0.4006
   8 F= -.16914944E+04 E0= -.16914872E+04  d E =-.169149E+04  mag=     0.4804
   9 F= -.16914434E+04 E0= -.16914360E+04  d E =-.169144E+04  mag=     0.6265
  10 F= -.16915236E+04 E0= -.16915165E+04  d E =-.169152E+04  mag=     0.6262
  11 F= -.16913807E+04 E0= -.16913735E+04  d E =-.169138E+04  mag=     0.8472
  12 F= -.16914950E+04 E0= -.16914878E+04  d E =-.169150E+04  mag=     0.8670
  13 F= -.16914354E+04 E0= -.16914283E+04  d E =-.169144E+04  mag=     0.6020
  14 F= -.16912317E+04 E0= -.16912260E+04  d E =-.169123E+04  mag=     0.4997
  15 F= -.16914430E+04 E0= -.16914362E+04  d E =-.169144E+04  mag=     0.6418
   1 F= -.16914932E+04 E0= -.16914892E+04  d E =-.783720E-02  mag=     0.7563
   1 F= -.16915373E+04 E0= -.16915309E+04  d E =-.127518E-01  mag=     0.6638
   1 F= -.16915361E+04 E0= -.16915304E+04  d E =-.114864E-01  mag=     0.6292
   1 F= -.16915608E+04 E0= -.16915545E+04  d E =-.169156E+04  mag=     0.7487
   2 F= -.16915789E+04 E0= -.16915741E+04  d E =-.169158E+04  mag=     0.8922
   3 F= -.16915888E+04 E0= -.16915846E+04  d E =-.169159E+04  mag=     1.0232
   4 F= -.16915979E+04 E0= -.16915934E+04  d E =-.169160E+04  mag=     1.0941
   5 F= -.16916008E+04 E0= -.16915963E+04  d E =-.169160E+04  mag=     1.1002
   6 F= -.16916040E+04 E0= -.16915998E+04  d E =-.169160E+04  mag=     1.1126
   7 F= -.16915947E+04 E0= -.16915904E+04  d E =-.169159E+04  mag=     1.1010
   8 F= -.16916072E+04 E0= -.16916030E+04  d E =-.169161E+04  mag=     1.0861
   9 F= -.16916100E+04 E0= -.16916058E+04  d E =-.169161E+04  mag=     1.0754
  10 F= -.16916125E+04 E0= -.16916084E+04  d E =-.169161E+04  mag=     1.0767
   1 F= -.16916133E+04 E0= -.16916088E+04  d E =-.899758E-02  mag=     1.0789

       N       E                     dE             d eps       ncg     rms          rms(c)
...
DAV:  10    -0.169161045028E+04    0.63681E-02   -0.69975E-03  2715   0.607E-01    0.492E-01
DAV:  11    -0.169161278751E+04   -0.23372E-02   -0.69115E-03  2730   0.683E-01    0.446E-01
DAV:  12    -0.169161385021E+04   -0.10627E-02   -0.25537E-03  2460   0.254E-01    0.754E-01
DAV:  13    -0.169161275229E+04    0.10979E-02   -0.14767E-03  1635   0.331E-01    0.178E-01
DAV:  14    -0.169161343861E+04   -0.68632E-03   -0.45196E-04  1275   0.202E-01    0.241E-01
DAV:  15    -0.169161333002E+04    0.10859E-03   -0.30940E-04  1185   0.810E-02
   1 F= -.16916133E+04 E0= -.16916088E+04  d E =-.899758E-02  mag=     1.0789

  free  energy   TOTEN  =     -1691.61333002 eV
  energy  without entropy=    -1691.60433244  energy(sigma->0) =    -1691.60883123
```

It has 3 electrons more than the nominal charges would give. It started from PET-MAD's structure, with the bonds round one or two ions bent to hold the extra charge, slightly shaken. In 30 steps F fell by 0.88 eV, E0 ended at −1691.6088 eV, and the largest force ended at 0.036 eV/Å. The cell's moment is 1.10 μB, against 0.00 without the defect. The last 12 of those steps, a run of their own, and the second sampling of k took 35 min of wall time on 60 CPU cores.

Its atoms are Cr 1 to 16, Cu 17 to 24, Zn 25 to 33, Br 34 to 97 and I 98 to 113. These are the relaxed atoms nearest to the defect, and any others that moved far, with the moments that VASP found in their spheres.

| Atom | From the defect (Å) | Offset x, y, z (Å) | Moved (Å) | Moment (μB) |
|---|---|---|---|---|
| Zn33 (the defect's) | 0.00 | 0.00 0.00 0.00 |  | 0.00 |
| Br42 | 2.54 | 2.32 1.00 −0.27 | 0.49 | 0.00 |
| Br44 | 2.61 | −2.07 −1.48 0.55 | 0.26 | 0.01 |
| Br35 | 2.61 | 0.09 −0.82 −2.48 | 0.09 | 0.03 |
| I98 | 2.70 | −1.42 2.26 −0.42 | 0.09 | −0.01 |
| Br77 | 2.72 | 0.07 0.62 2.65 | 0.16 | −0.04 |
| Br56 | 2.85 | 1.36 −2.46 0.47 | 0.09 | 0.03 |
| Zn25 | 3.57 | 3.36 −1.16 −0.22 | 0.08 | 0.00 |
| Cu18 | 3.83 | 0.87 3.61 −0.96 | 0.19 | 0.23 |
| Cr9 | 3.84 | −1.24 2.84 2.27 | 0.06 | 2.96 |
| Cr6 | 3.90 | 1.18 −3.11 −2.03 | 0.02 | −2.91 |
| Cr4 | 4.00 | −2.14 −0.70 3.30 | 0.08 | 3.51 |
| Cu17 | 4.10 | 1.97 0.50 −3.56 | 0.53 | −0.05 |
| Br46 | 4.39 | 0.52 2.69 −3.43 | 0.07 | 0.03 |
| I100 | 6.26 | 1.79 −0.21 −5.99 | 0.32 | 0.03 |

VASP's levels round the last filled one were these, in eV.

```
 spin component 1
 k-point     1 :       0.2300    0.1870    0.2080
  band No.  band energies     occupation
    486       1.6456      1.00000
    487       1.7130      1.00000
    488       1.8032      1.00000
    489       2.1104      1.00000
    490       2.2057      1.00000
    491       2.3557      1.00000
    492       2.4499      0.05235
    493       2.4889      0.00001
    494       2.6727      0.00000
    495       3.0224      0.00000
    496       3.0729      0.00000
    497       3.1196      0.00000
 spin component 2
 k-point     1 :       0.2300    0.1870    0.2080
  band No.  band energies     occupation
    485       1.6104      1.00000
    486       1.6342      1.00000
    487       1.6934      1.00000
    488       1.8013      1.00000
    489       2.2011      1.00000
    490       2.4155      0.79064
    491       2.4412      0.15653
    492       2.4737      0.00048
    493       2.6966      0.00000
    494       2.8800      0.00000
    495       2.9998      0.00000
    496       3.0504      0.00000
```

The mean potential at the atoms differs from the perfect cell's so that −0.107 eV is added to each, and the perfect cell's highest filled level, 1.559 eV, is taken away. The shares are from VASP's projections on the atoms.

| Spin | Band | Level (eV) | Filling | Atoms spanned | Largest shares |
|---|---|---|---|---|---|
| up | 488 | 0.14 | 1.00 | 7.7 | Cu17 26%, Cu21 17%, Cu18 10% |
| up | 489 | 0.44 | 1.00 | 7.5 | Cu18 28%, I109 13%, Cu21 8% |
| up | 490 | 0.54 | 1.00 | 4.2 | Cu17 46%, Cu22 11%, I100 7% |
| up | 491 | 0.69 | 1.00 | 2.4 | Cr4 64%, Br64 10%, Br44 6% |
| up | 492 | 0.78 | 0.05 | 4 | Cu23 45%, I104 14%, I111 12% |
| down | 488 | 0.14 | 1.00 | 4.5 | Cu17 44%, Cu22 12%, I101 6% |
| down | 489 | 0.54 | 1.00 | 4.3 | Cu17 45%, I100 13%, I99 9% |
| down | 490 | 0.75 | 0.79 | 4.6 | Cu18 42%, Cu21 17%, I109 5% |
| down | 491 | 0.78 | 0.16 | 4.1 | Cu20 45%, I105 13%, I102 12% |

Some of these orbitals are only partly filled, so a further distortion or another spin state could lower the energy.

VASP's potentials at the atoms were these, in eV.

```
       1-159.8652       2-160.2054       3-159.7899       4-157.6808       5-159.9421
       6-160.4421       7-159.9705       8-160.2621       9-159.9981      10-160.2045
      11-159.8706      12-160.3239      13-159.9739      14-160.1421      15-159.8261
      16-160.2853      17 -72.9354      18 -73.3456      19 -74.3667      20 -74.1925
      21 -73.8862      22 -73.9608      23 -74.3277      24 -74.3188      25 -42.6339
      26 -42.4134      27 -42.4040      28 -42.4668      29 -42.4073      30 -42.3451
      31 -42.3948      32 -42.1565      33 -42.8035      34 -68.1083      35 -68.5711
      36 -68.2907      37 -68.3670      38 -68.0704      39 -68.2049      40 -68.0952
      41 -67.6628      42 -68.2954      43 -67.8044      44 -68.3634      45 -68.2435
      46 -67.9042      47 -68.3534      48 -68.1780      49 -68.1441      50 -68.0422
      51 -67.8903      52 -68.1084      53 -68.2691      54 -68.1838      55 -68.2980
      56 -68.7118      57 -68.0392      58 -68.0446      59 -68.1914      60 -68.2255
      61 -68.2464      62 -67.9986      63 -68.3647      64 -67.5049      65 -67.8424
      66 -68.1226      67 -67.7339      68 -67.9984      69 -68.2304      70 -68.0744
      71 -68.2283      72 -68.0864      73 -67.7768      74 -67.8966      75 -68.1692
      76 -68.3450      77 -68.4947      78 -67.8918      79 -68.2367      80 -68.2130
      81 -68.0707      82 -68.1544      83 -67.8625      84 -68.0751      85 -68.2621
      86 -68.1025      87 -67.7562      88 -68.0451      89 -67.8335      90 -68.0065
      91 -68.1945      92 -68.2008      93 -68.2553      94 -67.9366      95 -68.1782
      96 -68.2829      97 -68.2087      98 -98.8235      99 -97.9946     100 -98.0450
     101 -98.2586     102 -98.2971     103 -98.3094     104 -98.3918     105 -98.3548
     106 -98.1978     107 -98.1578     108 -98.1705     109 -97.9957     110 -98.3576
     111 -98.3593     112 -98.3281     113 -98.3919
```

The point-charge model gives +0.210 eV for the images. Beyond 6.68 Å the 65 far atoms' potentials differ from the model's by −0.152 V, with a scatter of 0.070 V. So E_corr = 0.210 − (−1)(−0.152) = +0.058 eV.

E_defect − E_perfect = −1691.6088 − (−1684.8980) = −6.711 eV.

With the second sampling of k the same atoms gave this.

```
   1 F= -.16915511E+04 E0= -.16915477E+04  d E =-.670100E-02  mag=     1.0000
```

There the difference is −1691.5477 − (−1684.9531) = −6.595 eV. The error bar is √(0.116² + 0.070² + 0.001²), which is rounded to 0.14 eV.

Against the pure elements, with E_F = 0, E_f = −6.711 + (0.058) − (−8.558) + (−1)(1.574) = 0.33 ± 0.14 eV. It becomes 0.33 − (−2.25) = 2.58 eV when Br-rich and 0.33 − (−1.96) = 2.29 eV when Br-poor.

##### Its transition levels

Its lowest states cross where E_F = (−1.09 − (−1.15))/1 = 0.06 eV, from +2 to +1 and E_F = (−0.56 − (−1.09))/1 = 0.53 eV, from +1 to 0.

#### The Zn-on-Cr antisite, on site Cr2

##### Charge 0

VASP printed this energy after each step of the relaxation, in eV, and then these last iterations.

```
   1 F= -.16781464E+04 E0= -.16781436E+04  d E =-.562187E-02  mag=    -2.0019
   1 F= -.16783059E+04 E0= -.16783020E+04  d E =-.167831E+04  mag=    -0.3553
   2 F= -.16783982E+04 E0= -.16783938E+04  d E =-.167840E+04  mag=    -0.4371
   3 F= -.16784097E+04 E0= -.16784051E+04  d E =-.167841E+04  mag=    -0.4905
   4 F= -.16784206E+04 E0= -.16784158E+04  d E =-.167842E+04  mag=    -0.4846
   5 F= -.16784225E+04 E0= -.16784178E+04  d E =-.167842E+04  mag=    -0.5140
   6 F= -.16784251E+04 E0= -.16784203E+04  d E =-.167843E+04  mag=    -0.5197
   1 F= -.16784258E+04 E0= -.16784212E+04  d E =-.908625E-02  mag=    -0.5401

       N       E                     dE             d eps       ncg     rms          rms(c)
...
DAV:   7    -0.167842534974E+04    0.93186E-04   -0.54827E-02  3384   0.693E-01    0.657E-01
DAV:   8    -0.167842595824E+04   -0.60850E-03   -0.10938E-02  3040   0.362E-01    0.428E-01
DAV:   9    -0.167842647412E+04   -0.51588E-03   -0.58671E-03  3272   0.305E-01    0.577E-01
DAV:  10    -0.167842586992E+04    0.60420E-03   -0.11551E-03  1352   0.236E-01    0.336E-01
DAV:  11    -0.167842573423E+04    0.13568E-03   -0.34894E-03  2352   0.255E-01    0.188E-01
DAV:  12    -0.167842578897E+04   -0.54732E-04   -0.17164E-03  1968   0.126E-01
   1 F= -.16784258E+04 E0= -.16784212E+04  d E =-.908625E-02  mag=    -0.5401

  free  energy   TOTEN  =     -1678.42578897 eV
  energy  without entropy=    -1678.41670272  energy(sigma->0) =    -1678.42124584
```

It started from PET-MAD's structure, with the bonds round one or two ions bent to hold the extra charge, slightly shaken. In 8 steps F fell by 0.28 eV, E0 ended at −1678.4213 eV, and the largest force ended at 0.036 eV/Å. The cell's moment is −0.47 μB, against 0.00 without the defect. The relaxation and the second sampling of k took 91 min of wall time on 16 CPU cores.

Its atoms are Cr 1 to 15, Cu 16 to 23, Zn 24 to 32, Br 33 to 96 and I 97 to 112. These are the relaxed atoms nearest to the defect, and any others that moved far, with the moments that VASP found in their spheres.

| Atom | From the defect (Å) | Offset x, y, z (Å) | Moved (Å) | Moment (μB) |
|---|---|---|---|---|
| Zn24 (the defect's) | 0.00 | 0.00 0.00 0.00 | 0.02 | 0.00 |
| Br50 | 2.56 | −1.03 2.28 −0.55 | 0.07 | −0.04 |
| Br72 | 2.56 | 1.06 −2.28 0.51 | 0.05 | −0.04 |
| Br78 | 2.62 | −2.39 −1.00 0.41 | 0.11 | 0.01 |
| Br52 | 2.64 | 2.41 0.99 −0.45 | 0.10 | 0.01 |
| Br39 | 2.68 | 0.23 0.64 2.59 | 0.14 | 0.00 |
| Br83 | 2.70 | −0.20 −0.64 −2.62 | 0.12 | 0.00 |
| Zn27 | 3.34 | 2.10 1.84 1.83 | 0.08 | 0.00 |
| Zn30 | 3.35 | −2.07 −1.85 −1.87 | 0.08 | 0.00 |
| Cu21 | 3.63 | −1.03 −3.33 1.01 | 0.13 | −0.25 |
| Cu18 | 3.64 | 1.06 3.33 −1.05 | 0.12 | −0.20 |
| Br57 | 4.54 | 1.38 4.12 1.31 | 0.03 | −0.04 |
| Br77 | 4.56 | −1.35 −4.14 −1.35 | 0.02 | −0.04 |
| Br59 | 4.66 | −3.32 1.68 2.82 | 0.02 | 0.04 |

VASP's levels round the last filled one were these, in eV.

```
 spin component 1
 k-point     1 :       0.2300    0.1870    0.2080
  band No.  band energies     occupation
    478       1.1928      1.00000
    479       1.2943      1.00000
    480       1.4373      1.00000
    481       1.4640      1.00000
    482       1.4989      1.00000
    483       1.6039      0.76435
    484       2.1248      0.00000
    485       2.2204      0.00000
    486       2.3684      0.00000
    487       2.9036      0.00000
    488       2.9136      0.00000
    489       2.9418      0.00000
 spin component 2
 k-point     1 :       0.2300    0.1870    0.2080
  band No.  band energies     occupation
    478       1.0804      1.00000
    479       1.0954      1.00000
    480       1.1264      1.00000
    481       1.1587      1.00000
    482       1.4941      1.00000
    483       1.5799      0.99220
    484       1.6239      0.24345
    485       2.0532      0.00000
    486       2.2907      0.00000
    487       2.3104      0.00000
    488       2.3384      0.00000
    489       2.3788      0.00000
```

The mean potential at the atoms differs from the perfect cell's so that +0.051 eV is added to each, and the perfect cell's highest filled level, 1.559 eV, is taken away. The shares are from VASP's projections on the atoms.

| Spin | Band | Level (eV) | Filling | Atoms spanned | Largest shares |
|---|---|---|---|---|---|
| up | 483 | 0.10 | 0.76 | 9.9 | I108 15%, Cu17 14%, I107 13% |
| up | 484 | 0.62 | 0.00 | 4.4 | Cu18 41%, I111 17%, I102 14% |
| up | 485 | 0.71 | 0.00 | 4.1 | Cu21 43%, I100 16%, I105 14% |
| down | 483 | 0.07 | 0.99 | 11.5 | Cu21 17%, Cu18 14%, I100 10% |
| down | 484 | 0.12 | 0.24 | 11.4 | Cu18 18%, Cu21 14%, I102 9% |
| down | 485 | 0.55 | 0.00 | 6 | Cu17 32%, Cu20 20%, I97 8% |

The orbital that holds the hole, or part of it, spans 9.9 atoms and lies near the valence band's edge, so the hole has gone to the band. From this start the defect doesn't localise that carrier, so this isn't counted as a charge state of its own. The carrier is taken as free, which leaves out any weaker binding.

##### Charge −1

VASP printed this energy after each step of the relaxation, in eV, and then these last iterations.

```
   1 F= -.16765561E+04 E0= -.16765561E+04  d E =-.234529E-26  mag=    -3.0001
   1 F= -.16767967E+04 E0= -.16767967E+04  d E =-.167680E+04  mag=    -2.9967
   2 F= -.16768302E+04 E0= -.16768302E+04  d E =-.167683E+04  mag=    -3.0009
   3 F= -.16768503E+04 E0= -.16768503E+04  d E =-.167685E+04  mag=    -2.9977
   4 F= -.16768583E+04 E0= -.16768583E+04  d E =-.167686E+04  mag=    -2.9989
   5 F= -.16768645E+04 E0= -.16768645E+04  d E =-.167686E+04  mag=    -3.0005
   6 F= -.16768657E+04 E0= -.16768657E+04  d E =-.167687E+04  mag=    -2.9997
   7 F= -.16768590E+04 E0= -.16768590E+04  d E =-.167686E+04  mag=    -2.9996
   8 F= -.16768678E+04 E0= -.16768678E+04  d E =-.167687E+04  mag=    -3.0005
   9 F= -.16768683E+04 E0= -.16768683E+04  d E =-.167687E+04  mag=    -2.9999
  10 F= -.16768667E+04 E0= -.16768667E+04  d E =-.167687E+04  mag=    -3.0010
  11 F= -.16768704E+04 E0= -.16768704E+04  d E =-.167687E+04  mag=    -2.9987
  12 F= -.16768703E+04 E0= -.16768703E+04  d E =-.167687E+04  mag=    -2.9994
   1 F= -.16768714E+04 E0= -.16768714E+04  d E =-.208539E-30  mag=    -3.0000

       N       E                     dE             d eps       ncg     rms          rms(c)
...
DAV:   2    -0.167698181677E+04    0.17496E-01   -0.61290E-01  2752   0.253E+00    0.214E+00
DAV:   3    -0.167689781267E+04    0.84004E-01   -0.80963E-02  2944   0.122E+00    0.113E+00
DAV:   4    -0.167686695057E+04    0.30862E-01   -0.14807E-01  2840   0.119E+00    0.386E-01
DAV:   5    -0.167687130602E+04   -0.43554E-02   -0.39793E-02  2960   0.464E-01    0.407E-01
DAV:   6    -0.167687150879E+04   -0.20277E-03   -0.44484E-03  2848   0.185E-01    0.252E-01
DAV:   7    -0.167687140978E+04    0.99009E-04   -0.10518E-03  1284   0.109E-01
   1 F= -.16768714E+04 E0= -.16768714E+04  d E =-.208539E-30  mag=    -3.0000

  free  energy   TOTEN  =     -1676.87140978 eV
  energy  without entropy=    -1676.87140978  energy(sigma->0) =    -1676.87140978
```

At this charge every ion could keep its nominal one. It started from the perfect crystal's positions, slightly shaken. In 14 steps F fell by 0.32 eV, E0 ended at −1676.8714 eV, and the largest force ended at 0.026 eV/Å. The cell's moment is −3.00 μB, against 0.00 without the defect. The relaxation and the second sampling of k took 68 min of wall time on 16 CPU cores.

Its atoms are Cr 1 to 15, Cu 16 to 23, Zn 24 to 32, Br 33 to 96 and I 97 to 112. These are the relaxed atoms nearest to the defect, and any others that moved far, with the moments that VASP found in their spheres.

| Atom | From the defect (Å) | Offset x, y, z (Å) | Moved (Å) | Moment (μB) |
|---|---|---|---|---|
| Zn24 (the defect's) | 0.00 | 0.00 0.00 0.00 | 0.03 | 0.00 |
| Br50 | 2.53 | −1.04 2.25 −0.53 | 0.04 | −0.08 |
| Br72 | 2.54 | 1.06 −2.26 0.50 | 0.03 | −0.08 |
| Br78 | 2.65 | −2.40 −1.03 0.42 | 0.13 | 0.00 |
| Br52 | 2.66 | 2.42 1.01 −0.46 | 0.12 | 0.00 |
| Br39 | 2.69 | 0.25 0.63 2.61 | 0.15 | 0.00 |
| Br83 | 2.72 | −0.22 −0.63 −2.63 | 0.14 | 0.00 |
| Zn27 | 3.34 | 2.09 1.84 1.83 | 0.07 | 0.00 |
| Zn30 | 3.35 | −2.06 −1.86 −1.87 | 0.07 | 0.00 |
| Cu18 | 3.62 | 1.08 3.29 −1.06 | 0.15 | −0.39 |
| Cu21 | 3.62 | −1.05 −3.31 1.03 | 0.15 | −0.39 |
| Br57 | 4.56 | 1.40 4.13 1.33 | 0.02 | −0.06 |
| Br77 | 4.58 | −1.37 −4.15 −1.37 | 0.02 | −0.06 |
| Br59 | 4.64 | −3.29 1.67 2.81 | 0.05 | 0.04 |

VASP's levels round the last filled one were these, in eV.

```
 spin component 1
 k-point     1 :       0.2300    0.1870    0.2080
  band No.  band energies     occupation
    477       1.3327      1.00000
    478       1.3446      1.00000
    479       1.4529      1.00000
    480       1.4735      1.00000
    481       1.4986      1.00000
    482       1.5342      1.00000
    483       2.3040      0.00000
    484       2.3310      0.00000
    485       2.4621      0.00000
    486       2.4982      0.00000
    487       2.8816      0.00000
    488       2.9062      0.00000
 spin component 2
 k-point     1 :       0.2300    0.1870    0.2080
  band No.  band energies     occupation
    480       1.1888      1.00000
    481       1.2121      1.00000
    482       1.4386      1.00000
    483       1.4548      1.00000
    484       1.5783      1.00000
    485       1.6230      1.00000
    486       2.3184      0.00000
    487       2.3368      0.00000
    488       2.3514      0.00000
    489       2.3632      0.00000
    490       2.9507      0.00000
    491       2.9632      0.00000
```

The mean potential at the atoms differs from the perfect cell's so that +0.031 eV is added to each, and the perfect cell's highest filled level, 1.559 eV, is taken away. The shares are from VASP's projections on the atoms.

| Spin | Band | Level (eV) | Filling | Atoms spanned | Largest shares |
|---|---|---|---|---|---|
| up | 482 | 0.01 | 1.00 | 17.5 | Cu23 11%, Cu16 9%, I112 8% |
| up | 483 | 0.78 | 0.00 | 6.5 | Cu17 30%, Cu22 19%, I108 9% |
| down | 485 | 0.10 | 1.00 | 12.2 | Cu21 15%, Cu18 14%, I105 9% |
| down | 486 | 0.79 | 0.00 | 11.1 | Cu20 22%, Cu19 11%, Cu16 10% |

VASP's potentials at the atoms were these, in eV.

```
       1-160.0165       2-160.0500       3-160.4496       4-160.0491       5-160.3570
       6-160.0850       7-160.2907       8-160.0915       9-160.3314      10-160.0560
      11-160.4493      12-160.0466      13-160.3599      14-160.0120      15-160.3904
      16 -74.4975      17 -74.5448      18 -74.3595      19 -74.5088      20 -74.5153
      21 -74.3650      22 -74.5378      23 -74.4947      24 -41.8938      25 -42.5426
      26 -42.4945      27 -42.0844      28 -42.4846      29 -42.4946      30 -42.0812
      31 -42.4960      32 -42.5401      33 -68.2363      34 -68.0298      35 -68.2174
      36 -68.4015      37 -68.2372      38 -68.2731      39 -67.3978      40 -68.0103
      41 -68.1503      42 -68.3371      43 -68.3425      44 -68.3650      45 -68.1407
      46 -68.3809      47 -68.1081      48 -68.2915      49 -68.2285      50 -67.4711
      51 -68.1893      52 -67.7406      53 -68.2542      54 -68.3960      55 -68.2415
      56 -68.0186      57 -67.8822      58 -68.2495      59 -68.2854      60 -68.3247
      61 -68.0713      62 -68.3533      63 -68.3704      64 -68.3104      65 -68.2627
      66 -68.0209      67 -68.2437      68 -68.3567      69 -68.2369      70 -68.3282
      71 -68.1857      72 -67.4620      73 -68.0736      74 -68.3118      75 -68.3705
      76 -68.3992      77 -67.8812      78 -67.7503      79 -68.2862      80 -68.2480
      81 -68.2309      82 -68.0067      83 -67.3657      84 -68.3880      85 -68.2319
      86 -68.3686      87 -68.2245      88 -68.0316      89 -68.1366      90 -68.2810
      91 -68.1073      92 -68.2727      93 -68.1443      94 -68.4007      95 -68.3418
      96 -68.3359      97 -98.5074      98 -98.4719      99 -98.5260     100 -98.4333
     101 -98.4728     102 -98.3831     103 -98.5587     104 -98.5337     105 -98.3872
     106 -98.4770     107 -98.5365     108 -98.5656     109 -98.4697     110 -98.5032
     111 -98.4265     112 -98.5201
```

The point-charge model gives +0.210 eV for the images. Beyond 6.68 Å the 67 far atoms' potentials differ from the model's by +0.018 V, with a scatter of 0.028 V. So E_corr = 0.210 − (−1)(0.018) = +0.228 eV.

E_defect − E_perfect = −1676.8714 − (−1684.8980) = 8.027 eV.

With the second sampling of k the same atoms gave this.

```
   1 F= -.16769232E+04 E0= -.16769232E+04  d E =-.663014E-21  mag=    -3.0004
```

There the difference is −1676.9232 − (−1684.9531) = 8.030 eV. The error bar is √(0.003² + 0.028² + 0.001²), which is rounded to 0.03 eV.

Against the pure elements, with E_F = 0, E_f = 8.027 + (0.228) − (−8.558) + (−11.958) + (−1)(1.574) = 3.28 ± 0.03 eV. It becomes 3.28 − (−2.25) + (−4.66) = 0.87 eV when Br-rich and 3.28 − (−1.96) + (−4.23) = 1.02 eV when Br-poor.

##### Its transition levels

Only charge −1 counts as a state of its own, so no level is found.

#### The Zn-on-Cu antisite, on site Cu1

##### Charge +1

VASP printed this energy after each step of the relaxation, in eV, and then these last iterations.

```
   1 F= -.16851963E+04 E0= -.16851893E+04  d E =-.139599E-01  mag=    -0.3241
   1 F= -.16857365E+04 E0= -.16857308E+04  d E =-.168574E+04  mag=     0.4289
   2 F= -.16857868E+04 E0= -.16857809E+04  d E =-.168579E+04  mag=     0.2882
   3 F= -.16858123E+04 E0= -.16858080E+04  d E =-.168581E+04  mag=     0.2320
   4 F= -.16858254E+04 E0= -.16858217E+04  d E =-.168583E+04  mag=     0.1891
   5 F= -.16858317E+04 E0= -.16858281E+04  d E =-.168583E+04  mag=     0.1524
   6 F= -.16858351E+04 E0= -.16858323E+04  d E =-.168584E+04  mag=     0.1062
   7 F= -.16858379E+04 E0= -.16858357E+04  d E =-.168584E+04  mag=     0.0638
   8 F= -.16858387E+04 E0= -.16858373E+04  d E =-.168584E+04  mag=     0.0217
   9 F= -.16858411E+04 E0= -.16858395E+04  d E =-.168584E+04  mag=     0.0325
  10 F= -.16858405E+04 E0= -.16858392E+04  d E =-.168584E+04  mag=     0.0223
  11 F= -.16858386E+04 E0= -.16858377E+04  d E =-.168584E+04  mag=     0.0084
  12 F= -.16858416E+04 E0= -.16858407E+04  d E =-.168584E+04  mag=     0.0161
  13 F= -.16858410E+04 E0= -.16858403E+04  d E =-.168584E+04  mag=     0.0077
  14 F= -.16858418E+04 E0= -.16858410E+04  d E =-.168584E+04  mag=    -0.0014
   1 F= -.16858425E+04 E0= -.16858406E+04  d E =-.381123E-02  mag=    -0.0934

       N       E                     dE             d eps       ncg     rms          rms(c)
...
DAV:   6    -0.168584520369E+04   -0.28234E-03   -0.44787E-02  3512   0.990E-01    0.619E-01
DAV:   7    -0.168584380695E+04    0.13967E-02   -0.10762E-02  3280   0.382E-01    0.404E-01
DAV:   8    -0.168584281906E+04    0.98788E-03   -0.45097E-03  2984   0.299E-01    0.247E-01
DAV:   9    -0.168584255949E+04    0.25958E-03   -0.18721E-03  1744   0.223E-01    0.182E-01
DAV:  10    -0.168584244725E+04    0.11224E-03   -0.33294E-03  2288   0.222E-01    0.125E-01
DAV:  11    -0.168584251339E+04   -0.66140E-04   -0.96512E-04  1512   0.988E-02
   1 F= -.16858425E+04 E0= -.16858406E+04  d E =-.381123E-02  mag=    -0.0934

  free  energy   TOTEN  =     -1685.84251339 eV
  energy  without entropy=    -1685.83870216  energy(sigma->0) =    -1685.84060778
```

It has 1 hole more than the nominal charges would give. It started from the perfect crystal's positions, with the bonds round one or two ions bent to hold the extra charge, slightly shaken. In 16 steps F fell by 0.65 eV, E0 ended at −1685.8406 eV, and the largest force ended at 0.084 eV/Å. The cell's moment is −0.09 μB, against 0.00 without the defect. The relaxation and the second sampling of k took 232 min of wall time on 16 CPU cores.

Its atoms are Cr 1 to 16, Cu 17 to 23, Zn 24 to 32, Br 33 to 96 and I 97 to 112. These are the relaxed atoms nearest to the defect, and any others that moved far, with the moments that VASP found in their spheres.

| Atom | From the defect (Å) | Offset x, y, z (Å) | Moved (Å) | Moment (μB) |
|---|---|---|---|---|
| Zn24 (the defect's) | 0.00 | 0.00 0.00 0.00 | 0.05 | −0.01 |
| Br34 | 2.44 | −2.07 −1.14 0.59 | 0.06 | 0.03 |
| I98 | 2.61 | 2.17 1.27 −0.67 | 0.11 | 0.06 |
| Br41 | 2.68 | 0.49 0.79 2.52 | 0.14 | 0.00 |
| Br36 | 2.74 | 1.30 −2.34 0.58 | 0.15 | 0.03 |
| I99 | 2.90 | −0.36 −0.46 −2.84 | 0.30 | 0.07 |
| Br45 | 2.91 | −1.65 2.38 −0.26 | 0.05 | −0.06 |
| Zn25 | 3.50 | 1.16 −1.46 2.96 | 0.05 | 0.00 |
| Cr6 | 3.69 | −0.98 −3.39 1.07 | 0.03 | −2.90 |
| Cr3 | 3.99 | 2.08 0.69 −3.33 | 0.11 | −2.95 |
| Cu17 | 4.02 | −1.29 3.13 2.17 | 0.04 | −0.37 |
| Br35 | 4.37 | −1.20 −3.96 −1.41 | 0.04 | 0.04 |
| Br55 | 4.57 | −0.73 −2.79 3.54 | 0.04 | 0.04 |
| Br65 | 4.61 | 3.37 −1.44 −2.80 | 0.06 | 0.01 |
| Cu21 | 7.34 | 6.27 3.14 2.17 | 0.02 | −0.04 |

VASP's levels round the last filled one were these, in eV.

```
 spin component 1
 k-point     1 :       0.2300    0.1870    0.2080
  band No.  band energies     occupation
    479       1.1179      1.00000
    480       1.1559      1.00000
    481       1.1914      1.00000
    482       1.5222      1.00000
    483       1.5821      0.99999
    484       1.6193      0.95331
    485       1.7468      0.00000
    486       2.3811      0.00000
    487       2.4624      0.00000
    488       2.4863      0.00000
    489       2.8888      0.00000
    490       2.9882      0.00000
 spin component 2
 k-point     1 :       0.2300    0.1870    0.2080
  band No.  band energies     occupation
    479       1.1133      1.00000
    480       1.1526      1.00000
    481       1.1834      1.00000
    482       1.5140      1.00000
    483       1.5917      0.99986
    484       1.6134      0.98188
    485       1.6644      0.06496
    486       2.3947      0.00000
    487       2.4517      0.00000
    488       2.4702      0.00000
    489       2.9990      0.00000
    490       3.0294      0.00000
```

The mean potential at the atoms differs from the perfect cell's so that +0.026 eV is added to each, and the perfect cell's highest filled level, 1.559 eV, is taken away. The shares are from VASP's projections on the atoms.

| Spin | Band | Level (eV) | Filling | Atoms spanned | Largest shares |
|---|---|---|---|---|---|
| up | 484 | 0.09 | 0.95 | 6.8 | Cu23 27%, I109 18%, I112 16% |
| up | 485 | 0.21 | 0.00 | 5.7 | Cu21 32%, I100 19%, I105 15% |
| down | 484 | 0.08 | 0.98 | 8.4 | Cu22 23%, I110 16%, I103 15% |
| down | 485 | 0.13 | 0.06 | 6.3 | Cu21 28%, I100 19%, I105 16% |

VASP's potentials at the atoms were these, in eV.

```
       1-160.2429       2-160.3119       3-160.1119       4-160.2812       5-159.9104
       6-160.3411       7-159.9179       8-160.3094       9-159.9822      10-160.2191
      11-160.0275      12-160.3657      13-159.9212      14-160.2285      15-159.9159
      16-160.2960      17 -74.4588      18 -74.4133      19 -74.3813      20 -74.4791
      21 -75.1192      22 -74.3753      23 -74.4052      24 -42.6494      25 -42.4844
      26 -42.4461      27 -42.3907      28 -42.3924      29 -42.3726      30 -42.4792
      31 -42.3241      32 -42.3305      33 -68.3116      34 -68.1618      35 -68.1375
      36 -68.5834      37 -68.1957      38 -68.2790      39 -68.1156      40 -67.9221
      41 -68.0426      42 -68.1769      43 -68.1862      44 -68.3507      45 -68.1403
      46 -68.2914      47 -68.2500      48 -68.2178      49 -68.0714      50 -67.9418
      51 -68.0852      52 -68.3098      53 -68.0877      54 -68.2471      55 -68.1729
      56 -67.9259      57 -68.0169      58 -68.1598      59 -68.1696      60 -68.1929
      61 -68.0172      62 -68.2933      63 -68.1707      64 -68.1418      65 -68.1711
      66 -67.9244      67 -68.0526      68 -68.2960      69 -68.2516      70 -68.2543
      71 -68.0483      72 -68.2826      73 -68.0499      74 -68.3572      75 -68.2893
      76 -68.2234      77 -68.3500      78 -68.3601      79 -68.2257      80 -68.2517
      81 -68.0907      82 -67.8660      83 -68.1584      84 -68.2294      85 -68.0727
      86 -68.1815      87 -68.0727      88 -67.8940      89 -67.9782      90 -68.1467
      91 -68.2087      92 -68.2087      93 -67.9948      94 -68.2168      95 -68.2350
      96 -68.1940      97 -98.4305      98 -98.4684      99 -98.4472     100 -99.2155
     101 -98.3309     102 -98.3381     103 -98.3789     104 -98.3777     105 -99.0730
     106 -98.4491     107 -98.4899     108 -98.4380     109 -98.3603     110 -98.3313
     111 -98.3880     112 -98.4130
```

The point-charge model gives +0.210 eV for the images. Beyond 6.68 Å the 67 far atoms' potentials differ from the model's by +0.072 V, with a scatter of 0.098 V. So E_corr = 0.210 − (+1)(0.072) = +0.138 eV.

E_defect − E_perfect = −1685.8406 − (−1684.8980) = −0.943 eV.

With the second sampling of k the same atoms gave this.

```
   1 F= -.16859038E+04 E0= -.16859028E+04  d E =-.199487E-02  mag=    -0.0000
```

There the difference is −1685.9028 − (−1684.9531) = −0.950 eV. The error bar is √(0.007² + 0.098² + 0.002²), which is rounded to 0.10 eV.

Against the pure elements, with E_F = 0, E_f = −0.943 + (0.138) − (−8.558) + (−10.538) + (+1)(1.574) = −1.21 ± 0.10 eV. It becomes −1.21 − (−2.25) + (−0.43) = 0.60 eV when Br-rich and −1.21 − (−1.96) + (−0.43) = 0.32 eV when Br-poor.

##### Charge 0

VASP printed this energy after each step of the relaxation, in eV, and then these last iterations.

```
   1 F= -.16835796E+04 E0= -.16835796E+04  d E =-.134771E-29  mag=    -1.0006
   1 F= -.16839666E+04 E0= -.16839666E+04  d E =-.168397E+04  mag=     0.9961
   2 F= -.16839704E+04 E0= -.16839704E+04  d E =-.168397E+04  mag=     0.9982
   3 F= -.16840868E+04 E0= -.16840868E+04  d E =-.168409E+04  mag=     1.0006
   4 F= -.16841034E+04 E0= -.16841034E+04  d E =-.168410E+04  mag=     0.9997
   5 F= -.16841198E+04 E0= -.16841198E+04  d E =-.168412E+04  mag=     0.9997
   6 F= -.16841207E+04 E0= -.16841207E+04  d E =-.168412E+04  mag=     1.0004
   7 F= -.16841250E+04 E0= -.16841250E+04  d E =-.168413E+04  mag=     1.0012
   8 F= -.16841254E+04 E0= -.16841254E+04  d E =-.168413E+04  mag=     0.9998
   9 F= -.16841276E+04 E0= -.16841276E+04  d E =-.168413E+04  mag=     1.0003
  10 F= -.16841271E+04 E0= -.16841271E+04  d E =-.168413E+04  mag=     1.0004
  11 F= -.16841283E+04 E0= -.16841283E+04  d E =-.168413E+04  mag=     1.0006
   1 F= -.16841284E+04 E0= -.16841284E+04  d E =-.256957E-25  mag=     1.0000

       N       E                     dE             d eps       ncg     rms          rms(c)
...
DAV:   4    -0.168412284427E+04    0.66988E-01   -0.21461E-01  2968   0.197E+00    0.570E-01
DAV:   5    -0.168413014448E+04   -0.73002E-02   -0.96523E-02  3352   0.834E-01    0.447E-01
DAV:   6    -0.168413037258E+04   -0.22810E-03   -0.11272E-02  3296   0.264E-01    0.337E-01
DAV:   7    -0.168412930288E+04    0.10697E-02   -0.24904E-03  2008   0.294E-01    0.203E-01
DAV:   8    -0.168412853086E+04    0.77202E-03   -0.33549E-03  2624   0.239E-01    0.104E-01
DAV:   9    -0.168412835101E+04    0.17985E-03   -0.16033E-03  1992   0.109E-01
   1 F= -.16841284E+04 E0= -.16841284E+04  d E =-.256957E-25  mag=     1.0000

  free  energy   TOTEN  =     -1684.12835101 eV
  energy  without entropy=    -1684.12835101  energy(sigma->0) =    -1684.12835101
```

At this charge every ion could keep its nominal one. It started from PET-MAD's structure, slightly shaken. In 13 steps F fell by 0.55 eV, E0 ended at −1684.1283 eV, and the largest force ended at 0.032 eV/Å. The cell's moment is 1.00 μB, against 0.00 without the defect. The relaxation and the second sampling of k took 60 min of wall time on 16 CPU cores.

Its atoms are Cr 1 to 16, Cu 17 to 23, Zn 24 to 32, Br 33 to 96 and I 97 to 112. These are the relaxed atoms nearest to the defect, and any others that moved far, with the moments that VASP found in their spheres.

| Atom | From the defect (Å) | Offset x, y, z (Å) | Moved (Å) | Moment (μB) |
|---|---|---|---|---|
| Zn24 (the defect's) | 0.00 | 0.00 0.00 0.00 | 0.12 | −0.01 |
| Br34 | 2.51 | −2.16 −1.10 0.64 | 0.09 | 0.03 |
| I98 | 2.66 | 2.21 1.36 −0.59 | 0.07 | 0.06 |
| Br41 | 2.67 | 0.32 0.83 2.52 | 0.11 | 0.01 |
| Br36 | 2.68 | 1.23 −2.30 0.62 | 0.10 | 0.03 |
| I99 | 2.72 | −0.37 −0.40 −2.66 | 0.09 | 0.08 |
| Br45 | 3.02 | −1.74 2.45 −0.25 | 0.05 | −0.06 |
| Zn25 | 3.47 | 1.05 −1.38 3.01 | 0.11 | 0.00 |
| Cr6 | 3.66 | −1.06 −3.33 1.09 | 0.03 | −2.90 |
| Cr3 | 3.89 | 2.02 0.75 −3.23 | 0.02 | −2.96 |
| Cu17 | 4.10 | −1.39 3.19 2.16 | 0.02 | −0.37 |
| Br35 | 4.33 | −1.28 −3.89 −1.40 | 0.04 | 0.04 |
| Br65 | 4.55 | 3.33 −1.38 −2.78 | 0.02 | 0.01 |
| Br55 | 4.59 | −0.82 −2.76 3.57 | 0.03 | 0.04 |

VASP's levels round the last filled one were these, in eV.

```
 spin component 1
 k-point     1 :       0.2300    0.1870    0.2080
  band No.  band energies     occupation
    480       1.1393      1.00000
    481       1.1939      1.00000
    482       1.4752      1.00000
    483       1.5412      1.00000
    484       1.5768      1.00000
    485       1.7153      1.00000
    486       2.3492      0.00000
    487       2.4056      0.00000
    488       2.4245      0.00000
    489       2.9899      0.00000
    490       3.0060      0.00000
    491       3.0350      0.00000
 spin component 2
 k-point     1 :       0.2300    0.1870    0.2080
  band No.  band energies     occupation
    479       1.1418      1.00000
    480       1.1628      1.00000
    481       1.2932      1.00000
    482       1.4935      1.00000
    483       1.5510      1.00000
    484       1.5842      1.00000
    485       2.3423      0.00000
    486       2.4020      0.00000
    487       2.4061      0.00000
    488       2.4762      0.00000
    489       3.0027      0.00000
    490       3.0086      0.00000
```

The mean potential at the atoms differs from the perfect cell's so that +0.011 eV is added to each, and the perfect cell's highest filled level, 1.559 eV, is taken away. The shares are from VASP's projections on the atoms.

| Spin | Band | Level (eV) | Filling | Atoms spanned | Largest shares |
|---|---|---|---|---|---|
| up | 485 | 0.17 | 1.00 | 6.8 | Cu21 24%, I100 21%, I105 18% |
| up | 486 | 0.80 | 0.00 | 7 | Cu23 28%, Cu22 20%, I112 8% |
| down | 484 | 0.04 | 1.00 | 10.9 | Cu23 20%, I112 14%, I109 13% |
| down | 485 | 0.79 | 0.00 | 6.7 | Cu19 26%, Cu18 23%, I104 8% |

E_defect − E_perfect = −1684.1283 − (−1684.8980) = 0.770 eV.

With the second sampling of k the same atoms gave this.

```
   1 F= -.16841836E+04 E0= -.16841836E+04  d E =-.359132E-37  mag=     1.0000
```

There the difference is −1684.1836 − (−1684.9531) = 0.770 eV. The error bar is √(0.000² + 0.001²), which is rounded to 0.01 eV.

Against the pure elements, with E_F = 0, E_f = 0.770 − (−8.558) + (−10.538) = −1.21 ± 0.01 eV. It becomes −1.21 − (−2.25) + (−0.43) = 0.61 eV when Br-rich and −1.21 − (−1.96) + (−0.43) = 0.32 eV when Br-poor.

##### Charge −1

VASP printed this energy after each step of the relaxation, in eV, and then these last iterations.

```
   1 F= -.16815960E+04 E0= -.16815878E+04  d E =-.163816E-01  mag=    -0.8455
   1 F= -.16816997E+04 E0= -.16816919E+04  d E =-.157046E-01  mag=    -0.8744
   1 F= -.16817845E+04 E0= -.16817770E+04  d E =-.149144E-01  mag=    -0.8517
   1 F= -.16817844E+04 E0= -.16817767E+04  d E =-.153645E-01  mag=    -0.8525
   1 F= -.16817470E+04 E0= -.16817428E+04  d E =-.168175E+04  mag=    -0.6522
   2 F= -.16817369E+04 E0= -.16817338E+04  d E =-.168174E+04  mag=    -1.7873
   3 F= -.16817238E+04 E0= -.16817216E+04  d E =-.168172E+04  mag=    -1.7680
   4 F= -.16817331E+04 E0= -.16817281E+04  d E =-.168173E+04  mag=    -1.7395
   5 F= -.16817325E+04 E0= -.16817294E+04  d E =-.168173E+04  mag=    -1.7099
   6 F= -.16817407E+04 E0= -.16817372E+04  d E =-.168174E+04  mag=    -1.7255
   7 F= -.16817416E+04 E0= -.16817384E+04  d E =-.168174E+04  mag=    -1.7404
   8 F= -.16817430E+04 E0= -.16817395E+04  d E =-.168174E+04  mag=    -1.7451
   9 F= -.16817420E+04 E0= -.16817386E+04  d E =-.168174E+04  mag=    -1.7593
  10 F= -.16817445E+04 E0= -.16817411E+04  d E =-.168174E+04  mag=    -1.7584
   1 F= -.16817924E+04 E0= -.16817852E+04  d E =-.143546E-01  mag=    -0.9968
   1 F= -.16817255E+04 E0= -.16817181E+04  d E =-.147371E-01  mag=    -1.0276
   1 F= -.16817952E+04 E0= -.16817880E+04  d E =-.145066E-01  mag=    -1.0006
   1 F= -.16817921E+04 E0= -.16817846E+04  d E =-.149118E-01  mag=    -1.0122
   1 F= -.16818025E+04 E0= -.16817952E+04  d E =-.146422E-01  mag=    -1.0125

       N       E                     dE             d eps       ncg     rms          rms(c)
...
DAV:  12    -0.168180254780E+04    0.35480E-04   -0.69617E-02  3240   0.132E+00    0.197E+00
DAV:  13    -0.168179857453E+04    0.39733E-02   -0.44497E-02  3015   0.915E-01    0.115E+00
DAV:  14    -0.168180296956E+04   -0.43950E-02   -0.21283E-02  2700   0.692E-01    0.102E+00
DAV:  15    -0.168180233037E+04    0.63919E-03   -0.19255E-02  2760   0.586E-01    0.764E-01
DAV:  16    -0.168180248535E+04   -0.15498E-03   -0.78549E-03  2340   0.451E-01    0.534E-01
DAV:  17    -0.168180254443E+04   -0.59083E-04   -0.21613E-03  1920   0.184E-01
   1 F= -.16818025E+04 E0= -.16817952E+04  d E =-.146422E-01  mag=    -1.0125

  free  energy   TOTEN  =     -1681.80254443 eV
  energy  without entropy=    -1681.78790218  energy(sigma->0) =    -1681.79522331
```

It started from the perfect crystal's positions, with the bonds round one or two ions bent to hold the extra charge, slightly shaken. In 19 steps F fell by 0.21 eV, E0 ended at −1681.7952 eV, and the largest force ended at 0.101 eV/Å. The cell's moment is −0.93 μB, against 0.00 without the defect. The last 16 of those steps, a run of their own, and the second sampling of k took 84 min of wall time on 60 CPU cores.

Its atoms are Cr 1 to 16, Cu 17 to 23, Zn 24 to 32, Br 33 to 96 and I 97 to 112. These are the relaxed atoms nearest to the defect, and any others that moved far, with the moments that VASP found in their spheres.

| Atom | From the defect (Å) | Offset x, y, z (Å) | Moved (Å) | Moment (μB) |
|---|---|---|---|---|
| Zn24 (the defect's) | 0.00 | 0.00 0.00 0.00 | 0.02 | −0.01 |
| Br34 | 2.52 | −2.13 −1.20 0.62 | 0.09 | 0.03 |
| Br41 | 2.63 | 0.34 0.74 2.50 | 0.11 | −0.01 |
| I98 | 2.66 | 2.26 1.26 −0.60 | 0.08 | 0.05 |
| I99 | 2.73 | −0.32 −0.49 −2.66 | 0.07 | 0.05 |
| Br36 | 2.76 | 1.27 −2.38 0.60 | 0.11 | 0.03 |
| Br45 | 2.91 | −1.69 2.35 −0.29 | 0.06 | −0.04 |
| Zn25 | 3.48 | 1.09 −1.47 2.96 | 0.07 | 0.00 |
| Cr6 | 3.72 | −1.02 −3.42 1.06 | 0.02 | −2.90 |
| Cr3 | 3.90 | 2.07 0.65 −3.25 | 0.02 | −2.96 |
| Cu17 | 4.03 | −1.38 3.11 2.16 | 0.03 | −0.30 |
| Br35 | 4.41 | −1.24 −3.98 −1.43 | 0.04 | 0.04 |
| Br55 | 4.61 | −0.77 −2.85 3.55 | 0.03 | 0.04 |
| Br65 | 4.62 | 3.37 −1.48 −2.79 | 0.02 | 0.01 |

VASP's levels round the last filled one were these, in eV.

```
 spin component 1
 k-point     1 :       0.2300    0.1870    0.2080
  band No.  band energies     occupation
    480       1.2605      1.00000
    481       1.2859      1.00000
    482       1.6523      1.00000
    483       1.6690      1.00000
    484       1.7129      1.00000
    485       2.4453      0.47760
    486       2.4678      0.04963
    487       2.4783      0.00841
    488       2.4939      0.00024
    489       2.9604      0.00000
    490       2.9931      0.00000
    491       3.0190      0.00000
 spin component 2
 k-point     1 :       0.2300    0.1870    0.2080
  band No.  band energies     occupation
    480       1.2407      1.00000
    481       1.2683      1.00000
    482       1.6483      1.00000
    483       1.6653      1.00000
    484       1.6830      1.00000
    485       1.7011      1.00000
    486       2.4479      0.40379
    487       2.4667      0.05786
    488       2.4842      0.00247
    489       2.9795      0.00000
    490       3.0010      0.00000
    491       3.0090      0.00000
```

The mean potential at the atoms differs from the perfect cell's so that −0.016 eV is added to each, and the perfect cell's highest filled level, 1.559 eV, is taken away. The shares are from VASP's projections on the atoms.

| Spin | Band | Level (eV) | Filling | Atoms spanned | Largest shares |
|---|---|---|---|---|---|
| up | 484 | 0.14 | 1.00 | 6.6 | Cu23 30%, I109 15%, I112 15% |
| up | 485 | 0.87 | 0.48 | 10.6 | Cu17 22%, Cu22 14%, Cu18 9% |
| up | 486 | 0.89 | 0.05 | 9.2 | Cu18 22%, Cu17 19%, Cu21 9% |
| down | 484 | 0.11 | 1.00 | 16 | Cu21 13%, Cu17 11%, I100 10% |
| down | 485 | 0.13 | 1.00 | 12.5 | Cu17 17%, Cu21 11%, I97 9% |
| down | 486 | 0.87 | 0.40 | 8.5 | Cu23 25%, Cu20 13%, Cu19 13% |

The orbital that holds the electron, or part of it, spans 8.5 atoms and lies near the conduction band's edge, so the electron has gone to the band. From this start the defect doesn't localise that carrier, so this isn't counted as a charge state of its own. The carrier is taken as free, which leaves out any weaker binding.

##### Its transition levels

Its lowest states cross where E_F = (−1.21 − (−1.21))/1 = 0.00 eV, from +1 to 0.

#### The Cr vacancy, on site Cr1

##### Charge +1

VASP printed this energy after each step of the relaxation, in eV, and then these last iterations.

```
   1 F= -.16666819E+04 E0= -.16666749E+04  d E =-.139314E-01  mag=    -1.2335
   1 F= -.16676946E+04 E0= -.16676914E+04  d E =-.166769E+04  mag=    -3.0132
   2 F= -.16678572E+04 E0= -.16678504E+04  d E =-.166786E+04  mag=    -3.3669
   3 F= -.16679076E+04 E0= -.16679007E+04  d E =-.166791E+04  mag=    -4.5385
   4 F= -.16679884E+04 E0= -.16679846E+04  d E =-.166799E+04  mag=    -4.8611
   5 F= -.16680647E+04 E0= -.16680634E+04  d E =-.166806E+04  mag=    -5.0010
   6 F= -.16680884E+04 E0= -.16680852E+04  d E =-.166809E+04  mag=    -5.1813
   7 F= -.16681024E+04 E0= -.16681013E+04  d E =-.166810E+04  mag=    -5.1669
   8 F= -.16681061E+04 E0= -.16681059E+04  d E =-.166811E+04  mag=    -5.1795
   9 F= -.16681094E+04 E0= -.16681086E+04  d E =-.166811E+04  mag=    -5.1203
  10 F= -.16681097E+04 E0= -.16681076E+04  d E =-.166811E+04  mag=    -5.0555
  11 F= -.16681091E+04 E0= -.16681076E+04  d E =-.166811E+04  mag=    -5.0758
  12 F= -.16681056E+04 E0= -.16681048E+04  d E =-.166811E+04  mag=    -5.0783
  13 F= -.16681109E+04 E0= -.16681101E+04  d E =-.166811E+04  mag=    -5.0879
   1 F= -.16681115E+04 E0= -.16681105E+04  d E =-.200185E-02  mag=    -5.0670

       N       E                     dE             d eps       ncg     rms          rms(c)
...
DAV:   5    -0.166811075425E+04    0.41010E-01   -0.18483E-01  3208   0.213E+00    0.686E-01
DAV:   6    -0.166811146009E+04   -0.70584E-03   -0.72109E-02  3456   0.132E+00    0.567E-01
DAV:   7    -0.166811207221E+04   -0.61212E-03   -0.13951E-02  3440   0.430E-01    0.472E-01
DAV:   8    -0.166811197646E+04    0.95750E-04   -0.36994E-03  2696   0.339E-01    0.322E-01
DAV:   9    -0.166811162629E+04    0.35017E-03   -0.32441E-03  2752   0.279E-01    0.144E-01
DAV:  10    -0.166811149086E+04    0.13543E-03   -0.74756E-04  1280   0.143E-01
   1 F= -.16681115E+04 E0= -.16681105E+04  d E =-.200185E-02  mag=    -5.0670

  free  energy   TOTEN  =     -1668.11149086 eV
  energy  without entropy=    -1668.10948901  energy(sigma->0) =    -1668.11048993
```

It started from the perfect crystal's positions, with the bonds round one or two ions bent to hold the extra charge, slightly shaken. In 15 steps F fell by 1.43 eV, E0 ended at −1668.1105 eV, and the largest force ended at 0.027 eV/Å. The cell's moment is −5.06 μB, against 0.00 without the defect. The relaxation and the second sampling of k took 306 min of wall time on 16 CPU cores.

Its atoms are Cr 1 to 15, Cu 16 to 23, Zn 24 to 31, Br 32 to 95 and I 96 to 111. These are the relaxed atoms nearest to the defect, and any others that moved far, with the moments that VASP found in their spheres.

| Atom | From the defect (Å) | Offset x, y, z (Å) | Moved (Å) | Moment (μB) |
|---|---|---|---|---|
| I104 | 2.28 | 0.09 −0.49 −2.23 | 0.47 | 0.12 |
| I99 | 2.30 | 1.97 0.88 −0.78 | 0.49 | 0.15 |
| Br32 | 2.44 | 0.29 1.06 2.18 | 0.29 | 0.12 |
| Br73 | 2.66 | −2.14 −1.55 0.38 | 0.21 | 0.00 |
| Br68 | 2.96 | −1.56 2.45 −0.53 | 0.42 | 0.00 |
| Br43 | 3.04 | 1.44 −2.58 0.71 | 0.49 | −0.02 |
| Cr10 | 3.69 | −1.07 3.06 1.76 | 0.18 | −2.90 |
| Cr11 | 3.74 | −0.81 −3.53 0.95 | 0.09 | 2.87 |
| Cu21 | 4.04 | 2.12 0.63 −3.38 | 0.15 | 0.23 |
| Br94 | 4.53 | −0.90 −2.84 3.42 | 0.09 | −0.04 |
| Br74 | 4.57 | −0.79 −4.24 −1.53 | 0.15 | −0.04 |
| I106 | 4.66 | −3.40 1.88 2.57 | 0.10 | 0.05 |
| Br47 | 4.77 | 1.05 4.44 1.41 | 0.11 | 0.05 |
| Br77 | 5.02 | 0.76 3.13 −3.85 | 0.01 | −0.03 |

On the way, 1 of the magnetic ions' moments turned over, so this energy also has that change of spin order in it.

These pairs are much closer than any of their kind in the perfect crystal: I–I at 2.74 Å.

VASP's levels round the last filled one were these, in eV.

```
 spin component 1
 k-point     1 :       0.2300    0.1870    0.2080
  band No.  band energies     occupation
    469       1.1089      1.00000
    470       1.1695      1.00000
    471       1.2687      1.00000
    472       1.3012      1.00000
    473       1.4443      1.00000
    474       1.5180      0.96854
    475       1.6805      0.00000
    476       1.7041      0.00000
    477       1.9934      0.00000
    478       2.0608      0.00000
    479       2.1519      0.00000
    480       2.3119      0.00000
 spin component 2
 k-point     1 :       0.2300    0.1870    0.2080
  band No.  band energies     occupation
    474       1.1998      1.00000
    475       1.2637      1.00000
    476       1.3009      1.00000
    477       1.3434      1.00000
    478       1.4479      1.00000
    479       1.4579      1.00000
    480       1.5706      0.03146
    481       1.6506      0.00000
    482       1.9855      0.00000
    483       2.3227      0.00000
    484       2.5411      0.00000
    485       2.9293      0.00000
```

The mean potential at the atoms differs from the perfect cell's so that +0.119 eV is added to each, and the perfect cell's highest filled level, 1.559 eV, is taken away. The shares are from VASP's projections on the atoms.

| Spin | Band | Level (eV) | Filling | Atoms spanned | Largest shares |
|---|---|---|---|---|---|
| up | 474 | 0.08 | 0.97 | 9.7 | Br32 15%, I104 15%, I99 13% |
| up | 475 | 0.24 | 0.00 | 9.4 | Cu20 26%, I105 10%, I106 10% |
| up | 476 | 0.26 | 0.00 | 10 | Cu19 23%, Cu22 15%, I100 7% |
| up | 477 | 0.55 | 0.00 | 7.8 | Cu22 24%, Cu19 17%, I102 12% |
| up | 478 | 0.62 | 0.00 | 5.7 | Cu17 36%, I107 14%, I96 12% |
| up | 479 | 0.71 | 0.00 | 5.5 | Cu16 38%, I104 10%, I97 9% |
| down | 479 | 0.02 | 1.00 | 7.9 | Cu18 25%, I101 16%, I110 16% |
| down | 480 | 0.13 | 0.03 | 10.1 | I103 14%, I102 14%, Cu22 13% |
| down | 481 | 0.21 | 0.00 | 7.9 | Cu20 21%, I106 19%, I105 15% |
| down | 482 | 0.55 | 0.00 | 6 | Cu21 27%, I99 20%, I104 18% |

The orbital that holds the hole, or part of it, spans 10.1 atoms and lies near the valence band's edge, so the hole has gone to the band. From this start the defect doesn't localise that carrier, so this isn't counted as a charge state of its own. The carrier is taken as free, which leaves out any weaker binding.

##### Charge 0

VASP printed this energy after each step of the relaxation, in eV, and then these last iterations.

```
   1 F= -.16654247E+04 E0= -.16654205E+04  d E =-.836983E-02  mag=    -1.6491
   1 F= -.16662906E+04 E0= -.16662867E+04  d E =-.166629E+04  mag=    -5.8551
   2 F= -.16664934E+04 E0= -.16664934E+04  d E =-.166649E+04  mag=    -5.8889
   3 F= -.16665145E+04 E0= -.16665145E+04  d E =-.166651E+04  mag=    -5.5454
   4 F= -.16665579E+04 E0= -.16665579E+04  d E =-.166656E+04  mag=    -5.9003
   5 F= -.16665640E+04 E0= -.16665640E+04  d E =-.166656E+04  mag=    -6.0977
   6 F= -.16665718E+04 E0= -.16665718E+04  d E =-.166657E+04  mag=    -6.1078
   7 F= -.16665616E+04 E0= -.16665611E+04  d E =-.166656E+04  mag=    -6.0540
   8 F= -.16665709E+04 E0= -.16665709E+04  d E =-.166657E+04  mag=    -6.0694
   9 F= -.16665705E+04 E0= -.16665704E+04  d E =-.166657E+04  mag=    -6.0706
  10 F= -.16665631E+04 E0= -.16665630E+04  d E =-.166656E+04  mag=    -6.0681
  11 F= -.16664259E+04 E0= -.16664227E+04  d E =-.166643E+04  mag=    -5.9656
  12 F= -.16665567E+04 E0= -.16665548E+04  d E =-.166656E+04  mag=    -6.0412
  13 F= -.16665453E+04 E0= -.16665443E+04  d E =-.166655E+04  mag=    -6.0350
   1 F= -.16665469E+04 E0= -.16665454E+04  d E =-.294602E-02  mag=    -6.0007
   1 F= -.16665680E+04 E0= -.16665656E+04  d E =-.490344E-02  mag=    -3.8280

       N       E                     dE             d eps       ncg     rms          rms(c)
...
DAV:  13    -0.166657069087E+04   -0.15672E-01   -0.11351E-01  3168   0.138E+00    0.845E-01
DAV:  14    -0.166657086698E+04   -0.17611E-03   -0.13509E-02  3104   0.642E-01    0.683E-01
DAV:  15    -0.166656838074E+04    0.24862E-02   -0.10102E-02  3192   0.714E-01    0.501E-01
DAV:  16    -0.166656784476E+04    0.53598E-03   -0.10838E-02  3120   0.658E-01    0.385E-01
DAV:  17    -0.166656789523E+04   -0.50462E-04   -0.44041E-03  2904   0.322E-01    0.235E-01
DAV:  18    -0.166656802856E+04   -0.13333E-03   -0.65061E-04  1264   0.224E-01
   1 F= -.16665680E+04 E0= -.16665656E+04  d E =-.490344E-02  mag=    -3.8280

  free  energy   TOTEN  =     -1666.56802856 eV
  energy  without entropy=    -1666.56312512  energy(sigma->0) =    -1666.56557684
```

It has 3 holes more than the nominal charges would give. It started from PET-MAD's structure, with the bonds round one or two ions bent to hold the extra charge, slightly shaken. In 16 steps F fell by 1.14 eV, E0 ended at −1666.5656 eV, and the largest force ended at 0.102 eV/Å. The cell's moment is −3.81 μB, against 0.00 without the defect. The relaxation and the second sampling of k took 202 min of wall time on 16 CPU cores.

Its atoms are Cr 1 to 15, Cu 16 to 23, Zn 24 to 31, Br 32 to 95 and I 96 to 111. These are the relaxed atoms nearest to the defect, and any others that moved far, with the moments that VASP found in their spheres.

| Atom | From the defect (Å) | Offset x, y, z (Å) | Moved (Å) | Moment (μB) |
|---|---|---|---|---|
| I104 | 2.11 | 0.14 −0.41 −2.06 | 0.66 | −0.13 |
| I99 | 2.42 | 2.10 0.98 −0.70 | 0.32 | −0.14 |
| Br32 | 2.50 | 0.26 1.05 2.25 | 0.23 | −0.04 |
| Br73 | 2.66 | −2.15 −1.54 0.36 | 0.21 | −0.07 |
| Br68 | 2.95 | −1.60 2.44 −0.48 | 0.42 | −0.01 |
| Br43 | 3.03 | 1.44 −2.58 0.67 | 0.47 | −0.03 |
| Cr10 | 3.71 | −1.08 3.06 1.80 | 0.14 | −2.89 |
| Cr11 | 3.73 | −0.81 −3.52 0.93 | 0.08 | 2.87 |
| Cu21 | 3.98 | 2.14 0.68 −3.29 | 0.09 | −0.22 |
| Br94 | 4.47 | −0.87 −2.79 3.38 | 0.05 | −0.04 |
| Br74 | 4.57 | −0.83 −4.22 −1.55 | 0.11 | −0.03 |
| I106 | 4.70 | −3.42 1.90 2.61 | 0.08 | 0.06 |
| Br47 | 4.76 | 1.04 4.43 1.43 | 0.09 | 0.05 |
| Br77 | 5.02 | 0.77 3.15 −3.84 | 0.04 | −0.03 |
| Cu20 | 6.48 | −3.16 2.34 5.15 | 0.04 | −0.08 |

These pairs are much closer than any of their kind in the perfect crystal: I–I at 2.76 Å.

VASP's levels round the last filled one were these, in eV.

```
 spin component 1
 k-point     1 :       0.2300    0.1870    0.2080
  band No.  band energies     occupation
    470       1.1548      1.00000
    471       1.2885      1.00000
    472       1.3087      1.00000
    473       1.3626      1.00000
    474       1.4661      1.00000
    475       1.5184      0.99887
    476       1.5801      0.09507
    477       1.9335      0.00000
    478       2.0343      0.00000
    479       2.3304      0.00000
    480       2.3495      0.00000
    481       2.4937      0.00000
 spin component 2
 k-point     1 :       0.2300    0.1870    0.2080
  band No.  band energies     occupation
    474       1.2148      1.00000
    475       1.2476      1.00000
    476       1.2825      1.00000
    477       1.4442      1.00000
    478       1.4632      1.00000
    479       1.5431      0.90471
    480       1.6040      0.00135
    481       2.0324      0.00000
    482       2.3363      0.00000
    483       2.3910      0.00000
    484       2.4184      0.00000
    485       2.8807      0.00000
```

The mean potential at the atoms differs from the perfect cell's so that +0.097 eV is added to each, and the perfect cell's highest filled level, 1.559 eV, is taken away. The shares are from VASP's projections on the atoms.

| Spin | Band | Level (eV) | Filling | Atoms spanned | Largest shares |
|---|---|---|---|---|---|
| up | 475 | 0.06 | 1.00 | 6.8 | Cu19 27%, I100 18%, I103 16% |
| up | 476 | 0.12 | 0.10 | 5.8 | Cu20 34%, I106 15%, I105 15% |
| up | 477 | 0.47 | 0.00 | 6.2 | Cu21 26%, I99 19%, I104 19% |
| up | 478 | 0.57 | 0.00 | 4.2 | Cu17 43%, I107 16%, I96 13% |
| down | 479 | 0.08 | 0.90 | 6.4 | Cu22 28%, I109 19%, I102 17% |
| down | 480 | 0.14 | 0.00 | 7.1 | Cu20 25%, I106 19%, I105 16% |
| down | 481 | 0.57 | 0.00 | 5.2 | Cu16 38%, I104 12%, I99 10% |

E_defect − E_perfect = −1666.5656 − (−1684.8980) = 18.332 eV.

With the second sampling of k the same atoms gave this.

```
   1 F= -.16666323E+04 E0= -.16666302E+04  d E =-.422493E-02  mag=    -2.0002
```

There the difference is −1666.6302 − (−1684.9531) = 18.323 eV. The error bar is √(0.009² + 0.010²), which is rounded to 0.02 eV.

Against the pure elements, with E_F = 0, E_f = 18.332 + (−11.958) = 6.37 ± 0.02 eV. It becomes 6.37 + (−4.66) = 1.72 eV when Br-rich and 6.37 + (−4.23) = 2.15 eV when Br-poor.

##### Charge −1

VASP printed this energy after each step of the relaxation, in eV, and then these last iterations.

```
   1 F= -.16640539E+04 E0= -.16640533E+04  d E =-.119798E-02  mag=    -3.0006
   1 F= -.16645664E+04 E0= -.16645664E+04  d E =-.273375E-04  mag=    -1.0162
   1 F= -.16647728E+04 E0= -.16647728E+04  d E =-.122753E-11  mag=    -0.9937
   1 F= -.16649735E+04 E0= -.16649735E+04  d E =-.260481E-24  mag=    -3.0000
   1 F= -.16650090E+04 E0= -.16650090E+04  d E =-.582848E-22  mag=    -3.0000
   1 F= -.16650185E+04 E0= -.16650185E+04  d E =-.715080E-31  mag=    -3.0000
   1 F= -.16650248E+04 E0= -.16650248E+04  d E =-.234384E-22  mag=    -3.0000
   1 F= -.16650280E+04 E0= -.16650280E+04  d E =-.273315E-26  mag=    -3.0000
   1 F= -.16650289E+04 E0= -.16650289E+04  d E =-.123345E-26  mag=    -3.0001
   1 F= -.16650311E+04 E0= -.16650311E+04  d E =-.693692E-32  mag=    -3.0000
   1 F= -.16650083E+04 E0= -.16650083E+04  d E =-.554907E-31  mag=    -3.0001
   1 F= -.16650310E+04 E0= -.16650310E+04  d E =-.981927E-28  mag=    -3.0000
   1 F= -.16650321E+04 E0= -.16650321E+04  d E =-.935270E-30  mag=    -3.0000
   1 F= -.16650332E+04 E0= -.16650332E+04  d E =-.904833E-30  mag=    -2.9989

       N       E                     dE             d eps       ncg     rms          rms(c)
...
DAV:  10    -0.166505927568E+04    0.15509E-01   -0.46337E-02  2744   0.631E-01    0.763E-01
DAV:  11    -0.166504353320E+04    0.15742E-01   -0.28428E-02  3472   0.993E-01    0.460E-01
DAV:  12    -0.166503335094E+04    0.10182E-01   -0.22345E-02  3232   0.739E-01    0.297E-01
DAV:  13    -0.166503246044E+04    0.89050E-03   -0.30944E-02  3008   0.478E-01    0.317E-01
DAV:  14    -0.166503328249E+04   -0.82205E-03   -0.10026E-02  2928   0.257E-01    0.278E-01
DAV:  15    -0.166503322914E+04    0.53351E-04   -0.10833E-03  1616   0.125E-01
   1 F= -.16650332E+04 E0= -.16650332E+04  d E =-.904833E-30  mag=    -2.9989

  free  energy   TOTEN  =     -1665.03322914 eV
  energy  without entropy=    -1665.03322914  energy(sigma->0) =    -1665.03322914
```

It has 2 holes more than the nominal charges would give. It started from the perfect crystal's positions, with the bonds round one or two ions bent to hold the extra charge, slightly shaken. In 14 steps F fell by 0.98 eV, E0 ended at −1665.0332 eV, and the largest force ended at 0.042 eV/Å. The cell's moment is −3.00 μB, against 0.00 without the defect. The relaxation and the second sampling of k took 162 min of wall time on 16 CPU cores.

Its atoms are Cr 1 to 15, Cu 16 to 23, Zn 24 to 31, Br 32 to 95 and I 96 to 111. These are the relaxed atoms nearest to the defect, and any others that moved far, with the moments that VASP found in their spheres.

| Atom | From the defect (Å) | Offset x, y, z (Å) | Moved (Å) | Moment (μB) |
|---|---|---|---|---|
| I104 | 2.21 | 0.08 −0.46 −2.16 | 0.54 | −0.12 |
| I99 | 2.32 | 1.98 0.95 −0.75 | 0.45 | −0.14 |
| Br32 | 2.47 | 0.26 1.07 2.21 | 0.27 | −0.07 |
| Br73 | 2.69 | −2.15 −1.57 0.39 | 0.23 | −0.07 |
| Br68 | 2.98 | −1.54 2.49 −0.52 | 0.44 | 0.01 |
| Br43 | 3.04 | 1.42 −2.59 0.71 | 0.49 | −0.02 |
| Cr10 | 3.74 | −1.12 3.08 1.80 | 0.14 | −2.92 |
| Cr11 | 3.77 | −0.81 −3.55 0.97 | 0.09 | 2.87 |
| Cu21 | 4.01 | 2.14 0.59 −3.34 | 0.12 | −0.21 |
| Br94 | 4.52 | −0.88 −2.82 3.42 | 0.07 | −0.04 |
| Br74 | 4.59 | −0.80 −4.26 −1.51 | 0.14 | −0.03 |
| I106 | 4.70 | −3.46 1.89 2.55 | 0.06 | 0.18 |
| Br47 | 4.79 | 1.03 4.46 1.41 | 0.13 | 0.05 |
| Br40 | 5.03 | −3.63 −1.75 −3.02 | 0.17 | 0.09 |

These pairs are much closer than any of their kind in the perfect crystal: I–I at 2.75 Å.

VASP's levels round the last filled one were these, in eV.

```
 spin component 1
 k-point     1 :       0.2300    0.1870    0.2080
  band No.  band energies     occupation
    471       1.2921      1.00000
    472       1.3637      1.00000
    473       1.3806      1.00000
    474       1.4265      1.00000
    475       1.4503      1.00000
    476       1.5853      1.00000
    477       1.9827      0.00000
    478       2.2338      0.00000
    479       2.3143      0.00000
    480       2.3431      0.00000
    481       2.5176      0.00000
    482       2.8964      0.00000
 spin component 2
 k-point     1 :       0.2300    0.1870    0.2080
  band No.  band energies     occupation
    474       1.3032      1.00000
    475       1.3545      1.00000
    476       1.3699      1.00000
    477       1.4559      1.00000
    478       1.5052      1.00000
    479       1.5395      1.00000
    480       2.0956      0.00000
    481       2.2531      0.00000
    482       2.3077      0.00000
    483       2.4120      0.00000
    484       2.4423      0.00000
    485       2.8279      0.00000
```

The mean potential at the atoms differs from the perfect cell's so that +0.079 eV is added to each, and the perfect cell's highest filled level, 1.559 eV, is taken away. The shares are from VASP's projections on the atoms.

| Spin | Band | Level (eV) | Filling | Atoms spanned | Largest shares |
|---|---|---|---|---|---|
| up | 476 | 0.10 | 1.00 | 6.5 | Cu20 27%, I106 19%, I105 18% |
| up | 477 | 0.50 | 0.00 | 6.4 | Cu21 25%, I99 19%, I104 17% |
| down | 479 | 0.06 | 1.00 | 9.4 | Br32 22%, Br68 13%, I99 12% |
| down | 480 | 0.62 | 0.00 | 5.2 | Cu16 38%, I104 11%, I99 9% |

VASP's potentials at the atoms were these, in eV.

```
       1-160.4902       2-160.1608       3-160.4445       4-160.1042       5-160.3027
       6-159.9124       7-160.5337       8-160.0762       9-160.3912      10-159.5644
      11-159.7888      12-160.1245      13-160.3425      14-160.1215      15-160.3572
      16 -74.6845      17 -74.5025      18 -74.6336      19 -74.5619      20 -74.4137
      21 -74.6533      22 -74.5537      23 -74.6008      24 -42.4476      25 -42.5511
      26 -42.6480      27 -42.3813      28 -42.5127      29 -42.6559      30 -42.5309
      31 -42.5232      32 -67.1549      33 -68.0635      34 -68.1476      35 -68.3600
      36 -68.3608      37 -68.4764      38 -68.3591      39 -68.0624      40 -68.2523
      41 -68.3369      42 -68.3559      43 -66.8944      44 -68.1513      45 -68.4278
      46 -68.4390      47 -68.1589      48 -68.3044      49 -68.1343      50 -68.2596
      51 -68.5088      52 -68.2414      53 -68.0198      54 -68.1941      55 -68.0356
      56 -68.2369      57 -68.4122      58 -68.2966      59 -68.3741      60 -68.1027
      61 -68.3207      62 -68.3638      63 -68.3782      64 -68.3146      65 -68.0167
      66 -68.1909      67 -68.3787      68 -66.7872      69 -68.0643      70 -68.2160
      71 -68.1995      72 -68.1357      73 -67.0434      74 -68.1361      75 -68.3834
      76 -68.3646      77 -68.4954      78 -68.3399      79 -68.4058      80 -68.2185
      81 -68.0705      82 -68.3545      83 -68.4335      84 -68.3193      85 -68.3774
      86 -68.1987      87 -68.0513      88 -68.1207      89 -68.3178      90 -68.4442
      91 -68.4492      92 -68.1918      93 -68.4032      94 -68.0582      95 -67.9843
      96 -98.5256      97 -98.6083      98 -98.5655      99 -99.8003     100 -98.5315
     101 -98.5758     102 -98.4661     103 -98.5737     104 -99.7497     105 -98.2651
     106 -98.3853     107 -98.5355     108 -98.5564     109 -98.4622     110 -98.6019
     111 -98.5939
```

The point-charge model gives +0.210 eV for the images. Beyond 6.68 Å the 66 far atoms' potentials differ from the model's by +0.058 V, with a scatter of 0.066 V. So E_corr = 0.210 − (−1)(0.058) = +0.268 eV.

E_defect − E_perfect = −1665.0332 − (−1684.8980) = 19.865 eV.

With the second sampling of k the same atoms gave this.

```
   1 F= -.16650961E+04 E0= -.16650961E+04  d E =-.523589E-18  mag=    -3.0001
```

There the difference is −1665.0961 − (−1684.9531) = 19.857 eV. The error bar is √(0.008² + 0.066² + 0.004²), which is rounded to 0.07 eV.

Against the pure elements, with E_F = 0, E_f = 19.865 + (0.268) + (−11.958) + (−1)(1.574) = 6.60 ± 0.07 eV. It becomes 6.60 + (−4.66) = 1.94 eV when Br-rich and 6.60 + (−4.23) = 2.38 eV when Br-poor.

##### Charge −2

VASP printed this energy after each step of the relaxation, in eV, and then these last iterations.

```
   1 F= -.16622936E+04 E0= -.16622907E+04  d E =-.587022E-02  mag=    -1.8774
   1 F= -.16627953E+04 E0= -.16627947E+04  d E =-.166280E+04  mag=    -1.9634
   2 F= -.16628979E+04 E0= -.16628974E+04  d E =-.166290E+04  mag=    -1.9914
   3 F= -.16629564E+04 E0= -.16629563E+04  d E =-.166296E+04  mag=    -1.9939
   4 F= -.16629696E+04 E0= -.16629696E+04  d E =-.166297E+04  mag=    -1.9986
   5 F= -.16629836E+04 E0= -.16629836E+04  d E =-.166298E+04  mag=    -1.9784
   6 F= -.16629880E+04 E0= -.16629880E+04  d E =-.166299E+04  mag=    -1.9990
   7 F= -.16629937E+04 E0= -.16629937E+04  d E =-.166299E+04  mag=    -1.9969
   8 F= -.16629932E+04 E0= -.16629932E+04  d E =-.166299E+04  mag=    -1.9998
   9 F= -.16629972E+04 E0= -.16629972E+04  d E =-.166300E+04  mag=    -1.9971
  10 F= -.16629978E+04 E0= -.16629978E+04  d E =-.166300E+04  mag=    -1.9986
  11 F= -.16629988E+04 E0= -.16629988E+04  d E =-.166300E+04  mag=    -2.0017
  12 F= -.16629989E+04 E0= -.16629989E+04  d E =-.166300E+04  mag=    -2.0006
  13 F= -.16629987E+04 E0= -.16629987E+04  d E =-.166300E+04  mag=    -1.9992
  14 F= -.16629992E+04 E0= -.16629992E+04  d E =-.166300E+04  mag=    -2.0010
   1 F= -.16629992E+04 E0= -.16629992E+04  d E =-.548450E-05  mag=    -2.0000

       N       E                     dE             d eps       ncg     rms          rms(c)
...
DAV:   4    -0.166298339399E+04    0.98918E-01   -0.46321E-01  2928   0.236E+00    0.756E-01
DAV:   5    -0.166299918213E+04   -0.15788E-01   -0.15584E-01  3076   0.971E-01    0.804E-01
DAV:   6    -0.166300008723E+04   -0.90510E-03   -0.18395E-02  3536   0.374E-01    0.536E-01
DAV:   7    -0.166299957719E+04    0.51004E-03   -0.63452E-03  3112   0.333E-01    0.348E-01
DAV:   8    -0.166299932045E+04    0.25674E-03   -0.21327E-03  2312   0.241E-01    0.174E-01
DAV:   9    -0.166299922176E+04    0.98690E-04   -0.91820E-04  1400   0.109E-01
   1 F= -.16629992E+04 E0= -.16629992E+04  d E =-.548450E-05  mag=    -2.0000

  free  energy   TOTEN  =     -1662.99922176 eV
  energy  without entropy=    -1662.99921627  energy(sigma->0) =    -1662.99921901
```

It started from the perfect crystal's positions, with the bonds round one or two ions bent to hold the extra charge, slightly shaken. In 16 steps F fell by 0.71 eV, E0 ended at −1662.9992 eV, and the largest force ended at 0.061 eV/Å. The cell's moment is −2.00 μB, against 0.00 without the defect. The relaxation and the second sampling of k took 72 min of wall time on 16 CPU cores.

Its atoms are Cr 1 to 15, Cu 16 to 23, Zn 24 to 31, Br 32 to 95 and I 96 to 111. These are the relaxed atoms nearest to the defect, and any others that moved far, with the moments that VASP found in their spheres.

| Atom | From the defect (Å) | Offset x, y, z (Å) | Moved (Å) | Moment (μB) |
|---|---|---|---|---|
| I104 | 2.37 | 0.07 −0.48 −2.32 | 0.39 | 0.14 |
| I99 | 2.55 | 2.22 0.97 −0.79 | 0.26 | 0.13 |
| Br32 | 2.56 | 0.21 1.05 2.33 | 0.19 | 0.04 |
| Br73 | 2.86 | −2.28 −1.67 0.44 | 0.35 | −0.03 |
| Br68 | 2.92 | −1.51 2.45 −0.49 | 0.38 | 0.03 |
| Br43 | 3.02 | 1.38 −2.57 0.77 | 0.50 | −0.02 |
| Cr10 | 3.72 | −1.11 3.04 1.84 | 0.09 | −2.92 |
| Cr11 | 3.79 | −0.85 −3.56 1.00 | 0.09 | 2.87 |
| Cu21 | 3.99 | 2.13 0.60 −3.32 | 0.10 | −0.27 |
| Br94 | 4.57 | −0.91 −2.84 3.46 | 0.12 | −0.04 |
| Br74 | 4.61 | −0.82 −4.29 −1.47 | 0.14 | −0.03 |
| I106 | 4.71 | −3.47 1.88 2.56 | 0.04 | 0.18 |
| Br47 | 4.78 | 1.03 4.45 1.42 | 0.11 | 0.05 |
| Br40 | 5.04 | −3.66 −1.71 −3.02 | 0.14 | 0.09 |

These pairs are much closer than any of their kind in the perfect crystal: I–I at 3.01 Å.

VASP's levels round the last filled one were these, in eV.

```
 spin component 1
 k-point     1 :       0.2300    0.1870    0.2080
  band No.  band energies     occupation
    472       1.4161      1.00000
    473       1.4503      1.00000
    474       1.4908      1.00000
    475       1.6644      1.00000
    476       1.7083      1.00000
    477       1.9996      1.00000
    478       2.1419      0.00002
    479       2.2134      0.00000
    480       2.3204      0.00000
    481       2.7275      0.00000
    482       2.8341      0.00000
    483       2.8654      0.00000
 spin component 2
 k-point     1 :       0.2300    0.1870    0.2080
  band No.  band energies     occupation
    474       1.3841      1.00000
    475       1.4387      1.00000
    476       1.5944      1.00000
    477       1.6624      1.00000
    478       1.7065      1.00000
    479       2.0292      0.99995
    480       2.1424      0.00002
    481       2.1923      0.00000
    482       2.2341      0.00000
    483       2.4977      0.00000
    484       2.7846      0.00000
    485       2.8250      0.00000
```

The mean potential at the atoms differs from the perfect cell's so that +0.072 eV is added to each, and the perfect cell's highest filled level, 1.559 eV, is taken away. The shares are from VASP's projections on the atoms.

| Spin | Band | Level (eV) | Filling | Atoms spanned | Largest shares |
|---|---|---|---|---|---|
| up | 475 | 0.18 | 1.00 | 7.2 | Cu20 25%, I106 18%, I105 16% |
| up | 476 | 0.22 | 1.00 | 5.8 | Br32 33%, Br68 21%, I105 10% |
| up | 477 | 0.51 | 1.00 | 5.3 | I99 29%, I104 27%, Br32 16% |
| up | 478 | 0.65 | 0.00 | 3.5 | Cu18 48%, I110 15%, I101 13% |
| up | 479 | 0.73 | 0.00 | 3.7 | Cu22 47%, I102 15%, I109 13% |
| down | 476 | 0.11 | 1.00 | 7 | Br68 33%, I107 8%, Cr10 8% |
| down | 477 | 0.17 | 1.00 | 3.9 | Br68 46%, I104 13%, Cr10 12% |
| down | 478 | 0.22 | 1.00 | 5.1 | Br32 39%, Br68 13%, I105 12% |
| down | 479 | 0.54 | 1.00 | 7.2 | Br32 22%, Cu21 19%, I99 17% |
| down | 480 | 0.65 | 0.00 | 3.6 | Cu23 48%, I111 15%, I108 13% |
| down | 481 | 0.70 | 0.00 | 5.3 | Cu19 38%, I103 12%, I100 10% |

The defect, or an ion beside it, has given up one or more of the electrons that its nominal charge would keep. The orbital that holds the electron, or part of it, spans 7.2 atoms and lies near the conduction band's edge, so the electron has gone to the band. From this start the defect doesn't localise that carrier, so this isn't counted as a charge state of its own. The carrier is taken as free, which leaves out any weaker binding.

##### Charge −3

VASP printed this energy after each step of the relaxation, in eV, and then these last iterations.

```
   1 F= -.16600696E+04 E0= -.16600609E+04  d E =-.173995E-01  mag=    -3.7604
   1 F= -.16605673E+04 E0= -.16605593E+04  d E =-.166057E+04  mag=    -2.1876
   2 F= -.16607235E+04 E0= -.16607155E+04  d E =-.166072E+04  mag=    -2.0639
   3 F= -.16607872E+04 E0= -.16607793E+04  d E =-.166079E+04  mag=    -2.1045
   4 F= -.16608025E+04 E0= -.16607946E+04  d E =-.166080E+04  mag=    -2.1162
   5 F= -.16608137E+04 E0= -.16608058E+04  d E =-.166081E+04  mag=    -2.0897
   6 F= -.16608197E+04 E0= -.16608119E+04  d E =-.166082E+04  mag=    -2.1087
   7 F= -.16608243E+04 E0= -.16608165E+04  d E =-.166082E+04  mag=    -2.1260
   8 F= -.16608265E+04 E0= -.16608186E+04  d E =-.166083E+04  mag=    -2.1390
   9 F= -.16608275E+04 E0= -.16608197E+04  d E =-.166083E+04  mag=    -2.1597
  10 F= -.16608290E+04 E0= -.16608212E+04  d E =-.166083E+04  mag=    -2.1575
   1 F= -.16608274E+04 E0= -.16608196E+04  d E =-.155161E-01  mag=    -2.1628

       N       E                     dE             d eps       ncg     rms          rms(c)
...
DAV:  14    -0.166082826919E+04   -0.32435E-02   -0.66866E-03  2856   0.578E-01    0.100E+00
DAV:  15    -0.166082636566E+04    0.19035E-02   -0.40459E-03  2784   0.376E-01    0.412E-01
DAV:  16    -0.166082747209E+04   -0.11064E-02   -0.12097E-03  1608   0.292E-01    0.670E-01
DAV:  17    -0.166082688590E+04    0.58620E-03   -0.29659E-03  1640   0.391E-01    0.563E-01
DAV:  18    -0.166082717480E+04   -0.28890E-03   -0.16211E-03  1880   0.219E-01    0.319E-01
DAV:  19    -0.166082738296E+04   -0.20816E-03   -0.87221E-04  1432   0.120E-01
   1 F= -.16608274E+04 E0= -.16608196E+04  d E =-.155161E-01  mag=    -2.1628

  free  energy   TOTEN  =     -1660.82738296 eV
  energy  without entropy=    -1660.81186689  energy(sigma->0) =    -1660.81962492
```

It started from the perfect crystal's positions, slightly shaken. In 12 steps F fell by 0.76 eV, E0 ended at −1660.8196 eV, and the largest force ended at 0.047 eV/Å. The cell's moment is −2.23 μB, against 0.00 without the defect. The relaxation and the second sampling of k took 71 min of wall time on 16 CPU cores.

Its atoms are Cr 1 to 15, Cu 16 to 23, Zn 24 to 31, Br 32 to 95 and I 96 to 111. These are the relaxed atoms nearest to the defect, and any others that moved far, with the moments that VASP found in their spheres.

| Atom | From the defect (Å) | Offset x, y, z (Å) | Moved (Å) | Moment (μB) |
|---|---|---|---|---|
| I104 | 2.44 | 0.05 −0.45 −2.40 | 0.32 | −0.11 |
| I99 | 2.46 | 2.15 0.94 −0.73 | 0.30 | −0.09 |
| Br32 | 2.59 | 0.21 1.06 2.35 | 0.20 | 0.07 |
| Br73 | 2.83 | −2.26 −1.65 0.45 | 0.32 | −0.01 |
| Br68 | 2.92 | −1.52 2.45 −0.46 | 0.38 | 0.03 |
| Br43 | 3.02 | 1.38 −2.59 0.72 | 0.48 | −0.02 |
| Cr10 | 3.74 | −1.11 3.04 1.86 | 0.08 | −2.92 |
| Cr11 | 3.79 | −0.85 −3.56 0.98 | 0.09 | 2.87 |
| Cu21 | 3.98 | 2.16 0.61 −3.29 | 0.10 | 0.28 |
| Br94 | 4.55 | −0.89 −2.84 3.44 | 0.10 | −0.04 |
| Br74 | 4.62 | −0.85 −4.29 −1.49 | 0.12 | −0.03 |
| I106 | 4.72 | −3.48 1.88 2.57 | 0.03 | 0.18 |
| Br47 | 4.79 | 1.02 4.45 1.43 | 0.11 | 0.05 |
| Br40 | 5.04 | −3.68 −1.71 −2.99 | 0.12 | 0.06 |

These pairs are much closer than any of their kind in the perfect crystal: I–I at 3.03 Å.

VASP's levels round the last filled one were these, in eV.

```
 spin component 1
 k-point     1 :       0.2300    0.1870    0.2080
  band No.  band energies     occupation
    472       1.4935      1.00000
    473       1.5151      1.00000
    474       1.5521      1.00000
    475       1.5992      1.00000
    476       1.6092      1.00000
    477       1.9488      1.00000
    478       2.2624      0.32920
    479       2.2786      0.05609
    480       2.2990      0.00123
    481       2.7914      0.00000
    482       2.8293      0.00000
    483       2.8936      0.00000
 spin component 2
 k-point     1 :       0.2300    0.1870    0.2080
  band No.  band energies     occupation
    475       1.5253      1.00000
    476       1.5497      1.00000
    477       1.5725      1.00000
    478       1.6385      1.00000
    479       1.9127      1.00000
    480       2.2569      0.47902
    481       2.2719      0.13286
    482       2.2979      0.00160
    483       2.4347      0.00000
    484       2.6688      0.00000
    485       2.7689      0.00000
    486       2.8535      0.00000
```

The mean potential at the atoms differs from the perfect cell's so that +0.046 eV is added to each, and the perfect cell's highest filled level, 1.559 eV, is taken away. The shares are from VASP's projections on the atoms.

| Spin | Band | Level (eV) | Filling | Atoms spanned | Largest shares |
|---|---|---|---|---|---|
| up | 477 | 0.44 | 1.00 | 7.4 | Cu21 19%, I99 18%, Br32 17% |
| up | 478 | 0.75 | 0.33 | 8.2 | Cu18 26%, Cu22 16%, Cu17 9% |
| down | 478 | 0.13 | 1.00 | 5.2 | Br32 39%, I105 13%, Br68 10% |
| down | 479 | 0.40 | 1.00 | 5.8 | I99 28%, I104 25%, Br32 14% |
| down | 480 | 0.74 | 0.48 | 10.4 | Cu19 19%, Cu16 15%, Cu23 15% |
| down | 481 | 0.76 | 0.13 | 6.9 | Cu23 32%, Cu16 15%, I111 9% |

The defect, or an ion beside it, has given up one or more of the electrons that its nominal charge would keep. The orbital that holds the electron, or part of it, spans 8.2 atoms and lies near the conduction band's edge, so the electron has gone to the band. From this start the defect doesn't localise that carrier, so this isn't counted as a charge state of its own. The carrier is taken as free, which leaves out any weaker binding.

##### Its transition levels

Its lowest states cross where E_F = (6.60 − (6.37))/1 = 0.23 eV, from 0 to −1.

#### The Cr interstitial, from void 3

##### Charge +3

VASP printed this energy after each step of the relaxation, in eV, and then these last iterations.

```
   1 F= -.16976769E+04 E0= -.16976751E+04  d E =-.350322E-02  mag=     3.0000
   1 F= -.16991873E+04 E0= -.16991833E+04  d E =-.169919E+04  mag=     3.0000
   2 F= -.16995570E+04 E0= -.16995532E+04  d E =-.169956E+04  mag=     3.0000
   3 F= -.17000423E+04 E0= -.17000397E+04  d E =-.170004E+04  mag=     3.0000
   4 F= -.17004621E+04 E0= -.17004605E+04  d E =-.170046E+04  mag=     3.0000
   5 F= -.17008011E+04 E0= -.17007985E+04  d E =-.170080E+04  mag=     3.0000
   6 F= -.17010526E+04 E0= -.17010502E+04  d E =-.170105E+04  mag=     3.0000
   7 F= -.17011573E+04 E0= -.17011545E+04  d E =-.170116E+04  mag=     3.0000
   8 F= -.17013461E+04 E0= -.17013437E+04  d E =-.170135E+04  mag=     3.0000
   9 F= -.17013978E+04 E0= -.17013952E+04  d E =-.170140E+04  mag=     3.0000
  10 F= -.17016096E+04 E0= -.17016065E+04  d E =-.170161E+04  mag=     3.0000
  11 F= -.17017030E+04 E0= -.17017003E+04  d E =-.170170E+04  mag=     3.0000
  12 F= -.17019106E+04 E0= -.17019079E+04  d E =-.170191E+04  mag=     3.0000
  13 F= -.17021551E+04 E0= -.17021520E+04  d E =-.170216E+04  mag=     3.0000
  14 F= -.17025151E+04 E0= -.17025118E+04  d E =-.170252E+04  mag=     3.0000
  15 F= -.17026513E+04 E0= -.17026482E+04  d E =-.170265E+04  mag=     3.0000
  16 F= -.17027927E+04 E0= -.17027901E+04  d E =-.170279E+04  mag=     3.0000
  17 F= -.17031730E+04 E0= -.17031702E+04  d E =-.170317E+04  mag=     3.0000
  18 F= -.17033290E+04 E0= -.17033266E+04  d E =-.170333E+04  mag=     3.0000
  19 F= -.17034619E+04 E0= -.17034591E+04  d E =-.170346E+04  mag=     3.0000
  20 F= -.17035709E+04 E0= -.17035679E+04  d E =-.170357E+04  mag=     3.0000
  21 F= -.17035371E+04 E0= -.17035332E+04  d E =-.170354E+04  mag=     3.0000
   1 F= -.17035779E+04 E0= -.17035753E+04  d E =-.515372E-02  mag=     3.0000
   1 F= -.17048887E+04 E0= -.17048884E+04  d E =-.618631E-03  mag=     3.0000
   1 F= -.17050105E+04 E0= -.17050102E+04  d E =-.519536E-03  mag=     3.0000
   1 F= -.17050953E+04 E0= -.17050953E+04  d E =-.128070E-03  mag=     3.0000
   1 F= -.17051049E+04 E0= -.17051048E+04  d E =-.193390E-03  mag=     3.0000
   1 F= -.17051215E+04 E0= -.17051214E+04  d E =-.164340E-03  mag=     3.0000
   1 F= -.17051240E+04 E0= -.17051240E+04  d E =-.177064E-03  mag=     3.0000
   1 F= -.17051264E+04 E0= -.17051262E+04  d E =-.221670E-03  mag=     3.0000

       N       E                     dE             d eps       ncg     rms          rms(c)
...
DAV:   9    -0.170512797305E+04    0.22687E-02   -0.19379E-02  3104   0.388E-01    0.311E-01
DAV:  10    -0.170512767437E+04    0.29868E-03   -0.67691E-03  3328   0.208E-01    0.300E-01
DAV:  11    -0.170512740694E+04    0.26743E-03   -0.76972E-04  1488   0.192E-01    0.251E-01
DAV:  12    -0.170512652080E+04    0.88614E-03   -0.15043E-03  1808   0.292E-01    0.143E-01
DAV:  13    -0.170512630924E+04    0.21156E-03   -0.36270E-03  2720   0.183E-01    0.898E-02
DAV:  14    -0.170512635244E+04   -0.43204E-04   -0.76107E-04  1312   0.942E-02
   1 F= -.17051264E+04 E0= -.17051262E+04  d E =-.221670E-03  mag=     3.0000

  free  energy   TOTEN  =     -1705.12635244 eV
  energy  without entropy=    -1705.12613077  energy(sigma->0) =    -1705.12624161
```

It started from PET-MAD's structure, slightly shaken. In 30 steps F fell by 7.45 eV, E0 ended at −1705.1262 eV, and the largest force ended at 0.027 eV/Å. The cell's moment is 3.00 μB, against 0.00 without the defect. The last 7 of those steps, a run of their own, and the second sampling of k took 251 min of wall time on 16 CPU cores.

Its atoms are Cr 1 to 17, Cu 18 to 25, Zn 26 to 33, Br 34 to 97 and I 98 to 113. These are the relaxed atoms nearest to the defect, and any others that moved far, with the moments that VASP found in their spheres.

| Atom | From the defect (Å) | Offset x, y, z (Å) | Moved (Å) | Moment (μB) |
|---|---|---|---|---|
| Cr17 (the defect's) | 0.00 | 0.00 0.00 0.00 |  | 3.55 |
| Br56 | 2.57 | −0.32 1.42 −2.11 | 0.13 | 0.00 |
| Br55 | 2.63 | 1.56 1.76 1.17 | 0.17 | −0.06 |
| I104 | 2.78 | 0.56 −1.62 2.19 | 0.19 | −0.17 |
| I105 | 2.80 | −1.13 −2.32 −1.08 | 0.16 | 0.09 |
| Br65 | 2.89 | −2.48 0.99 1.11 | 0.11 | −0.04 |
| Br54 | 3.08 | 2.75 −1.13 −0.80 | 0.10 | 0.01 |
| Cr7 | 3.44 | 3.00 −0.40 1.64 | 0.17 | 2.97 |
| Zn26 | 4.33 | 1.70 2.72 −2.91 | 0.17 | 0.00 |
| Br57 | 4.51 | 0.54 −1.49 −4.22 | 0.03 | 0.10 |
| Br50 | 4.67 | −3.39 −2.53 2.00 | 0.07 | −0.01 |
| Br76 | 4.78 | 3.74 2.36 −1.79 | 0.11 | −0.03 |
| Cr6 | 4.81 | −0.55 0.71 −4.73 | 0.06 | −2.90 |
| Br77 | 4.82 | −1.71 4.50 0.21 | 0.07 | −0.06 |

VASP's levels round the last filled one were these, in eV.

```
 spin component 1
 k-point     1 :       0.2300    0.1870    0.2080
  band No.  band energies     occupation
    486       1.2572      1.00000
    487       1.2954      1.00000
    488       1.3748      1.00000
    489       1.3872      1.00000
    490       1.6951      1.00000
    491       1.7171      1.00000
    492       1.9630      0.00000
    493       2.1105      0.00000
    494       2.2715      0.00000
    495       2.5681      0.00000
    496       2.6139      0.00000
    497       2.6420      0.00000
 spin component 2
 k-point     1 :       0.2300    0.1870    0.2080
  band No.  band energies     occupation
    483       1.2548      1.00000
    484       1.2773      1.00000
    485       1.3153      1.00000
    486       1.4709      1.00000
    487       1.7197      1.00000
    488       1.7462      0.99747
    489       1.8255      0.00253
    490       2.1986      0.00000
    491       2.5727      0.00000
    492       2.5849      0.00000
    493       2.8290      0.00000
    494       2.9934      0.00000
```

The mean potential at the atoms differs from the perfect cell's so that −0.045 eV is added to each, and the perfect cell's highest filled level, 1.559 eV, is taken away. The shares are from VASP's projections on the atoms.

| Spin | Band | Level (eV) | Filling | Atoms spanned | Largest shares |
|---|---|---|---|---|---|
| up | 491 | 0.11 | 1.00 | 11.1 | Cu25 19%, I110 13%, I113 13% |
| up | 492 | 0.36 | 0.00 | 6.5 | Cu22 31%, Cu19 15%, I107 10% |
| up | 493 | 0.51 | 0.00 | 3.8 | Cu24 48%, I111 11%, Br90 9% |
| up | 494 | 0.67 | 0.00 | 6.6 | Cu19 31%, I109 13%, Cu22 11% |
| down | 487 | 0.12 | 1.00 | 10.3 | Cu20 21%, I112 13%, I103 13% |
| down | 488 | 0.14 | 1.00 | 10.9 | Cu23 20%, I106 13%, I101 11% |
| down | 489 | 0.22 | 0.00 | 10.7 | I108 15%, Cu22 15%, I109 12% |
| down | 490 | 0.60 | 0.00 | 3.3 | Cu21 51%, I102 14%, I105 10% |

The defect, or an ion beside it, has taken one or more electrons from the host, each of which leaves a hole. The orbital that holds the hole, or part of it, spans 10.7 atoms and lies near the valence band's edge, so the hole has gone to the band. From this start the defect doesn't localise that carrier, so this isn't counted as a charge state of its own. The carrier is taken as free, which leaves out any weaker binding.

##### Charge +2

VASP printed this energy after each step of the relaxation, in eV, and then these last iterations.

```
   1 F= -.16962552E+04 E0= -.16962473E+04  d E =-.157586E-01  mag=     1.1246
   1 F= -.16977578E+04 E0= -.16977496E+04  d E =-.169776E+04  mag=     1.0053
   1 F= -.16988276E+04 E0= -.16988198E+04  d E =-.154440E-01  mag=     4.7696
   1 F= -.16988355E+04 E0= -.16988278E+04  d E =-.153489E-01  mag=     4.7130
   1 F= -.17008002E+04 E0= -.17007977E+04  d E =-.170080E+04  mag=     6.1404
   2 F= -.17013284E+04 E0= -.17013276E+04  d E =-.170133E+04  mag=     6.0046
   3 F= -.17016599E+04 E0= -.17016594E+04  d E =-.170166E+04  mag=     6.0006
   4 F= -.17017819E+04 E0= -.17017813E+04  d E =-.170178E+04  mag=     6.0006
   5 F= -.17018342E+04 E0= -.17018333E+04  d E =-.170183E+04  mag=     6.0006
   6 F= -.17018572E+04 E0= -.17018563E+04  d E =-.170186E+04  mag=     6.0001
   7 F= -.17018700E+04 E0= -.17018692E+04  d E =-.170187E+04  mag=     5.9996
   8 F= -.17018812E+04 E0= -.17018805E+04  d E =-.170188E+04  mag=     5.9998
   9 F= -.17018826E+04 E0= -.17018820E+04  d E =-.170188E+04  mag=     5.9988
  10 F= -.17018910E+04 E0= -.17018904E+04  d E =-.170189E+04  mag=     6.0003
  11 F= -.17018930E+04 E0= -.17018924E+04  d E =-.170189E+04  mag=     6.0003
  12 F= -.17018954E+04 E0= -.17018949E+04  d E =-.170190E+04  mag=     6.0003
  13 F= -.17018967E+04 E0= -.17018962E+04  d E =-.170190E+04  mag=     6.0000
  14 F= -.17018954E+04 E0= -.17018949E+04  d E =-.170190E+04  mag=     6.0008
  15 F= -.17018973E+04 E0= -.17018967E+04  d E =-.170190E+04  mag=     6.0003
   1 F= -.17018976E+04 E0= -.17018968E+04  d E =-.149699E-02  mag=     6.0001

       N       E                     dE             d eps       ncg     rms          rms(c)
...
DAV:   5    -0.170189194848E+04    0.40525E-01   -0.25904E-01  3360   0.282E+00    0.101E+00
DAV:   6    -0.170189881487E+04   -0.68664E-02   -0.80654E-02  3465   0.822E-01    0.786E-01
DAV:   7    -0.170189868184E+04    0.13303E-03   -0.12539E-02  3540   0.445E-01    0.531E-01
DAV:   8    -0.170189737683E+04    0.13050E-02   -0.13630E-02  3465   0.543E-01    0.233E-01
DAV:   9    -0.170189761939E+04   -0.24257E-03   -0.55860E-03  2880   0.266E-01    0.243E-01
DAV:  10    -0.170189759687E+04    0.22521E-04   -0.51571E-04  1275   0.116E-01
   1 F= -.17018976E+04 E0= -.17018968E+04  d E =-.149699E-02  mag=     6.0001

  free  energy   TOTEN  =     -1701.89759687 eV
  energy  without entropy=    -1701.89609988  energy(sigma->0) =    -1701.89684838
```

It started from PET-MAD's structure, with the bonds round one or two ions bent to hold the extra charge, slightly shaken. In 20 steps F fell by 5.64 eV, E0 ended at −1701.8969 eV, and the largest force ended at 0.037 eV/Å. The cell's moment is 6.00 μB, against 0.00 without the defect. The last 17 of those steps, a run of their own, and the second sampling of k took 91 min of wall time on 60 CPU cores.

Its atoms are Cr 1 to 17, Cu 18 to 25, Zn 26 to 33, Br 34 to 97 and I 98 to 113. These are the relaxed atoms nearest to the defect, and any others that moved far, with the moments that VASP found in their spheres.

| Atom | From the defect (Å) | Offset x, y, z (Å) | Moved (Å) | Moment (μB) |
|---|---|---|---|---|
| Cr17 (the defect's) | 0.00 | 0.00 0.00 0.00 |  | 3.50 |
| Br55 | 2.46 | −0.03 2.39 −0.58 | 0.60 | −0.04 |
| I104 | 2.60 | −1.44 −1.99 0.84 | 0.62 | −0.15 |
| Br54 | 2.62 | 1.43 −1.11 −1.90 | 0.51 | 0.02 |
| I111 | 2.75 | 1.41 0.14 2.36 | 0.41 | −0.11 |
| Cr7 | 3.36 | 3.27 −0.74 0.26 | 2.02 | 3.52 |
| Cu24 | 3.58 | −0.80 −1.24 3.26 | 0.28 | −0.36 |
| Br82 | 4.19 | 2.73 −3.09 0.76 | 0.65 | 0.00 |
| Cr12 | 4.20 | 2.26 3.41 −0.91 | 0.31 | 2.93 |
| Br94 | 4.20 | −2.53 1.34 3.07 | 0.06 | 0.06 |
| Br97 | 4.23 | 3.91 1.54 −0.41 | 0.74 | −0.04 |
| Br56 | 4.25 | −1.85 1.28 −3.60 | 0.07 | 0.04 |
| Br65 | 4.36 | −4.24 0.94 −0.34 | 0.09 | −0.06 |
| I105 | 4.41 | −2.89 −2.22 −2.49 | 0.08 | 0.16 |

VASP's levels round the last filled one were these, in eV.

```
 spin component 1
 k-point     1 :       0.2300    0.1870    0.2080
  band No.  band energies     occupation
    488       1.3367      1.00000
    489       1.4193      1.00000
    490       1.5107      1.00000
    491       1.6177      1.00000
    492       1.6970      0.99933
    493       1.7136      0.97880
    494       1.7708      0.02194
    495       2.2962      0.00000
    496       2.4286      0.00000
    497       2.5714      0.00000
    498       2.9052      0.00000
    499       3.0597      0.00000
 spin component 2
 k-point     1 :       0.2300    0.1870    0.2080
  band No.  band energies     occupation
    482       1.2095      1.00000
    483       1.2481      1.00000
    484       1.3001      1.00000
    485       1.4376      1.00000
    486       1.5560      1.00000
    487       1.6888      0.99992
    488       1.9272      0.00000
    489       2.2213      0.00000
    490       2.4086      0.00000
    491       2.5010      0.00000
    492       2.5433      0.00000
    493       2.9994      0.00000
```

The mean potential at the atoms differs from the perfect cell's so that −0.081 eV is added to each, and the perfect cell's highest filled level, 1.559 eV, is taken away. The shares are from VASP's projections on the atoms.

| Spin | Band | Level (eV) | Filling | Atoms spanned | Largest shares |
|---|---|---|---|---|---|
| up | 493 | 0.07 | 0.98 | 14.3 | Cu18 13%, Cu21 13%, I102 9% |
| up | 494 | 0.13 | 0.02 | 11.9 | I109 13%, Cu19 13%, I108 12% |
| up | 495 | 0.66 | 0.00 | 4.3 | Cu24 44%, I104 14%, Br83 11% |
| down | 487 | 0.05 | 1.00 | 6.5 | Cu23 27%, I106 18%, I101 17% |
| down | 488 | 0.29 | 0.00 | 6.5 | Cu19 31%, Cu22 16%, I98 10% |
| down | 489 | 0.58 | 0.00 | 6.9 | Cu22 29%, Cu19 13%, I108 13% |

The defect, or an ion beside it, has taken one or more electrons from the host, each of which leaves a hole. The orbital that holds the hole, or part of it, spans 11.9 atoms and lies near the valence band's edge, so the hole has gone to the band. From this start the defect doesn't localise that carrier, so this isn't counted as a charge state of its own. The carrier is taken as free, which leaves out any weaker binding.

#### The Cr-on-Zn antisite, on site Zn1

##### Charge +1

VASP printed this energy after each step of the relaxation, in eV, and then these last iterations.

```
   1 F= -.16908304E+04 E0= -.16908274E+04  d E =-.588822E-02  mag=     3.0000
   1 F= -.16909640E+04 E0= -.16909611E+04  d E =-.169096E+04  mag=     3.0000
   2 F= -.16910014E+04 E0= -.16909985E+04  d E =-.169100E+04  mag=     3.0000
   3 F= -.16910262E+04 E0= -.16910232E+04  d E =-.169103E+04  mag=     3.0000
   4 F= -.16910515E+04 E0= -.16910489E+04  d E =-.169105E+04  mag=     3.0000
   5 F= -.16910593E+04 E0= -.16910577E+04  d E =-.169106E+04  mag=     3.0000
   6 F= -.16910932E+04 E0= -.16910918E+04  d E =-.169109E+04  mag=     3.0000
   7 F= -.16911224E+04 E0= -.16911222E+04  d E =-.169112E+04  mag=     3.0000
   8 F= -.16911335E+04 E0= -.16911333E+04  d E =-.169113E+04  mag=     3.0000
   9 F= -.16911375E+04 E0= -.16911373E+04  d E =-.169114E+04  mag=     3.0000
  10 F= -.16911444E+04 E0= -.16911442E+04  d E =-.169114E+04  mag=     3.0000
  11 F= -.16911469E+04 E0= -.16911468E+04  d E =-.169115E+04  mag=     3.0000
  12 F= -.16911492E+04 E0= -.16911491E+04  d E =-.169115E+04  mag=     3.0000
  13 F= -.16911527E+04 E0= -.16911526E+04  d E =-.169115E+04  mag=     3.0000
  14 F= -.16911573E+04 E0= -.16911573E+04  d E =-.169116E+04  mag=     3.0000
  15 F= -.16911611E+04 E0= -.16911611E+04  d E =-.169116E+04  mag=     3.0000
  16 F= -.16911621E+04 E0= -.16911621E+04  d E =-.169116E+04  mag=     3.0000
  17 F= -.16911628E+04 E0= -.16911628E+04  d E =-.169116E+04  mag=     3.0000
  18 F= -.16911647E+04 E0= -.16911647E+04  d E =-.169116E+04  mag=     3.0000
   1 F= -.16911649E+04 E0= -.16911649E+04  d E =-.188892E-15  mag=     3.0000
   1 F= -.16911429E+04 E0= -.16911429E+04  d E =-.190013E-14  mag=     3.0000
   1 F= -.16911632E+04 E0= -.16911632E+04  d E =-.142594E-15  mag=     3.0000

       N       E                     dE             d eps       ncg     rms          rms(c)
...
DAV:   9    -0.169116352993E+04    0.11450E-01   -0.76913E-02  3568   0.134E+00    0.886E-01
DAV:  10    -0.169116364809E+04   -0.11816E-03   -0.40443E-02  3488   0.833E-01    0.621E-01
DAV:  11    -0.169116298305E+04    0.66504E-03   -0.11406E-02  3520   0.402E-01    0.406E-01
DAV:  12    -0.169116282453E+04    0.15852E-03   -0.68459E-03  3288   0.414E-01    0.222E-01
DAV:  13    -0.169116303902E+04   -0.21450E-03   -0.57339E-03  3312   0.263E-01    0.150E-01
DAV:  14    -0.169116322278E+04   -0.18376E-03   -0.17580E-03  2224   0.125E-01
   1 F= -.16911632E+04 E0= -.16911632E+04  d E =-.142594E-15  mag=     3.0000

  free  energy   TOTEN  =     -1691.16322278 eV
  energy  without entropy=    -1691.16322278  energy(sigma->0) =    -1691.16322278
```

At this charge every ion could keep its nominal one. It started from the perfect crystal's positions, slightly shaken. In 22 steps F fell by 0.33 eV, E0 ended at −1691.1632 eV, and the largest force ended at 0.039 eV/Å. The cell's moment is 3.00 μB, against 0.00 without the defect. The relaxation and the second sampling of k took 111 min of wall time on 16 CPU cores.

Its atoms are Cr 1 to 17, Cu 18 to 25, Zn 26 to 32, Br 33 to 96 and I 97 to 112. These are the relaxed atoms nearest to the defect, and any others that moved far, with the moments that VASP found in their spheres.

| Atom | From the defect (Å) | Offset x, y, z (Å) | Moved (Å) | Moment (μB) |
|---|---|---|---|---|
| Cr5 (the defect's) | 0.00 | 0.00 0.00 0.00 | 0.68 | 3.01 |
| Br55 | 2.43 | −2.17 −1.09 0.12 | 0.34 | 0.00 |
| Br75 | 2.44 | 2.40 0.37 0.25 | 0.37 | −0.07 |
| Br41 | 2.45 | −0.73 2.22 −0.74 | 0.50 | −0.03 |
| Br36 | 2.50 | 0.20 −0.71 −2.39 | 0.48 | −0.03 |
| Br54 | 2.76 | 0.07 −0.31 2.74 | 0.59 | −0.07 |
| Cr7 | 3.62 | −2.19 −1.64 −2.38 | 0.15 | −2.89 |
| Cr13 | 3.72 | 2.33 0.96 2.74 | 0.21 | 2.92 |
| Br53 | 3.94 | 1.14 −3.54 1.30 | 0.15 | 0.00 |
| Cu18 | 3.97 | −1.10 1.77 −3.38 | 0.15 | 0.35 |
| Br74 | 4.02 | 1.04 3.08 2.35 | 0.15 | −0.05 |
| Br34 | 4.32 | −3.17 0.63 −2.87 | 0.07 | 0.09 |
| Br56 | 4.45 | −1.11 −3.86 −1.92 | 0.11 | 0.09 |
| Br94 | 4.55 | 3.23 −2.53 −1.97 | 0.04 | 0.03 |

VASP's levels round the last filled one were these, in eV.

```
 spin component 1
 k-point     1 :       0.2300    0.1870    0.2080
  band No.  band energies     occupation
    481       1.2390      1.00000
    482       1.2743      1.00000
    483       1.5073      1.00000
    484       1.6151      1.00000
    485       1.6356      1.00000
    486       1.6480      1.00000
    487       1.8747      0.00000
    488       2.4518      0.00000
    489       2.4670      0.00000
    490       2.4903      0.00000
    491       2.5421      0.00000
    492       2.6218      0.00000
 spin component 2
 k-point     1 :       0.2300    0.1870    0.2080
  band No.  band energies     occupation
    478       1.2087      1.00000
    479       1.2524      1.00000
    480       1.5661      1.00000
    481       1.5844      1.00000
    482       1.6166      1.00000
    483       1.6625      1.00000
    484       2.3078      0.00000
    485       2.4817      0.00000
    486       2.5004      0.00000
    487       2.5240      0.00000
    488       2.9881      0.00000
    489       3.0678      0.00000
```

The mean potential at the atoms differs from the perfect cell's so that −0.036 eV is added to each, and the perfect cell's highest filled level, 1.559 eV, is taken away. The shares are from VASP's projections on the atoms.

| Spin | Band | Level (eV) | Filling | Atoms spanned | Largest shares |
|---|---|---|---|---|---|
| up | 486 | 0.05 | 1.00 | 10.3 | Cu22 21%, I106 14%, I107 13% |
| up | 487 | 0.28 | 0.00 | 2.5 | Cr5 61%, Br41 13%, Br36 7% |
| down | 483 | 0.07 | 1.00 | 7 | Cu20 26%, I102 18%, I111 16% |
| down | 484 | 0.71 | 0.00 | 3.7 | Cu18 46%, I99 19%, I98 12% |

VASP's potentials at the atoms were these, in eV.

```
       1-159.9213       2-160.1222       3-159.9502       4-160.2681       5-160.4761
       6-159.8890       7-160.3715       8-160.1552       9-160.2332      10-159.9141
      11-160.1615      12-159.8651      13-160.4954      14-159.9710      15-160.1747
      16-159.8673      17-160.1811      18 -74.4038      19 -74.4584      20 -74.3351
      21 -74.3787      22 -74.3382      23 -74.4004      24 -74.3508      25 -74.3557
      26 -42.2926      27 -42.2514      28 -42.4367      29 -42.3117      30 -42.2569
      31 -42.2556      32 -42.3270      33 -68.0594      34 -68.0297      35 -68.1901
      36 -68.8383      37 -68.0966      38 -68.1506      39 -67.9476      40 -67.8320
      41 -68.2559      42 -68.1348      43 -68.1529      44 -68.3737      45 -67.9657
      46 -68.2171      47 -68.1067      48 -68.0904      49 -68.0390      50 -67.8085
      51 -67.9892      52 -68.1423      53 -68.2978      54 -69.0804      55 -68.5661
      56 -67.9852      57 -67.9257      58 -68.1232      59 -68.0763      60 -68.1323
      61 -67.9811      62 -68.3287      63 -68.1641      64 -68.1452      65 -68.0667
      66 -67.8234      67 -68.0275      68 -68.1967      69 -68.0722      70 -68.1279
      71 -67.9797      72 -67.8383      73 -67.9437      74 -68.2793      75 -68.5875
      76 -68.2101      77 -67.9288      78 -68.1556      79 -68.0918      80 -68.1129
      81 -68.2796      82 -67.8193      83 -67.9621      84 -68.1763      85 -68.0286
      86 -68.1582      87 -68.0396      88 -67.8378      89 -67.9320      90 -68.0931
      91 -68.1026      92 -68.2129      93 -67.9677      94 -68.2203      95 -68.3267
      96 -68.2987      97 -98.3474      98 -98.3838      99 -98.4965     100 -98.3952
     101 -98.3025     102 -98.2762     103 -98.5126     104 -98.4101     105 -98.3552
     106 -98.2781     107 -98.3321     108 -98.4048     109 -98.3402     110 -98.4744
     111 -98.3154     112 -98.3703
```

The point-charge model gives +0.210 eV for the images. Beyond 6.68 Å the 67 far atoms' potentials differ from the model's by −0.016 V, with a scatter of 0.044 V. So E_corr = 0.210 − (+1)(−0.016) = +0.226 eV.

E_defect − E_perfect = −1691.1632 − (−1684.8980) = −6.265 eV.

With the second sampling of k the same atoms gave this.

```
   1 F= -.16909802E+04 E0= -.16909766E+04  d E =-.718423E-02  mag=     3.0000
```

There the difference is −1690.9766 − (−1684.9531) = −6.024 eV. The error bar is √(0.242² + 0.044² + 0.003²), which is rounded to 0.25 eV.

Against the pure elements, with E_F = 0, E_f = −6.265 + (0.226) + (−8.558) − (−11.958) + (+1)(1.574) = −1.07 ± 0.25 eV. It becomes −1.07 + (−2.25) − (−4.66) = 1.34 eV when Br-rich and −1.07 + (−1.96) − (−4.23) = 1.20 eV when Br-poor.

##### Charge 0

VASP printed this energy after each step of the relaxation, in eV, and then these last iterations.

```
   1 F= -.16886324E+04 E0= -.16886324E+04  d E =-.899820E-30  mag=     4.0006
   1 F= -.16891024E+04 E0= -.16891024E+04  d E =-.168910E+04  mag=     4.0021
   2 F= -.16892286E+04 E0= -.16892286E+04  d E =-.168923E+04  mag=     3.9998
   3 F= -.16893014E+04 E0= -.16893014E+04  d E =-.168930E+04  mag=     3.9999
   4 F= -.16893328E+04 E0= -.16893328E+04  d E =-.168933E+04  mag=     3.9995
   5 F= -.16893661E+04 E0= -.16893661E+04  d E =-.168937E+04  mag=     3.9991
   6 F= -.16893903E+04 E0= -.16893903E+04  d E =-.168939E+04  mag=     3.9998
   7 F= -.16894235E+04 E0= -.16894235E+04  d E =-.168942E+04  mag=     4.0004
   8 F= -.16894394E+04 E0= -.16894394E+04  d E =-.168944E+04  mag=     4.0002
   9 F= -.16894402E+04 E0= -.16894402E+04  d E =-.168944E+04  mag=     4.0003
  10 F= -.16894521E+04 E0= -.16894521E+04  d E =-.168945E+04  mag=     4.0000
  11 F= -.16894527E+04 E0= -.16894527E+04  d E =-.168945E+04  mag=     4.0002
  12 F= -.16894543E+04 E0= -.16894543E+04  d E =-.168945E+04  mag=     4.0000
  13 F= -.16894558E+04 E0= -.16894558E+04  d E =-.168946E+04  mag=     4.0001
  14 F= -.16894535E+04 E0= -.16894535E+04  d E =-.168945E+04  mag=     3.9999
  15 F= -.16894566E+04 E0= -.16894566E+04  d E =-.168946E+04  mag=     4.0000
  16 F= -.16894557E+04 E0= -.16894557E+04  d E =-.168946E+04  mag=     4.0000
  17 F= -.16894565E+04 E0= -.16894565E+04  d E =-.168946E+04  mag=     3.9999
   1 F= -.16894561E+04 E0= -.16894561E+04  d E =-.219185E-22  mag=     4.0000

       N       E                     dE             d eps       ncg     rms          rms(c)
...
DAV:   4    -0.168945034288E+04    0.60099E-01   -0.22750E-01  3288   0.217E+00    0.654E-01
DAV:   5    -0.168945700309E+04   -0.66602E-02   -0.90395E-02  3440   0.915E-01    0.457E-01
DAV:   6    -0.168945719111E+04   -0.18802E-03   -0.11751E-02  3376   0.289E-01    0.333E-01
DAV:   7    -0.168945644210E+04    0.74901E-03   -0.46901E-03  2800   0.303E-01    0.173E-01
DAV:   8    -0.168945627076E+04    0.17134E-03   -0.24541E-03  2632   0.192E-01    0.103E-01
DAV:   9    -0.168945610253E+04    0.16823E-03   -0.30038E-04  1144   0.115E-01
   1 F= -.16894561E+04 E0= -.16894561E+04  d E =-.219185E-22  mag=     4.0000

  free  energy   TOTEN  =     -1689.45610253 eV
  energy  without entropy=    -1689.45610253  energy(sigma->0) =    -1689.45610253
```

It has 1 electron more than the nominal charges would give. It started from PET-MAD's structure, with the bonds round one or two ions bent to hold the extra charge, slightly shaken. In 19 steps F fell by 0.82 eV, E0 ended at −1689.4561 eV, and the largest force ended at 0.021 eV/Å. The cell's moment is 4.00 μB, against 0.00 without the defect. The relaxation and the second sampling of k took 88 min of wall time on 16 CPU cores.

Its atoms are Cr 1 to 17, Cu 18 to 25, Zn 26 to 32, Br 33 to 96 and I 97 to 112. These are the relaxed atoms nearest to the defect, and any others that moved far, with the moments that VASP found in their spheres.

| Atom | From the defect (Å) | Offset x, y, z (Å) | Moved (Å) | Moment (μB) |
|---|---|---|---|---|
| Cr5 (the defect's) | 0.00 | 0.00 0.00 0.00 | 0.72 | 3.51 |
| Br55 | 2.47 | −2.22 −1.09 0.04 | 0.37 | 0.01 |
| Br75 | 2.47 | 2.44 0.32 0.24 | 0.38 | −0.06 |
| Br41 | 2.68 | −0.74 2.37 −1.01 | 0.20 | 0.07 |
| Br36 | 2.71 | 0.17 −0.75 −2.60 | 0.35 | 0.02 |
| Br54 | 2.85 | 0.12 −0.45 2.81 | 0.44 | −0.07 |
| Cr7 | 3.65 | −2.17 −1.64 −2.43 | 0.12 | −2.88 |
| Cr13 | 3.67 | 2.34 0.87 2.69 | 0.18 | 2.92 |
| Br74 | 3.88 | 1.02 2.98 2.27 | 0.10 | −0.05 |
| Cu18 | 3.91 | −1.00 1.66 −3.40 | 0.24 | 0.38 |
| Br53 | 3.97 | 1.16 −3.58 1.27 | 0.12 | 0.00 |
| Br34 | 4.38 | −3.18 0.59 −2.95 | 0.06 | 0.10 |
| Br56 | 4.48 | −1.10 −3.88 −1.96 | 0.10 | 0.10 |
| Br76 | 4.55 | −3.29 2.07 2.37 | 0.03 | −0.06 |

VASP's levels round the last filled one were these, in eV.

```
 spin component 1
 k-point     1 :       0.2300    0.1870    0.2080
  band No.  band energies     occupation
    482       1.2983      1.00000
    483       1.5412      1.00000
    484       1.6004      1.00000
    485       1.6172      1.00000
    486       1.6812      1.00000
    487       1.7126      1.00000
    488       2.4235      0.00000
    489       2.4500      0.00000
    490       2.4989      0.00000
    491       2.5317      0.00000
    492       2.8417      0.00000
    493       2.9806      0.00000
 spin component 2
 k-point     1 :       0.2300    0.1870    0.2080
  band No.  band energies     occupation
    478       1.2431      1.00000
    479       1.3053      1.00000
    480       1.5573      1.00000
    481       1.5748      1.00000
    482       1.6194      1.00000
    483       1.6473      1.00000
    484       2.4142      0.00000
    485       2.4882      0.00000
    486       2.4939      0.00000
    487       2.5682      0.00000
    488       3.0379      0.00000
    489       3.0503      0.00000
```

The mean potential at the atoms differs from the perfect cell's so that −0.047 eV is added to each, and the perfect cell's highest filled level, 1.559 eV, is taken away. The shares are from VASP's projections on the atoms.

| Spin | Band | Level (eV) | Filling | Atoms spanned | Largest shares |
|---|---|---|---|---|---|
| up | 487 | 0.11 | 1.00 | 7.6 | Cu18 24%, I98 17%, I99 14% |
| up | 488 | 0.82 | 0.00 | 5.1 | Cu24 39%, I103 13%, I110 11% |
| down | 483 | 0.04 | 1.00 | 7.9 | Cu19 24%, I97 17%, I108 16% |
| down | 484 | 0.81 | 0.00 | 3.7 | Cu25 47%, I112 14%, I109 13% |

E_defect − E_perfect = −1689.4561 − (−1684.8980) = −4.558 eV.

With the second sampling of k the same atoms gave this.

```
   1 F= -.16894603E+04 E0= -.16894603E+04  d E =-.875996E-42  mag=     4.0000
```

There the difference is −1689.4603 − (−1684.9531) = −4.507 eV. The error bar is √(0.051² + 0.002²), which is rounded to 0.05 eV.

Against the pure elements, with E_F = 0, E_f = −4.558 + (−8.558) − (−11.958) = −1.16 ± 0.05 eV. It becomes −1.16 + (−2.25) − (−4.66) = 1.25 eV when Br-rich and −1.16 + (−1.96) − (−4.23) = 1.11 eV when Br-poor.

##### Charge −1

VASP printed this energy after each step of the relaxation, in eV, and then these last iterations.

```
   1 F= -.16865384E+04 E0= -.16865314E+04  d E =-.140163E-01  mag=     3.5771
   1 F= -.16867528E+04 E0= -.16867456E+04  d E =-.144482E-01  mag=     3.9700
   1 F= -.16868296E+04 E0= -.16868225E+04  d E =-.140471E-01  mag=     3.9858
   1 F= -.16868292E+04 E0= -.16868221E+04  d E =-.142923E-01  mag=     3.9784
   1 F= -.16868634E+04 E0= -.16868562E+04  d E =-.168686E+04  mag=     3.9771
   2 F= -.16868997E+04 E0= -.16868926E+04  d E =-.168690E+04  mag=     3.9815
   3 F= -.16869156E+04 E0= -.16869085E+04  d E =-.168692E+04  mag=     4.0064
   4 F= -.16869344E+04 E0= -.16869273E+04  d E =-.168693E+04  mag=     4.0336
   5 F= -.16869575E+04 E0= -.16869506E+04  d E =-.168696E+04  mag=     4.0749
   6 F= -.16869722E+04 E0= -.16869654E+04  d E =-.168697E+04  mag=     4.0808
   7 F= -.16869850E+04 E0= -.16869780E+04  d E =-.168698E+04  mag=     4.0746
   8 F= -.16869885E+04 E0= -.16869815E+04  d E =-.168699E+04  mag=     4.1163
   9 F= -.16869936E+04 E0= -.16869866E+04  d E =-.168699E+04  mag=     4.1208
  10 F= -.16869955E+04 E0= -.16869885E+04  d E =-.168700E+04  mag=     4.1196
  11 F= -.16869968E+04 E0= -.16869898E+04  d E =-.168700E+04  mag=     4.1376
   1 F= -.16869978E+04 E0= -.16869908E+04  d E =-.139892E-01  mag=     4.1504

       N       E                     dE             d eps       ncg     rms          rms(c)
...
DAV:  14    -0.168699834871E+04   -0.85118E-03   -0.59824E-03  1860   0.418E-01    0.742E-01
DAV:  15    -0.168699827460E+04    0.74115E-04   -0.17362E-02  2010   0.541E-01    0.954E-01
DAV:  16    -0.168699666609E+04    0.16085E-02   -0.11224E-02  2640   0.458E-01    0.416E-01
DAV:  17    -0.168699750175E+04   -0.83566E-03   -0.35896E-03  1755   0.284E-01    0.192E-01
DAV:  18    -0.168699779929E+04   -0.29755E-03   -0.75820E-04  1170   0.130E-01    0.136E-01
DAV:  19    -0.168699779780E+04    0.14904E-05   -0.49053E-04  1125   0.107E-01
   1 F= -.16869978E+04 E0= -.16869908E+04  d E =-.139892E-01  mag=     4.1504

  free  energy   TOTEN  =     -1686.99779780 eV
  energy  without entropy=    -1686.98380864  energy(sigma->0) =    -1686.99080322
```

It started from the perfect crystal's positions, with the bonds round one or two ions bent to hold the extra charge, slightly shaken. In 16 steps F fell by 0.46 eV, E0 ended at −1686.9908 eV, and the largest force ended at 0.025 eV/Å. The cell's moment is 4.15 μB, against 0.00 without the defect. The last 13 of those steps, a run of their own, and the second sampling of k took 35 min of wall time on 60 CPU cores.

Its atoms are Cr 1 to 17, Cu 18 to 25, Zn 26 to 32, Br 33 to 96 and I 97 to 112. These are the relaxed atoms nearest to the defect, and any others that moved far, with the moments that VASP found in their spheres.

| Atom | From the defect (Å) | Offset x, y, z (Å) | Moved (Å) | Moment (μB) |
|---|---|---|---|---|
| Cr5 (the defect's) | 0.00 | 0.00 0.00 0.00 | 0.72 | 3.51 |
| Br55 | 2.47 | −2.21 −1.09 0.04 | 0.37 | 0.01 |
| Br75 | 2.47 | 2.44 0.30 0.23 | 0.37 | −0.06 |
| Br41 | 2.67 | −0.74 2.36 −1.01 | 0.22 | 0.06 |
| Br36 | 2.72 | 0.17 −0.76 −2.60 | 0.35 | 0.02 |
| Br54 | 2.85 | 0.13 −0.45 2.81 | 0.44 | −0.06 |
| Cr7 | 3.66 | −2.17 −1.65 −2.44 | 0.12 | −2.89 |
| Cr13 | 3.66 | 2.34 0.86 2.68 | 0.19 | 2.92 |
| Br74 | 3.87 | 1.02 2.97 2.26 | 0.10 | −0.05 |
| Cu18 | 3.91 | −1.00 1.65 −3.40 | 0.24 | 0.37 |
| Br53 | 3.97 | 1.16 −3.58 1.26 | 0.13 | 0.00 |
| Br34 | 4.38 | −3.18 0.58 −2.96 | 0.06 | 0.10 |
| Br56 | 4.49 | −1.10 −3.89 −1.96 | 0.10 | 0.09 |
| Br76 | 4.54 | −3.29 2.07 2.35 | 0.03 | −0.06 |

VASP's levels round the last filled one were these, in eV.

```
 spin component 1
 k-point     1 :       0.2300    0.1870    0.2080
  band No.  band energies     occupation
    483       1.6211      1.00000
    484       1.6966      1.00000
    485       1.7132      1.00000
    486       1.7328      1.00000
    487       1.7482      1.00000
    488       2.4989      0.49399
    489       2.5190      0.07550
    490       2.5356      0.00448
    491       2.5482      0.00023
    492       2.8595      0.00000
    493       2.9637      0.00000
    494       3.0220      0.00000
 spin component 2
 k-point     1 :       0.2300    0.1870    0.2080
  band No.  band energies     occupation
    478       1.3193      1.00000
    479       1.3391      1.00000
    480       1.6783      1.00000
    481       1.7163      1.00000
    482       1.7388      1.00000
    483       1.7591      1.00000
    484       2.5019      0.40876
    485       2.5302      0.01274
    486       2.5358      0.00428
    487       2.5565      0.00002
    488       3.0229      0.00000
    489       3.0405      0.00000
```

The mean potential at the atoms differs from the perfect cell's so that −0.073 eV is added to each, and the perfect cell's highest filled level, 1.559 eV, is taken away. The shares are from VASP's projections on the atoms.

| Spin | Band | Level (eV) | Filling | Atoms spanned | Largest shares |
|---|---|---|---|---|---|
| up | 486 | 0.10 | 1.00 | 18.9 | Cu22 14%, Cu25 8%, I107 8% |
| up | 487 | 0.12 | 1.00 | 10.4 | Cu25 23%, I109 13%, I112 11% |
| up | 488 | 0.87 | 0.49 | 11.1 | Cu24 18%, Cu23 15%, Cu20 13% |
| up | 489 | 0.89 | 0.08 | 8.3 | Cu24 25%, Cu23 19%, I103 7% |
| down | 482 | 0.11 | 1.00 | 11.8 | Cu23 21%, I105 12%, I100 10% |
| down | 483 | 0.13 | 1.00 | 8.3 | Cu24 26%, I110 14%, I103 13% |
| down | 484 | 0.87 | 0.41 | 8.9 | Cu25 23%, Cu22 19%, I112 6% |

The orbital that holds the electron, or part of it, spans 8.9 atoms and lies near the conduction band's edge, so the electron has gone to the band. From this start the defect doesn't localise that carrier, so this isn't counted as a charge state of its own. The carrier is taken as free, which leaves out any weaker binding.

##### Its transition levels

Of these states, that at 0 is lowest for every Fermi level in the gap.

#### The Cr-on-Cu antisite, on site Cu1

##### Charge +1

VASP printed this energy after each step of the relaxation, in eV, and then these last iterations.

```
   1 F= -.16911469E+04 E0= -.16911459E+04  d E =-.187260E-02  mag=     2.0000
   1 F= -.16914025E+04 E0= -.16914025E+04  d E =-.169140E+04  mag=     2.0000
   2 F= -.16915165E+04 E0= -.16915165E+04  d E =-.169152E+04  mag=     2.0000
   3 F= -.16916059E+04 E0= -.16916059E+04  d E =-.169161E+04  mag=     2.0000
   4 F= -.16916167E+04 E0= -.16916167E+04  d E =-.169162E+04  mag=     2.0000
   5 F= -.16916277E+04 E0= -.16916277E+04  d E =-.169163E+04  mag=     2.0000
   6 F= -.16916302E+04 E0= -.16916302E+04  d E =-.169163E+04  mag=     2.0000
   7 F= -.16916336E+04 E0= -.16916336E+04  d E =-.169163E+04  mag=     2.0000
   8 F= -.16916350E+04 E0= -.16916350E+04  d E =-.169164E+04  mag=     2.0000
   9 F= -.16916360E+04 E0= -.16916360E+04  d E =-.169164E+04  mag=     2.0000
   1 F= -.16916347E+04 E0= -.16916347E+04  d E =-.687674E-37  mag=     2.0000

       N       E                     dE             d eps       ncg     rms          rms(c)
...
DAV:   4    -0.169160028429E+04    0.20681E+00   -0.92911E-01  3344   0.439E+00    0.136E+00
DAV:   5    -0.169163032448E+04   -0.30040E-01   -0.32724E-01  3448   0.169E+00    0.105E+00
DAV:   6    -0.169163470578E+04   -0.43813E-02   -0.46355E-02  3560   0.497E-01    0.740E-01
DAV:   7    -0.169163487030E+04   -0.16452E-03   -0.18976E-02  3440   0.542E-01    0.388E-01
DAV:   8    -0.169163478272E+04    0.87586E-04   -0.52340E-03  3328   0.406E-01    0.204E-01
DAV:   9    -0.169163473044E+04    0.52277E-04   -0.12647E-03  1712   0.123E-01
   1 F= -.16916347E+04 E0= -.16916347E+04  d E =-.687674E-37  mag=     2.0000

  free  energy   TOTEN  =     -1691.63473044 eV
  energy  without entropy=    -1691.63473044  energy(sigma->0) =    -1691.63473044
```

At this charge every ion could keep its nominal one. It started from the perfect crystal's positions, slightly shaken. In 11 steps F fell by 0.49 eV, E0 ended at −1691.6347 eV, and the largest force ended at 0.034 eV/Å. The cell's moment is 2.00 μB, against 0.00 without the defect. The relaxation and the second sampling of k took 49 min of wall time on 16 CPU cores.

Its atoms are Cr 1 to 17, Cu 18 to 24, Zn 25 to 32, Br 33 to 96 and I 97 to 112. These are the relaxed atoms nearest to the defect, and any others that moved far, with the moments that VASP found in their spheres.

| Atom | From the defect (Å) | Offset x, y, z (Å) | Moved (Å) | Moment (μB) |
|---|---|---|---|---|
| Cr5 (the defect's) | 0.00 | 0.00 0.00 0.00 | 0.13 | 2.95 |
| Br34 | 2.52 | −2.11 −1.25 0.55 | 0.16 | 0.01 |
| Br41 | 2.55 | 0.42 0.64 2.44 | 0.08 | −0.03 |
| Br36 | 2.60 | 1.25 −2.24 0.46 | 0.39 | −0.01 |
| Br45 | 2.61 | −1.47 2.14 −0.26 | 0.23 | −0.06 |
| I98 | 2.69 | 2.32 1.21 −0.62 | 0.09 | −0.01 |
| I99 | 2.70 | −0.23 −0.56 −2.64 | 0.02 | −0.01 |
| Zn25 | 3.61 | 1.18 −1.59 3.01 | 0.15 | 0.00 |
| Cr7 | 3.74 | −0.97 −3.48 0.99 | 0.08 | −2.90 |
| Cr3 | 3.97 | 2.18 0.59 −3.27 | 0.04 | −2.94 |
| Cu18 | 4.00 | −1.24 3.08 2.22 | 0.14 | −0.35 |
| Br35 | 4.47 | −1.19 −4.05 −1.48 | 0.09 | 0.04 |
| Br40 | 4.57 | 0.83 4.20 1.61 | 0.09 | −0.09 |
| Br55 | 4.59 | −0.72 −2.91 3.48 | 0.05 | 0.04 |

VASP's levels round the last filled one were these, in eV.

```
 spin component 1
 k-point     1 :       0.2300    0.1870    0.2080
  band No.  band energies     occupation
    481       1.1914      1.00000
    482       1.2337      1.00000
    483       1.2684      1.00000
    484       1.5734      1.00000
    485       1.5825      1.00000
    486       1.6828      1.00000
    487       2.3148      0.00000
    488       2.4328      0.00000
    489       2.5077      0.00000
    490       2.5606      0.00000
    491       2.5745      0.00000
    492       2.9255      0.00000
 spin component 2
 k-point     1 :       0.2300    0.1870    0.2080
  band No.  band energies     occupation
    479       1.1863      1.00000
    480       1.2172      1.00000
    481       1.4879      1.00000
    482       1.6097      1.00000
    483       1.6222      1.00000
    484       1.6895      1.00000
    485       2.4534      0.00000
    486       2.4614      0.00000
    487       2.5615      0.00000
    488       2.8838      0.00000
    489       3.0161      0.00000
    490       3.0329      0.00000
```

The mean potential at the atoms differs from the perfect cell's so that −0.021 eV is added to each, and the perfect cell's highest filled level, 1.559 eV, is taken away. The shares are from VASP's projections on the atoms.

| Spin | Band | Level (eV) | Filling | Atoms spanned | Largest shares |
|---|---|---|---|---|---|
| up | 486 | 0.10 | 1.00 | 6.3 | Cu24 28%, I109 18%, I112 18% |
| up | 487 | 0.74 | 0.00 | 4.2 | Cu18 43%, I108 15%, I97 12% |
| down | 484 | 0.11 | 1.00 | 6.3 | Cu19 28%, I102 19%, I111 18% |
| down | 485 | 0.87 | 0.00 | 5.3 | Cu20 38%, I104 12%, I101 12% |

VASP's potentials at the atoms were these, in eV.

```
       1-159.9078       2-160.1307       3-160.1067       4-160.2585       5-160.4061
       6-159.8919       7-160.4545       8-159.8812       9-160.2648      10-160.0033
      11-160.2709      12-159.9338      13-160.3021      14-159.8579      15-160.1721
      16-159.8538      17-160.2778      18 -74.4281      19 -74.3058      20 -74.3618
      21 -74.3982      22 -74.4212      23 -74.3541      24 -74.3228      25 -42.7459
      26 -42.7503      27 -42.2775      28 -42.4044      29 -42.3107      30 -42.2859
      31 -42.3183      32 -42.2906      33 -68.0980      34 -68.3116      35 -68.1904
      36 -69.1063      37 -68.2118      38 -68.2511      39 -67.9725      40 -67.9657
      41 -68.5117      42 -68.1708      43 -68.1513      44 -68.1880      45 -68.5258
      46 -68.4950      47 -68.1497      48 -68.1628      49 -68.0441      50 -67.7871
      51 -68.2615      52 -68.1562      53 -68.0514      54 -68.2078      55 -68.3401
      56 -67.9672      57 -67.9302      58 -68.1094      59 -68.1507      60 -68.1692
      61 -68.0020      62 -68.3745      63 -68.1415      64 -68.1072      65 -68.2047
      66 -67.8659      67 -68.0048      68 -68.2059      69 -68.0833      70 -68.1888
      71 -68.0701      72 -67.8115      73 -67.9760      74 -68.1703      75 -68.3766
      76 -68.2107      77 -67.9904      78 -68.1648      79 -68.3517      80 -68.2103
      81 -68.0255      82 -67.8701      83 -67.9765      84 -68.2293      85 -68.0353
      86 -68.1523      87 -67.9995      88 -67.8205      89 -67.9546      90 -68.1162
      91 -68.1297      92 -68.1526      93 -67.9322      94 -68.1746      95 -68.2034
      96 -68.1303      97 -98.4101      98 -98.5343      99 -98.5644     100 -98.3201
     101 -98.3056     102 -98.2634     103 -98.3505     104 -98.3723     105 -98.3104
     106 -98.3591     107 -98.4282     108 -98.4886     109 -98.2691     110 -98.2884
     111 -98.3067     112 -98.3130
```

The point-charge model gives +0.210 eV for the images. Beyond 6.68 Å the 67 far atoms' potentials differ from the model's by −0.010 V, with a scatter of 0.041 V. So E_corr = 0.210 − (+1)(−0.010) = +0.220 eV.

E_defect − E_perfect = −1691.6347 − (−1684.8980) = −6.737 eV.

With the second sampling of k the same atoms gave this.

```
   1 F= -.16917021E+04 E0= -.16917021E+04  d E =-.814668E-54  mag=     1.9999
```

There the difference is −1691.7021 − (−1684.9531) = −6.749 eV. The error bar is √(0.012² + 0.041² + 0.003²), which is rounded to 0.04 eV.

Against the pure elements, with E_F = 0, E_f = −6.737 + (0.220) − (−11.958) + (−10.538) + (+1)(1.574) = −3.52 ± 0.04 eV. It becomes −3.52 − (−4.66) + (−0.43) = 0.70 eV when Br-rich and −3.52 − (−4.23) + (−0.43) = 0.27 eV when Br-poor.

##### Charge 0

VASP printed this energy after each step of the relaxation, in eV, and then these last iterations.

```
   1 F= -.16871730E+04 E0= -.16871730E+04  d E =-.158414E-11  mag=     2.9998
   1 F= -.16885839E+04 E0= -.16885839E+04  d E =-.168858E+04  mag=     4.9976
   2 F= -.16891134E+04 E0= -.16891134E+04  d E =-.168911E+04  mag=     4.9994
   3 F= -.16892892E+04 E0= -.16892892E+04  d E =-.168929E+04  mag=     5.0002
   4 F= -.16893884E+04 E0= -.16893884E+04  d E =-.168939E+04  mag=     5.0006
   5 F= -.16894453E+04 E0= -.16894453E+04  d E =-.168945E+04  mag=     4.9999
   6 F= -.16894567E+04 E0= -.16894567E+04  d E =-.168946E+04  mag=     5.0002
   7 F= -.16894647E+04 E0= -.16894647E+04  d E =-.168946E+04  mag=     5.0002
   8 F= -.16894721E+04 E0= -.16894721E+04  d E =-.168947E+04  mag=     5.0000
   9 F= -.16894759E+04 E0= -.16894759E+04  d E =-.168948E+04  mag=     4.9999
  10 F= -.16894773E+04 E0= -.16894773E+04  d E =-.168948E+04  mag=     5.0003
  11 F= -.16894798E+04 E0= -.16894798E+04  d E =-.168948E+04  mag=     5.0002
  12 F= -.16894799E+04 E0= -.16894799E+04  d E =-.168948E+04  mag=     4.9997
   1 F= -.16894798E+04 E0= -.16894798E+04  d E =-.384397E-21  mag=     5.0000

       N       E                     dE             d eps       ncg     rms          rms(c)
...
DAV:   4    -0.168946329868E+04    0.10109E+00   -0.46540E-01  2856   0.235E+00    0.779E-01
DAV:   5    -0.168947951277E+04   -0.16214E-01   -0.15503E-01  3280   0.893E-01    0.691E-01
DAV:   6    -0.168948058568E+04   -0.10729E-02   -0.16419E-02  3448   0.332E-01    0.477E-01
DAV:   7    -0.168948026825E+04    0.31743E-03   -0.73929E-03  3208   0.300E-01    0.289E-01
DAV:   8    -0.168947992700E+04    0.34125E-03   -0.12604E-03  1664   0.209E-01    0.150E-01
DAV:   9    -0.168947982830E+04    0.98698E-04   -0.19217E-03  1896   0.103E-01
   1 F= -.16894798E+04 E0= -.16894798E+04  d E =-.384397E-21  mag=     5.0000

  free  energy   TOTEN  =     -1689.47982830 eV
  energy  without entropy=    -1689.47982830  energy(sigma->0) =    -1689.47982830
```

It has 1 electron more than the nominal charges would give. It started from PET-MAD's structure, with the bonds round one or two ions bent to hold the extra charge, slightly shaken. In 14 steps F fell by 2.31 eV, E0 ended at −1689.4798 eV, and the largest force ended at 0.038 eV/Å. The cell's moment is 5.00 μB, against 0.00 without the defect. The relaxation and the second sampling of k took 156 min of wall time on 16 CPU cores.

Its atoms are Cr 1 to 17, Cu 18 to 24, Zn 25 to 32, Br 33 to 96 and I 97 to 112. These are the relaxed atoms nearest to the defect, and any others that moved far, with the moments that VASP found in their spheres.

| Atom | From the defect (Å) | Offset x, y, z (Å) | Moved (Å) | Moment (μB) |
|---|---|---|---|---|
| Cr5 (the defect's) | 0.00 | 0.00 0.00 0.00 | 0.05 | 3.53 |
| Br34 | 2.56 | −2.13 −1.28 0.60 | 0.12 | 0.01 |
| Br41 | 2.60 | 0.39 0.65 2.49 | 0.10 | −0.01 |
| I98 | 2.71 | 2.34 1.23 −0.62 | 0.12 | 0.02 |
| I99 | 2.74 | −0.28 −0.55 −2.67 | 0.08 | 0.04 |
| Br45 | 2.90 | −1.70 2.33 −0.26 | 0.02 | −0.05 |
| Br36 | 2.91 | 1.31 −2.53 0.62 | 0.03 | 0.05 |
| Zn25 | 3.53 | 1.12 −1.60 2.94 | 0.07 | 0.00 |
| Cr7 | 3.79 | −1.00 −3.50 1.06 | 0.04 | −2.90 |
| Cr3 | 3.92 | 2.11 0.61 −3.25 | 0.02 | −2.94 |
| Cu18 | 4.00 | −1.35 3.08 2.16 | 0.05 | −0.37 |
| Br35 | 4.48 | −1.21 −4.07 −1.42 | 0.03 | 0.04 |
| Br40 | 4.59 | 0.72 4.25 1.57 | 0.02 | −0.10 |
| Br55 | 4.66 | −0.77 −2.92 3.55 | 0.05 | 0.04 |

On the way, 1 of the magnetic ions' moments turned over, so this energy also has that change of spin order in it.

VASP's levels round the last filled one were these, in eV.

```
 spin component 1
 k-point     1 :       0.2300    0.1870    0.2080
  band No.  band energies     occupation
    483       1.3453      1.00000
    484       1.5349      1.00000
    485       1.5600      1.00000
    486       1.5753      1.00000
    487       1.6833      1.00000
    488       1.9835      1.00000
    489       2.4159      0.00000
    490       2.4405      0.00000
    491       2.4537      0.00000
    492       3.0288      0.00000
    493       3.0416      0.00000
    494       3.0699      0.00000
 spin component 2
 k-point     1 :       0.2300    0.1870    0.2080
  band No.  band energies     occupation
    478       1.1540      1.00000
    479       1.1815      1.00000
    480       1.2137      1.00000
    481       1.5527      1.00000
    482       1.5659      1.00000
    483       1.5808      1.00000
    484       2.4194      0.00000
    485       2.4291      0.00000
    486       2.4529      0.00000
    487       2.4978      0.00000
    488       3.0442      0.00000
    489       3.0509      0.00000
```

The mean potential at the atoms differs from the perfect cell's so that −0.030 eV is added to each, and the perfect cell's highest filled level, 1.559 eV, is taken away. The shares are from VASP's projections on the atoms.

| Spin | Band | Level (eV) | Filling | Atoms spanned | Largest shares |
|---|---|---|---|---|---|
| up | 488 | 0.40 | 1.00 | 2.1 | Cr5 69%, Br36 9%, Br45 5% |
| up | 489 | 0.83 | 0.00 | 7.4 | Cu18 27%, Cu23 20%, I108 9% |
| down | 483 | −0.01 | 1.00 | 14.5 | Cu19 16%, I102 11%, I111 11% |
| down | 484 | 0.83 | 0.00 | 11.4 | Cu20 16%, Cu24 16%, Cu21 14% |

E_defect − E_perfect = −1689.4798 − (−1684.8980) = −4.582 eV.

With the second sampling of k the same atoms gave this.

```
   1 F= -.16892847E+04 E0= -.16892847E+04  d E =-.426123E-13  mag=     5.0001
```

There the difference is −1689.2847 − (−1684.9531) = −4.332 eV. The error bar is √(0.250² + 0.001²), which is rounded to 0.25 eV.

Against the pure elements, with E_F = 0, E_f = −4.582 − (−11.958) + (−10.538) = −3.16 ± 0.25 eV. It becomes −3.16 − (−4.66) + (−0.43) = 1.06 eV when Br-rich and −3.16 − (−4.23) + (−0.43) = 0.63 eV when Br-poor.

##### Charge −1

VASP printed this energy after each step of the relaxation, in eV, and then these last iterations.

```
   1 F= -.16867914E+04 E0= -.16867840E+04  d E =-.149649E-01  mag=     3.4778
   1 F= -.16869542E+04 E0= -.16869462E+04  d E =-.160079E-01  mag=     3.1598
   1 F= -.16870426E+04 E0= -.16870348E+04  d E =-.155872E-01  mag=     3.2117
   1 F= -.16869741E+04 E0= -.16869682E+04  d E =-.118250E-01  mag=     3.8941
   1 F= -.16870142E+04 E0= -.16870082E+04  d E =-.168701E+04  mag=     4.3862
   2 F= -.16870495E+04 E0= -.16870431E+04  d E =-.168705E+04  mag=     4.3801
   3 F= -.16870532E+04 E0= -.16870467E+04  d E =-.168705E+04  mag=     4.4225
   4 F= -.16870562E+04 E0= -.16870496E+04  d E =-.168706E+04  mag=     4.4216
   5 F= -.16870558E+04 E0= -.16870495E+04  d E =-.168706E+04  mag=     4.4019
   6 F= -.16870473E+04 E0= -.16870411E+04  d E =-.168705E+04  mag=     4.3840
   7 F= -.16870553E+04 E0= -.16870489E+04  d E =-.168706E+04  mag=     4.3982
   8 F= -.16870556E+04 E0= -.16870491E+04  d E =-.168706E+04  mag=     4.4120
   9 F= -.16870549E+04 E0= -.16870485E+04  d E =-.168705E+04  mag=     4.4073
  10 F= -.16870545E+04 E0= -.16870481E+04  d E =-.168705E+04  mag=     4.4086
  11 F= -.16870528E+04 E0= -.16870464E+04  d E =-.168705E+04  mag=     4.4053
  12 F= -.16870433E+04 E0= -.16870368E+04  d E =-.168704E+04  mag=     4.4028
   1 F= -.16870433E+04 E0= -.16870368E+04  d E =-.131242E-01  mag=     4.3968

       N       E                     dE             d eps       ncg     rms          rms(c)
...
DAV:   2    -0.168709598164E+04   -0.49177E-01   -0.75730E-01  2445   0.360E+00    0.475E+00
DAV:   3    -0.168701908578E+04    0.76896E-01   -0.19479E-01  2475   0.270E+00    0.229E+00
DAV:   4    -0.168703143345E+04   -0.12348E-01   -0.35509E-02  2505   0.779E-01    0.580E-01
DAV:   5    -0.168704184467E+04   -0.10411E-01   -0.61080E-03  2475   0.248E-01    0.186E-01
DAV:   6    -0.168704321032E+04   -0.13656E-02   -0.74236E-04  1395   0.116E-01    0.124E-01
DAV:   7    -0.168704333850E+04   -0.12819E-03   -0.34762E-04  1125   0.817E-02
   1 F= -.16870433E+04 E0= -.16870368E+04  d E =-.131242E-01  mag=     4.3968

  free  energy   TOTEN  =     -1687.04333850 eV
  energy  without entropy=    -1687.03021433  energy(sigma->0) =    -1687.03677642
```

It started from the perfect crystal's positions, with the bonds round one or two ions bent to hold the extra charge, slightly shaken. In 17 steps F fell by 0.25 eV, E0 ended at −1687.0368 eV, and the largest force ended at 0.116 eV/Å. The cell's moment is 4.42 μB, against 0.00 without the defect. The last 14 of those steps, a run of their own, and the second sampling of k took 26 min of wall time on 60 CPU cores.

Its atoms are Cr 1 to 17, Cu 18 to 24, Zn 25 to 32, Br 33 to 96 and I 97 to 112. These are the relaxed atoms nearest to the defect, and any others that moved far, with the moments that VASP found in their spheres.

| Atom | From the defect (Å) | Offset x, y, z (Å) | Moved (Å) | Moment (μB) |
|---|---|---|---|---|
| Cr5 (the defect's) | 0.00 | 0.00 0.00 0.00 | 0.07 | 3.52 |
| Br34 | 2.56 | −2.12 −1.30 0.61 | 0.11 | 0.01 |
| Br41 | 2.60 | 0.38 0.66 2.48 | 0.08 | −0.02 |
| I98 | 2.72 | 2.36 1.20 −0.62 | 0.13 | 0.02 |
| I99 | 2.74 | −0.25 −0.59 −2.67 | 0.10 | 0.02 |
| Br45 | 2.87 | −1.68 2.30 −0.32 | 0.06 | 0.05 |
| Br36 | 2.92 | 1.33 −2.53 0.61 | 0.04 | 0.04 |
| Zn25 | 3.50 | 1.14 −1.56 2.92 | 0.01 | 0.00 |
| Cr7 | 3.80 | −0.97 −3.52 1.07 | 0.03 | −2.90 |
| Cr3 | 3.93 | 2.14 0.57 −3.25 | 0.02 | −2.95 |
| Cu18 | 4.08 | −1.40 3.16 2.17 | 0.16 | 0.32 |
| Br35 | 4.48 | −1.19 −4.08 −1.42 | 0.02 | 0.04 |
| Br40 | 4.57 | 0.74 4.24 1.54 | 0.03 | 0.01 |
| Br55 | 4.65 | −0.73 −2.92 3.55 | 0.01 | 0.04 |

VASP's levels round the last filled one were these, in eV.

```
 spin component 1
 k-point     1 :       0.2300    0.1870    0.2080
  band No.  band energies     occupation
    483       1.3324      1.00000
    484       1.6143      1.00000
    485       1.6426      1.00000
    486       1.7197      1.00000
    487       1.9608      1.00000
    488       2.0797      1.00000
    489       2.4418      0.19941
    490       2.4616      0.01225
    491       2.4839      0.00007
    492       3.0029      0.00000
    493       3.0288      0.00000
    494       3.0573      0.00000
 spin component 2
 k-point     1 :       0.2300    0.1870    0.2080
  band No.  band energies     occupation
    479       1.3659      1.00000
    480       1.4091      1.00000
    481       1.6236      1.00000
    482       1.6402      1.00000
    483       1.6549      1.00000
    484       2.4249      0.63650
    485       2.4446      0.14871
    486       2.4686      0.00306
    487       2.7219      0.00000
    488       3.0117      0.00000
    489       3.0368      0.00000
    490       3.0649      0.00000
```

The mean potential at the atoms differs from the perfect cell's so that −0.055 eV is added to each, and the perfect cell's highest filled level, 1.559 eV, is taken away. The shares are from VASP's projections on the atoms.

| Spin | Band | Level (eV) | Filling | Atoms spanned | Largest shares |
|---|---|---|---|---|---|
| up | 486 | 0.11 | 1.00 | 8.7 | Cu21 22%, Cu18 18%, I106 10% |
| up | 487 | 0.35 | 1.00 | 2.4 | Cr5 63%, Br36 8%, Br45 5% |
| up | 488 | 0.47 | 1.00 | 9.5 | Cu18 18%, I108 14%, Cu21 12% |
| up | 489 | 0.83 | 0.20 | 7.3 | Cu19 26%, Cu23 22%, I111 8% |
| down | 484 | 0.81 | 0.64 | 6.6 | Cu18 29%, Cu21 22%, Cu24 7% |
| down | 485 | 0.83 | 0.15 | 4.8 | Cu20 41%, I104 12%, I101 11% |

The orbital that holds the electron, or part of it, spans 7.3 atoms and lies near the conduction band's edge, so the electron has gone to the band. From this start the defect doesn't localise that carrier, so this isn't counted as a charge state of its own. The carrier is taken as free, which leaves out any weaker binding.

##### Its transition levels

Its lowest states cross where E_F = (−3.16 − (−3.52))/1 = 0.36 eV, from +1 to 0.

#### The Cu vacancy, on site Cu1

##### Charge 0

VASP printed this energy after each step of the relaxation, in eV, and then these last iterations.

```
   1 F= -.16718194E+04 E0= -.16718149E+04  d E =-.908429E-02  mag=     0.4840
   1 F= -.16723419E+04 E0= -.16723348E+04  d E =-.167234E+04  mag=     2.5501
   2 F= -.16724704E+04 E0= -.16724633E+04  d E =-.167247E+04  mag=     2.4289
   3 F= -.16725127E+04 E0= -.16725056E+04  d E =-.167251E+04  mag=     2.3504
   4 F= -.16725293E+04 E0= -.16725220E+04  d E =-.167253E+04  mag=     2.3344
   5 F= -.16725341E+04 E0= -.16725268E+04  d E =-.167253E+04  mag=     2.3045
   6 F= -.16725384E+04 E0= -.16725311E+04  d E =-.167254E+04  mag=     2.2757
   7 F= -.16725413E+04 E0= -.16725341E+04  d E =-.167254E+04  mag=     2.2325
   8 F= -.16725411E+04 E0= -.16725340E+04  d E =-.167254E+04  mag=     2.1820
   9 F= -.16725441E+04 E0= -.16725370E+04  d E =-.167254E+04  mag=     2.1943
  10 F= -.16725446E+04 E0= -.16725375E+04  d E =-.167254E+04  mag=     2.1868
  11 F= -.16725482E+04 E0= -.16725412E+04  d E =-.167255E+04  mag=     2.1884
  12 F= -.16725499E+04 E0= -.16725428E+04  d E =-.167255E+04  mag=     2.1910
  13 F= -.16725499E+04 E0= -.16725429E+04  d E =-.167255E+04  mag=     2.1755
  14 F= -.16725524E+04 E0= -.16725454E+04  d E =-.167255E+04  mag=     2.2043
   1 F= -.16725535E+04 E0= -.16725465E+04  d E =-.140217E-01  mag=     2.2111

       N       E                     dE             d eps       ncg     rms          rms(c)
...
DAV:   8    -0.167255275493E+04    0.31358E-02   -0.26161E-02  3400   0.837E-01    0.536E-01
DAV:   9    -0.167255390315E+04   -0.11482E-02   -0.10809E-02  2952   0.452E-01    0.453E-01
DAV:  10    -0.167255389830E+04    0.48500E-05   -0.34182E-03  2512   0.246E-01    0.311E-01
DAV:  11    -0.167255360261E+04    0.29569E-03   -0.15771E-03  1400   0.188E-01    0.219E-01
DAV:  12    -0.167255361281E+04   -0.10200E-04   -0.28329E-03  2232   0.169E-01    0.252E-01
DAV:  13    -0.167255347049E+04    0.14232E-03   -0.49763E-04  1160   0.943E-02
   1 F= -.16725535E+04 E0= -.16725465E+04  d E =-.140217E-01  mag=     2.2111

  free  energy   TOTEN  =     -1672.55347049 eV
  energy  without entropy=    -1672.53944875  energy(sigma->0) =    -1672.54645962
```

It started from PET-MAD's structure, with the bonds round one or two ions bent to hold the extra charge, slightly shaken. In 16 steps F fell by 0.73 eV, E0 ended at −1672.5465 eV, and the largest force ended at 0.038 eV/Å. The cell's moment is 2.15 μB, against 0.00 without the defect. The relaxation and the second sampling of k took 164 min of wall time on 16 CPU cores.

Its atoms are Cr 1 to 16, Cu 17 to 23, Zn 24 to 31, Br 32 to 95 and I 96 to 111. These are the relaxed atoms nearest to the defect, and any others that moved far, with the moments that VASP found in their spheres.

| Atom | From the defect (Å) | Offset x, y, z (Å) | Moved (Å) | Moment (μB) |
|---|---|---|---|---|
| I97 | 2.25 | 1.84 1.02 −0.80 | 0.45 | 0.19 |
| Br33 | 2.53 | −2.12 −1.24 0.60 | 0.08 | 0.05 |
| Br35 | 2.84 | 1.26 −2.47 0.61 | 0.06 | 0.03 |
| Br40 | 2.86 | 0.61 0.91 2.64 | 0.38 | 0.02 |
| Br44 | 2.88 | −1.68 2.33 −0.29 | 0.08 | −0.05 |
| I98 | 2.93 | −0.37 −0.48 −2.86 | 0.30 | 0.17 |
| Zn24 | 3.28 | 1.02 −1.39 2.79 | 0.19 | 0.00 |
| Cr6 | 3.69 | −1.04 −3.37 1.06 | 0.08 | −2.89 |
| Cu17 | 3.75 | −1.19 2.87 2.10 | 0.29 | −0.30 |
| Cr3 | 4.04 | 2.05 0.63 −3.42 | 0.18 | −2.96 |
| Br34 | 4.44 | −1.24 −4.01 −1.43 | 0.03 | 0.03 |
| Br54 | 4.58 | −0.78 −2.80 3.55 | 0.05 | 0.04 |
| Br39 | 4.61 | 0.73 4.28 1.53 | 0.06 | −0.08 |
| Br64 | 4.68 | 3.38 −1.47 −2.89 | 0.11 | 0.01 |

VASP's levels round the last filled one were these, in eV.

```
 spin component 1
 k-point     1 :       0.2300    0.1870    0.2080
  band No.  band energies     occupation
    475       1.2704      1.00000
    476       1.3016      1.00000
    477       1.4256      1.00000
    478       1.4764      1.00000
    479       1.4959      1.00000
    480       1.5598      0.57722
    481       2.2038      0.00000
    482       2.2395      0.00000
    483       2.2456      0.00000
    484       2.9032      0.00000
    485       2.9473      0.00000
    486       2.9606      0.00000
 spin component 2
 k-point     1 :       0.2300    0.1870    0.2080
  band No.  band energies     occupation
    472       1.1175      1.00000
    473       1.3164      1.00000
    474       1.3340      1.00000
    475       1.3796      1.00000
    476       1.5053      0.99997
    477       1.5461      0.87693
    478       1.5609      0.54588
    479       1.9657      0.00000
    480       2.2140      0.00000
    481       2.2284      0.00000
    482       2.2798      0.00000
    483       2.3454      0.00000
```

The mean potential at the atoms differs from the perfect cell's so that +0.064 eV is added to each, and the perfect cell's highest filled level, 1.559 eV, is taken away. The shares are from VASP's projections on the atoms.

| Spin | Band | Level (eV) | Filling | Atoms spanned | Largest shares |
|---|---|---|---|---|---|
| up | 480 | 0.07 | 0.58 | 11.2 | I110 13%, I111 13%, Cu18 12% |
| up | 481 | 0.71 | 0.00 | 9.5 | Cu21 20%, Cu17 15%, I99 12% |
| down | 477 | 0.05 | 0.88 | 15 | Cu17 16%, I107 11%, I96 9% |
| down | 478 | 0.07 | 0.55 | 18.1 | Cu21 12%, Cu17 9%, I97 9% |
| down | 479 | 0.47 | 0.00 | 6.2 | Cu18 29%, Cu23 22%, I101 8% |
| down | 480 | 0.72 | 0.00 | 12.1 | Cu23 18%, Cu18 14%, Cu22 10% |
| down | 481 | 0.73 | 0.00 | 8.6 | I98 23%, I97 16%, I99 13% |

The orbital that holds the hole, or part of it, spans 11.2 atoms and lies near the valence band's edge, so the hole has gone to the band. From this start the defect doesn't localise that carrier, so this isn't counted as a charge state of its own. The carrier is taken as free, which leaves out any weaker binding.

##### Charge −1

VASP printed this energy after each step of the relaxation, in eV, and then these last iterations.

```
   1 F= -.16707708E+04 E0= -.16707708E+04  d E =-.487419E-22  mag=    -0.0000
   1 F= -.16706996E+04 E0= -.16706996E+04  d E =-.167070E+04  mag=    -4.0057
   2 F= -.16706411E+04 E0= -.16706411E+04  d E =-.167064E+04  mag=    -3.9994
   3 F= -.16708359E+04 E0= -.16708359E+04  d E =-.167084E+04  mag=    -4.0013
   4 F= -.16709014E+04 E0= -.16709014E+04  d E =-.167090E+04  mag=    -4.0007
   5 F= -.16709241E+04 E0= -.16709241E+04  d E =-.167092E+04  mag=    -4.0010
   6 F= -.16709396E+04 E0= -.16709396E+04  d E =-.167094E+04  mag=    -4.0004
   7 F= -.16709491E+04 E0= -.16709491E+04  d E =-.167095E+04  mag=    -4.0003
   8 F= -.16709562E+04 E0= -.16709562E+04  d E =-.167096E+04  mag=    -4.0007
   9 F= -.16709617E+04 E0= -.16709617E+04  d E =-.167096E+04  mag=    -4.0000
  10 F= -.16709655E+04 E0= -.16709655E+04  d E =-.167097E+04  mag=    -3.9993
  11 F= -.16709694E+04 E0= -.16709694E+04  d E =-.167097E+04  mag=    -4.0002
  12 F= -.16709706E+04 E0= -.16709706E+04  d E =-.167097E+04  mag=    -3.9999
  13 F= -.16709707E+04 E0= -.16709707E+04  d E =-.167097E+04  mag=    -4.0001
  14 F= -.16709709E+04 E0= -.16709709E+04  d E =-.167097E+04  mag=    -4.0000
  15 F= -.16709719E+04 E0= -.16709719E+04  d E =-.167097E+04  mag=    -4.0005
   1 F= -.16709717E+04 E0= -.16709717E+04  d E =-.229378E-63  mag=    -4.0000

       N       E                     dE             d eps       ncg     rms          rms(c)
...
DAV:   5    -0.167097187005E+04    0.13995E-02   -0.11014E-01  3432   0.146E+00    0.481E-01
DAV:   6    -0.167097317258E+04   -0.13025E-02   -0.23610E-02  3256   0.333E-01    0.412E-01
DAV:   7    -0.167097254592E+04    0.62666E-03   -0.37205E-03  2960   0.210E-01    0.236E-01
DAV:   8    -0.167097205238E+04    0.49354E-03   -0.12779E-03  1656   0.170E-01    0.129E-01
DAV:   9    -0.167097173638E+04    0.31601E-03   -0.89128E-04  1408   0.138E-01    0.738E-02
DAV:  10    -0.167097171136E+04    0.25016E-04   -0.18074E-03  1952   0.112E-01
   1 F= -.16709717E+04 E0= -.16709717E+04  d E =-.229378E-63  mag=    -4.0000

  free  energy   TOTEN  =     -1670.97171136 eV
  energy  without entropy=    -1670.97171136  energy(sigma->0) =    -1670.97171136
```

It has 1 hole more than the nominal charges would give. It started from the perfect crystal's positions, with the bonds round one or two ions bent to hold the extra charge, slightly shaken. In 17 steps F fell by 0.20 eV, E0 ended at −1670.9717 eV, and the largest force ended at 0.030 eV/Å. The cell's moment is −4.00 μB, against 0.00 without the defect. The relaxation and the second sampling of k took 85 min of wall time on 16 CPU cores.

Its atoms are Cr 1 to 16, Cu 17 to 23, Zn 24 to 31, Br 32 to 95 and I 96 to 111. These are the relaxed atoms nearest to the defect, and any others that moved far, with the moments that VASP found in their spheres.

| Atom | From the defect (Å) | Offset x, y, z (Å) | Moved (Å) | Moment (μB) |
|---|---|---|---|---|
| I97 | 2.23 | 1.81 1.01 −0.82 | 0.49 | 0.06 |
| Br33 | 2.52 | −2.11 −1.25 0.59 | 0.07 | 0.03 |
| Br35 | 2.85 | 1.28 −2.48 0.61 | 0.05 | 0.02 |
| Br40 | 2.88 | 0.61 0.92 2.65 | 0.40 | 0.01 |
| Br44 | 2.89 | −1.70 2.32 −0.30 | 0.08 | −0.09 |
| I98 | 2.98 | −0.43 −0.47 −2.91 | 0.37 | 0.08 |
| Zn24 | 3.26 | 1.02 −1.37 2.78 | 0.21 | 0.00 |
| Cr6 | 3.68 | −1.03 −3.38 1.06 | 0.07 | −2.89 |
| Cu17 | 3.72 | −1.20 2.82 2.11 | 0.31 | −0.40 |
| Cr3 | 4.03 | 2.01 0.63 −3.43 | 0.21 | −2.95 |
| Br34 | 4.44 | −1.23 −4.02 −1.43 | 0.03 | 0.03 |
| Br54 | 4.58 | −0.76 −2.80 3.54 | 0.05 | 0.04 |
| Br39 | 4.60 | 0.72 4.28 1.51 | 0.07 | −0.10 |
| Br64 | 4.66 | 3.33 −1.48 −2.90 | 0.13 | 0.00 |

On the way, 2 of the magnetic ions' moments turned over, so this energy also has that change of spin order in it.

VASP's levels round the last filled one were these, in eV.

```
 spin component 1
 k-point     1 :       0.2300    0.1870    0.2080
  band No.  band energies     occupation
    472       1.2763      1.00000
    473       1.2923      1.00000
    474       1.3423      1.00000
    475       1.3838      1.00000
    476       1.4126      1.00000
    477       1.5542      1.00000
    478       2.1842      0.00000
    479       2.2279      0.00000
    480       2.2764      0.00000
    481       2.3497      0.00000
    482       2.4403      0.00000
    483       2.5001      0.00000
 spin component 2
 k-point     1 :       0.2300    0.1870    0.2080
  band No.  band energies     occupation
    476       1.3875      1.00000
    477       1.4124      1.00000
    478       1.4233      1.00000
    479       1.5458      1.00000
    480       1.6275      1.00000
    481       1.6764      1.00000
    482       2.2795      0.00000
    483       2.3065      0.00000
    484       2.9012      0.00000
    485       2.9154      0.00000
    486       2.9512      0.00000
    487       2.9570      0.00000
```

The mean potential at the atoms differs from the perfect cell's so that +0.045 eV is added to each, and the perfect cell's highest filled level, 1.559 eV, is taken away. The shares are from VASP's projections on the atoms.

| Spin | Band | Level (eV) | Filling | Atoms spanned | Largest shares |
|---|---|---|---|---|---|
| up | 477 | 0.04 | 1.00 | 7.7 | Cu21 25%, I97 21%, I98 10% |
| up | 478 | 0.67 | 0.00 | 6.6 | Cu22 27%, Cu19 24%, I109 7% |
| up | 479 | 0.71 | 0.00 | 5.3 | Cu20 38%, Cu17 14%, I105 10% |
| down | 480 | 0.11 | 1.00 | 11 | Cu19 15%, I103 15%, I100 11% |
| down | 481 | 0.16 | 1.00 | 11 | I107 15%, Cu17 13%, I106 11% |
| down | 482 | 0.77 | 0.00 | 3.5 | Cu23 48%, I111 15%, I108 13% |

VASP's potentials at the atoms were these, in eV.

```
       1-160.1825       2-160.3740       3-159.8809       4-160.4131       5-160.1008
       6-159.8799       7-160.0965       8-160.4207       9-159.9469      10-160.2957
      11-160.0963      12-160.3777      13-160.1186      14-160.3535      15-160.1185
      16-160.4418      17 -74.4139      18 -74.5853      19 -74.5515      20 -74.5784
      21 -74.1500      22 -74.6194      23 -74.5892      24 -42.0372      25 -42.3494
      26 -42.5452      27 -42.4134      28 -42.5134      29 -42.4885      30 -42.5363
      31 -42.5370      32 -68.2998      33 -66.7464      34 -68.0139      35 -67.8600
      36 -68.1445      37 -68.3314      38 -68.2711      39 -67.9018      40 -67.2811
      41 -68.2850      42 -68.3024      43 -68.3924      44 -67.9014      45 -68.2085
      46 -68.3027      47 -68.3480      48 -68.2987      49 -68.0725      50 -68.1203
      51 -68.4143      52 -68.2776      53 -68.3391      54 -67.8514      55 -67.7528
      56 -68.1624      57 -68.3460      58 -68.3539      59 -68.3795      60 -68.1071
      61 -68.1996      62 -68.3292      63 -68.3362      64 -68.1523      65 -67.9904
      66 -68.2418      67 -68.3804      68 -68.3200      69 -68.3867      70 -68.2083
      71 -68.0791      72 -68.1780      73 -68.3090      74 -67.9932      75 -68.3051
      76 -68.0016      77 -68.3824      78 -68.2781      79 -68.2627      80 -68.2997
      81 -68.0184      82 -68.2406      83 -68.3905      84 -68.2987      85 -68.3743
      86 -68.2060      87 -68.0675      88 -68.2075      89 -68.3373      90 -68.3474
      91 -68.3865      92 -68.1703      93 -68.4153      94 -68.2579      95 -68.3158
      96 -98.3433      97 -97.8726      98 -98.6564      99 -99.0505     100 -98.4533
     101 -98.5424     102 -98.5294     103 -98.4419     104 -98.6441     105 -98.4740
     106 -98.4706     107 -98.3449     108 -98.5482     109 -98.5094     110 -98.5946
     111 -98.5964
```

The point-charge model gives +0.210 eV for the images. Beyond 6.68 Å the 67 far atoms' potentials differ from the model's by +0.034 V, with a scatter of 0.063 V. So E_corr = 0.210 − (−1)(0.034) = +0.243 eV.

E_defect − E_perfect = −1670.9717 − (−1684.8980) = 13.926 eV.

With the second sampling of k the same atoms gave this.

```
   1 F= -.16709117E+04 E0= -.16709061E+04  d E =-.112639E-01  mag=    -0.9428
```

There the difference is −1670.9061 − (−1684.9531) = 14.047 eV. The error bar is √(0.121² + 0.063² + 0.001²), which is rounded to 0.14 eV.

Against the pure elements, with E_F = 0, E_f = 13.926 + (0.243) + (−10.538) + (−1)(1.574) = 2.06 ± 0.14 eV. It becomes 2.06 + (−0.43) = 1.62 eV when Br-rich and 2.06 + (−0.43) = 1.62 eV when Br-poor.

##### Charge −2

VASP printed this energy after each step of the relaxation, in eV, and then these last iterations.

```
   1 F= -.16685183E+04 E0= -.16685121E+04  d E =-.123604E-01  mag=    -0.4068
   1 F= -.16687524E+04 E0= -.16687460E+04  d E =-.166875E+04  mag=    -0.4509
   2 F= -.16687303E+04 E0= -.16687248E+04  d E =-.166873E+04  mag=    -0.4265
   3 F= -.16687920E+04 E0= -.16687862E+04  d E =-.166879E+04  mag=    -0.6313
   4 F= -.16687021E+04 E0= -.16686969E+04  d E =-.166870E+04  mag=    -0.7849
   5 F= -.16688116E+04 E0= -.16688063E+04  d E =-.166881E+04  mag=    -0.6710
   6 F= -.16688070E+04 E0= -.16688019E+04  d E =-.166881E+04  mag=    -0.7367
   7 F= -.16687677E+04 E0= -.16687637E+04  d E =-.166877E+04  mag=    -0.9328
   8 F= -.16687444E+04 E0= -.16687388E+04  d E =-.166874E+04  mag=    -0.6884
   9 F= -.16687300E+04 E0= -.16687268E+04  d E =-.166873E+04  mag=    -0.7923
  10 F= -.16685742E+04 E0= -.16685700E+04  d E =-.166857E+04  mag=    -0.8883
  11 F= -.16688367E+04 E0= -.16688326E+04  d E =-.166884E+04  mag=    -0.8729
  12 F= -.16687756E+04 E0= -.16687714E+04  d E =-.166878E+04  mag=    -0.8326
  13 F= -.16688595E+04 E0= -.16688550E+04  d E =-.166886E+04  mag=    -0.7916
  14 F= -.16687948E+04 E0= -.16687897E+04  d E =-.166879E+04  mag=    -0.7216
  15 F= -.16688362E+04 E0= -.16688316E+04  d E =-.166884E+04  mag=    -0.7434
  16 F= -.16687616E+04 E0= -.16687569E+04  d E =-.166876E+04  mag=    -0.7111
  17 F= -.16688219E+04 E0= -.16688178E+04  d E =-.166882E+04  mag=    -0.7388
  18 F= -.16687244E+04 E0= -.16687201E+04  d E =-.166872E+04  mag=    -0.7533
  19 F= -.16688358E+04 E0= -.16688316E+04  d E =-.166884E+04  mag=    -0.7785
  20 F= -.16688095E+04 E0= -.16688055E+04  d E =-.166881E+04  mag=    -0.7987
   1 F= -.16688282E+04 E0= -.16688255E+04  d E =-.547954E-02  mag=    -0.7200
   1 F= -.16688702E+04 E0= -.16688655E+04  d E =-.948994E-02  mag=    -0.8128

       N       E                     dE             d eps       ncg     rms          rms(c)
DAV:   1    -0.166887108629E+04   -0.16689E+04   -0.80244E-03  1320   0.147E-01    0.801E-01
DAV:   2    -0.166887037632E+04    0.70997E-03   -0.66932E-04  1072   0.142E-01    0.602E-01
DAV:   3    -0.166887022714E+04    0.14918E-03   -0.22824E-04  1056   0.799E-02
   1 F= -.16688702E+04 E0= -.16688655E+04  d E =-.948994E-02  mag=    -0.8128

  free  energy   TOTEN  =     -1668.87022714 eV
  energy  without entropy=    -1668.86073721  energy(sigma->0) =    -1668.86548217
```

It started from the perfect crystal's positions, slightly shaken. In 23 steps F fell by 0.35 eV, E0 ended at −1668.8655 eV, and the largest force ended at 0.162 eV/Å. The cell's moment is −0.71 μB, against 0.00 without the defect. The relaxation and the second sampling of k took 370 min of wall time on 16 CPU cores.

Its atoms are Cr 1 to 16, Cu 17 to 23, Zn 24 to 31, Br 32 to 95 and I 96 to 111. These are the relaxed atoms nearest to the defect, and any others that moved far, with the moments that VASP found in their spheres.

| Atom | From the defect (Å) | Offset x, y, z (Å) | Moved (Å) | Moment (μB) |
|---|---|---|---|---|
| I97 | 2.48 | 2.13 1.11 −0.64 | 0.13 | 0.07 |
| Br33 | 2.61 | −2.17 −1.29 0.65 | 0.16 | 0.03 |
| I98 | 2.80 | −0.34 −0.46 −2.74 | 0.17 | 0.03 |
| Br35 | 2.82 | 1.25 −2.46 0.60 | 0.08 | 0.03 |
| Br44 | 2.83 | −1.64 2.29 −0.27 | 0.12 | −0.06 |
| Br40 | 2.94 | 0.48 0.91 2.75 | 0.41 | −0.01 |
| Zn24 | 3.24 | 1.00 −1.36 2.76 | 0.23 | 0.00 |
| Cr6 | 3.70 | −1.04 −3.39 1.06 | 0.06 | −2.88 |
| Cu17 | 3.79 | −1.22 2.88 2.14 | 0.25 | −0.38 |
| Cr3 | 3.89 | 2.05 0.63 −3.25 | 0.03 | −2.98 |
| Br34 | 4.44 | −1.24 −4.02 −1.44 | 0.03 | 0.03 |
| Br54 | 4.61 | −0.75 −2.85 3.55 | 0.03 | 0.04 |
| Br39 | 4.64 | 0.72 4.31 1.54 | 0.04 | −0.10 |
| Br64 | 4.64 | 3.37 −1.50 −2.81 | 0.02 | 0.00 |

VASP's levels round the last filled one were these, in eV.

```
 spin component 1
 k-point     1 :       0.2300    0.1870    0.2080
  band No.  band energies     occupation
    474       1.4090      1.00000
    475       1.4333      1.00000
    476       1.4644      1.00000
    477       1.4719      1.00000
    478       1.5759      1.00000
    479       1.9512      1.00000
    480       2.2433      0.13932
    481       2.2656      0.00394
    482       2.4171      0.00000
    483       2.6095      0.00000
    484       2.8917      0.00000
    485       2.9077      0.00000
 spin component 2
 k-point     1 :       0.2300    0.1870    0.2080
  band No.  band energies     occupation
    475       1.4580      1.00000
    476       1.5225      1.00000
    477       1.5600      1.00000
    478       1.6337      1.00000
    479       1.7315      1.00000
    480       2.2170      0.78122
    481       2.2483      0.07550
    482       2.2868      0.00002
    483       2.3403      0.00000
    484       2.8481      0.00000
    485       2.8781      0.00000
    486       2.9090      0.00000
```

The mean potential at the atoms differs from the perfect cell's so that +0.030 eV is added to each, and the perfect cell's highest filled level, 1.559 eV, is taken away. The shares are from VASP's projections on the atoms.

| Spin | Band | Level (eV) | Filling | Atoms spanned | Largest shares |
|---|---|---|---|---|---|
| up | 479 | 0.42 | 1.00 | 4.9 | I97 34%, I98 22%, Cu21 20% |
| up | 480 | 0.71 | 0.14 | 5.8 | Cu18 34%, Cu22 16%, I110 10% |
| down | 478 | 0.11 | 1.00 | 2.1 | I97 69%, Cr3 5%, Br35 3% |
| down | 479 | 0.20 | 1.00 | 6.6 | I97 30%, Cu21 19%, I104 9% |
| down | 480 | 0.69 | 0.78 | 7.1 | I98 27%, I97 20%, I99 11% |
| down | 481 | 0.72 | 0.08 | 3.8 | Cu23 47%, I111 14%, I108 11% |

The defect, or an ion beside it, has given up one or more of the electrons that its nominal charge would keep. The orbital that holds the electron, or part of it, spans 7.1 atoms and lies near the conduction band's edge, so the electron has gone to the band. From this start the defect doesn't localise that carrier, so this isn't counted as a charge state of its own. The carrier is taken as free, which leaves out any weaker binding.

##### Its transition levels

Only charge −1 counts as a state of its own, so no level is found.

#### The Cu interstitial, from void 3

##### Charge +2

VASP printed this energy after each step of the relaxation, in eV, and then these last iterations.

```
   1 F= -.16973729E+04 E0= -.16973666E+04  d E =-.126178E-01  mag=     1.0000
   1 F= -.16985318E+04 E0= -.16985281E+04  d E =-.169853E+04  mag=     1.0000
   2 F= -.16987490E+04 E0= -.16987459E+04  d E =-.169875E+04  mag=     1.0000
   3 F= -.16988634E+04 E0= -.16988610E+04  d E =-.169886E+04  mag=     1.0000
   4 F= -.16988954E+04 E0= -.16988931E+04  d E =-.169890E+04  mag=     1.0000
   5 F= -.16989215E+04 E0= -.16989192E+04  d E =-.169892E+04  mag=     1.0000
   6 F= -.16989259E+04 E0= -.16989237E+04  d E =-.169893E+04  mag=     1.0000
   7 F= -.16989332E+04 E0= -.16989311E+04  d E =-.169893E+04  mag=     1.0000
   8 F= -.16989344E+04 E0= -.16989323E+04  d E =-.169893E+04  mag=     1.0000
   9 F= -.16989366E+04 E0= -.16989346E+04  d E =-.169894E+04  mag=     1.0000
  10 F= -.16989350E+04 E0= -.16989331E+04  d E =-.169893E+04  mag=     1.0000
  11 F= -.16989385E+04 E0= -.16989366E+04  d E =-.169894E+04  mag=     1.0000
  12 F= -.16989372E+04 E0= -.16989354E+04  d E =-.169894E+04  mag=     1.0000
  13 F= -.16989391E+04 E0= -.16989372E+04  d E =-.169894E+04  mag=     1.0000
  14 F= -.16989392E+04 E0= -.16989372E+04  d E =-.169894E+04  mag=     1.0000
  15 F= -.16989410E+04 E0= -.16989391E+04  d E =-.169894E+04  mag=     1.0000
   1 F= -.16989410E+04 E0= -.16989385E+04  d E =-.514474E-02  mag=     1.0000

       N       E                     dE             d eps       ncg     rms          rms(c)
...
DAV:   7    -0.169894492075E+04   -0.29838E-03   -0.26433E-02  3632   0.615E-01    0.634E-01
DAV:   8    -0.169894437459E+04    0.54616E-03   -0.29780E-03  2584   0.200E-01    0.554E-01
DAV:   9    -0.169894093539E+04    0.34392E-02   -0.34237E-03  2400   0.614E-01    0.260E-01
DAV:  10    -0.169894102409E+04   -0.88702E-04   -0.95909E-03  3056   0.387E-01    0.409E-01
DAV:  11    -0.169894097791E+04    0.46174E-04   -0.32220E-03  2568   0.218E-01    0.259E-01
DAV:  12    -0.169894104832E+04   -0.70410E-04   -0.28148E-04  1096   0.836E-02
   1 F= -.16989410E+04 E0= -.16989385E+04  d E =-.514474E-02  mag=     1.0000

  free  energy   TOTEN  =     -1698.94104832 eV
  energy  without entropy=    -1698.93590359  energy(sigma->0) =    -1698.93847596
```

It started from PET-MAD's structure, slightly shaken. In 17 steps F fell by 1.57 eV, E0 ended at −1698.9385 eV, and the largest force ended at 0.034 eV/Å. The cell's moment is 1.00 μB, against 0.00 without the defect. The relaxation and the second sampling of k took 75 min of wall time on 16 CPU cores.

Its atoms are Cr 1 to 16, Cu 17 to 25, Zn 26 to 33, Br 34 to 97 and I 98 to 113. These are the relaxed atoms nearest to the defect, and any others that moved far, with the moments that VASP found in their spheres.

| Atom | From the defect (Å) | Offset x, y, z (Å) | Moved (Å) | Moment (μB) |
|---|---|---|---|---|
| Cu25 (the defect's) | 0.00 | 0.00 0.00 0.00 |  | −0.02 |
| Br65 | 2.49 | −1.89 1.18 1.12 | 0.09 | −0.05 |
| I105 | 2.54 | −0.55 −2.22 −1.12 | 0.19 | 0.14 |
| Br56 | 2.59 | 0.30 1.47 −2.11 | 0.12 | 0.03 |
| I104 | 2.65 | 1.07 −1.24 2.09 | 0.14 | −0.14 |
| Br55 | 3.20 | 2.26 2.03 1.03 | 0.02 | −0.05 |
| Br54 | 3.60 | 3.34 −1.00 −0.88 | 0.07 | 0.00 |
| Cr7 | 3.84 | 3.53 −0.15 1.50 | 0.06 | 2.96 |
| Br50 | 4.14 | −2.78 −2.35 1.97 | 0.05 | −0.01 |
| Cr15 | 4.36 | −4.09 −0.23 1.51 | 0.06 | 2.99 |
| Cr5 | 4.44 | −3.01 −3.24 −0.39 | 0.07 | −2.97 |
| Br86 | 4.45 | −4.23 −1.07 −0.87 | 0.08 | 0.00 |
| Br44 | 4.55 | −3.20 2.62 −1.88 | 0.07 | −0.04 |
| Zn26 | 4.57 | 2.22 2.82 −2.82 | 0.06 | 0.00 |

VASP's levels round the last filled one were these, in eV.

```
 spin component 1
 k-point     1 :       0.2300    0.1870    0.2080
  band No.  band energies     occupation
    484       1.2851      1.00000
    485       1.3210      1.00000
    486       1.3758      1.00000
    487       1.6071      1.00000
    488       1.6295      1.00000
    489       1.6819      0.89495
    490       1.7173      0.10505
    491       2.3298      0.00000
    492       2.5180      0.00000
    493       2.5492      0.00000
    494       2.8811      0.00000
    495       2.9624      0.00000
 spin component 2
 k-point     1 :       0.2300    0.1870    0.2080
  band No.  band energies     occupation
    483       1.2163      1.00000
    484       1.2304      1.00000
    485       1.2747      1.00000
    486       1.5912      1.00000
    487       1.6419      1.00000
    488       1.6567      1.00000
    489       1.8877      0.00000
    490       2.1701      0.00000
    491       2.3704      0.00000
    492       2.4592      0.00000
    493       2.5171      0.00000
    494       2.9524      0.00000
```

The mean potential at the atoms differs from the perfect cell's so that −0.023 eV is added to each, and the perfect cell's highest filled level, 1.559 eV, is taken away. The shares are from VASP's projections on the atoms.

| Spin | Band | Level (eV) | Filling | Atoms spanned | Largest shares |
|---|---|---|---|---|---|
| up | 489 | 0.10 | 0.90 | 7.2 | Cu24 26%, I110 17%, I113 16% |
| up | 490 | 0.14 | 0.10 | 10.9 | I109 14%, Cu18 13%, I108 13% |
| down | 488 | 0.08 | 1.00 | 10.9 | Cu22 19%, I106 13%, I101 11% |
| down | 489 | 0.31 | 0.00 | 6.7 | Cu18 30%, Cu21 18%, I98 9% |
| down | 490 | 0.59 | 0.00 | 7.1 | Cu21 27%, Cu18 15%, I108 12% |

The defect, or an ion beside it, has taken one or more electrons from the host, each of which leaves a hole. The orbital that holds the hole, or part of it, spans 10.9 atoms and lies near the valence band's edge, so the hole has gone to the band. From this start the defect doesn't localise that carrier, so this isn't counted as a charge state of its own. The carrier is taken as free, which leaves out any weaker binding.

##### Charge +1

VASP printed this energy after each step of the relaxation, in eV, and then these last iterations.

```
   1 F= -.16955995E+04 E0= -.16955995E+04  d E =-.107493E-44  mag=    -0.0000
   1 F= -.16963787E+04 E0= -.16963699E+04  d E =-.169638E+04  mag=     0.0640
   2 F= -.16968690E+04 E0= -.16968688E+04  d E =-.169687E+04  mag=    -0.0101
   3 F= -.16970174E+04 E0= -.16970174E+04  d E =-.169702E+04  mag=    -0.0173
   4 F= -.16970476E+04 E0= -.16970476E+04  d E =-.169705E+04  mag=    -0.0107
   5 F= -.16970672E+04 E0= -.16970672E+04  d E =-.169707E+04  mag=    -0.0058
   6 F= -.16970694E+04 E0= -.16970694E+04  d E =-.169707E+04  mag=    -0.0052
   7 F= -.16970735E+04 E0= -.16970735E+04  d E =-.169707E+04  mag=    -0.0006
   8 F= -.16970743E+04 E0= -.16970743E+04  d E =-.169707E+04  mag=     0.0017
   9 F= -.16970763E+04 E0= -.16970763E+04  d E =-.169708E+04  mag=    -0.0002
  10 F= -.16970746E+04 E0= -.16970746E+04  d E =-.169707E+04  mag=     0.0012
  11 F= -.16970774E+04 E0= -.16970774E+04  d E =-.169708E+04  mag=    -0.0004
  12 F= -.16970761E+04 E0= -.16970761E+04  d E =-.169708E+04  mag=     0.0005
  13 F= -.16970779E+04 E0= -.16970779E+04  d E =-.169708E+04  mag=     0.0003
   1 F= -.16970783E+04 E0= -.16970783E+04  d E =-.116213E-13  mag=    -0.0000

       N       E                     dE             d eps       ncg     rms          rms(c)
...
DAV:   5    -0.169707963007E+04   -0.77093E-02   -0.10640E-01  3376   0.103E+00    0.495E-01
DAV:   6    -0.169708039360E+04   -0.76352E-03   -0.18263E-02  3392   0.358E-01    0.366E-01
DAV:   7    -0.169707923619E+04    0.11574E-02   -0.47553E-03  2856   0.395E-01    0.198E-01
DAV:   8    -0.169707873509E+04    0.50111E-03   -0.34449E-03  2944   0.246E-01    0.109E-01
DAV:   9    -0.169707846042E+04    0.27467E-03   -0.56863E-04  1288   0.124E-01    0.652E-02
DAV:  10    -0.169707829921E+04    0.16121E-03   -0.11699E-03  1720   0.114E-01
   1 F= -.16970783E+04 E0= -.16970783E+04  d E =-.116213E-13  mag=    -0.0000

  free  energy   TOTEN  =     -1697.07829921 eV
  energy  without entropy=    -1697.07829921  energy(sigma->0) =    -1697.07829921
```

It has 1 electron more than the nominal charges would give. It started from PET-MAD's structure, with the bonds round one or two ions bent to hold the extra charge, slightly shaken. In 15 steps F fell by 1.48 eV, E0 ended at −1697.0783 eV, and the largest force ended at 0.037 eV/Å. The cell's moment is 0.00 μB, against 0.00 without the defect. The relaxation and the second sampling of k took 164 min of wall time on 16 CPU cores.

Its atoms are Cr 1 to 16, Cu 17 to 25, Zn 26 to 33, Br 34 to 97 and I 98 to 113. These are the relaxed atoms nearest to the defect, and any others that moved far, with the moments that VASP found in their spheres.

| Atom | From the defect (Å) | Offset x, y, z (Å) | Moved (Å) | Moment (μB) |
|---|---|---|---|---|
| Cu25 (the defect's) | 0.00 | 0.00 0.00 0.00 |  | 0.07 |
| Br65 | 2.46 | −1.82 1.19 1.16 | 0.10 | −0.05 |
| I105 | 2.54 | −0.48 −2.23 −1.12 | 0.22 | 0.17 |
| Br56 | 2.59 | 0.38 1.48 −2.09 | 0.12 | 0.03 |
| I104 | 2.69 | 1.16 −1.22 2.11 | 0.14 | 0.05 |
| Br55 | 3.28 | 2.33 2.05 1.05 | 0.03 | −0.05 |
| Br54 | 3.65 | 3.41 −0.98 −0.85 | 0.07 | 0.01 |
| Cr7 | 3.92 | 3.60 −0.12 1.53 | 0.06 | 2.95 |
| Br50 | 4.08 | −2.70 −2.34 1.97 | 0.06 | −0.01 |
| Cr15 | 4.30 | −4.01 −0.22 1.53 | 0.06 | 3.00 |
| Br86 | 4.38 | −4.16 −1.05 −0.86 | 0.08 | 0.00 |
| Cr5 | 4.39 | −2.95 −3.23 −0.39 | 0.08 | −2.96 |
| Br44 | 4.50 | −3.16 2.61 −1.85 | 0.05 | −0.04 |
| Br57 | 4.59 | 1.21 −1.36 −4.21 | 0.04 | 0.10 |

On the way, 2 of the magnetic ions' moments turned over, so this energy also has that change of spin order in it.

VASP's levels round the last filled one were these, in eV.

```
 spin component 1
 k-point     1 :       0.2300    0.1870    0.2080
  band No.  band energies     occupation
    484       1.2533      1.00000
    485       1.2879      1.00000
    486       1.3216      1.00000
    487       1.6070      1.00000
    488       1.6428      1.00000
    489       1.7169      1.00000
    490       2.4131      0.00000
    491       2.4517      0.00000
    492       2.5568      0.00000
    493       2.6658      0.00000
    494       2.8747      0.00000
    495       2.9524      0.00000
 spin component 2
 k-point     1 :       0.2300    0.1870    0.2080
  band No.  band energies     occupation
    484       1.2278      1.00000
    485       1.4107      1.00000
    486       1.5368      1.00000
    487       1.5819      1.00000
    488       1.6760      1.00000
    489       1.8515      1.00000
    490       2.0764      0.00000
    491       2.4047      0.00000
    492       2.4915      0.00000
    493       2.5100      0.00000
    494       2.9103      0.00000
    495       2.9939      0.00000
```

The mean potential at the atoms differs from the perfect cell's so that −0.040 eV is added to each, and the perfect cell's highest filled level, 1.559 eV, is taken away. The shares are from VASP's projections on the atoms.

| Spin | Band | Level (eV) | Filling | Atoms spanned | Largest shares |
|---|---|---|---|---|---|
| up | 489 | 0.12 | 1.00 | 9.1 | Cu25 22%, I104 12%, I105 11% |
| up | 490 | 0.81 | 0.00 | 6.3 | Cu21 27%, Cu18 25%, I107 7% |
| down | 489 | 0.25 | 1.00 | 9.4 | I108 16%, Cu21 16%, I107 12% |
| down | 490 | 0.48 | 0.00 | 6 | Cu23 31%, Cu20 22%, I111 7% |

VASP's potentials at the atoms were these, in eV.

```
       1-159.8386       2-160.1294       3-159.8640       4-160.3624       5-160.0816
       6-160.3269       7-160.0856       8-160.2192       9-159.8723      10-160.1605
      11-159.8299      12-160.2968      13-159.9373      14-160.1491      15-160.0053
      16-160.2404      17 -74.3367      18 -74.3785      19 -74.3964      20 -74.5575
      21 -74.3496      22 -74.3168      23 -74.5167      24 -74.3736      25 -73.5241
      26 -42.4935      27 -42.3043      28 -42.2926      29 -42.4123      30 -42.3014
      31 -42.2559      32 -42.3099      33 -42.3411      34 -68.0058      35 -67.9006
      36 -68.1754      37 -68.3291      38 -68.0338      39 -68.1151      40 -67.9819
      41 -67.8075      42 -68.0014      43 -68.2003      44 -68.2233      45 -68.1926
      46 -67.9797      47 -68.1942      48 -68.0934      49 -68.0905      50 -68.2230
      51 -67.8394      52 -67.9983      53 -68.1965      54 -68.1968      55 -68.4033
      56 -68.5844      57 -67.9906      58 -67.9931      59 -68.1338      60 -68.1163
      61 -68.2527      62 -68.1132      63 -68.3317      64 -68.2200      65 -68.8409
      66 -68.0255      67 -67.7562      68 -68.0157      69 -68.1607      70 -68.0086
      71 -68.1231      72 -67.9943      73 -67.7867      74 -67.9253      75 -68.1307
      76 -68.2270      77 -68.2267      78 -67.9104      79 -68.1424      80 -68.1158
      81 -68.0809      82 -68.1511      83 -67.8712      84 -67.9683      85 -68.2344
      86 -68.2205      87 -68.2636      88 -67.9978      89 -67.8365      90 -68.0240
      91 -68.2207      92 -68.0932      93 -68.1681      94 -68.0026      95 -68.2181
      96 -68.2116      97 -68.2448      98 -98.2586      99 -98.2764     100 -98.3317
     101 -98.3098     102 -98.4112     103 -98.3795     104 -98.8110     105 -99.0018
     106 -98.2519     107 -98.2124     108 -98.1942     109 -98.2749     110 -98.3334
     111 -98.3961     112 -98.4753     113 -98.3785
```

The point-charge model gives +0.210 eV for the images. Beyond 6.68 Å the 68 far atoms' potentials differ from the model's by −0.020 V, with a scatter of 0.037 V. So E_corr = 0.210 − (+1)(−0.020) = +0.230 eV.

E_defect − E_perfect = −1697.0783 − (−1684.8980) = −12.180 eV.

With the second sampling of k the same atoms gave this.

```
   1 F= -.16972845E+04 E0= -.16972845E+04  d E =-.682327E-37  mag=     0.0001
```

There the difference is −1697.2845 − (−1684.9531) = −12.331 eV. The error bar is √(0.151² + 0.037² + 0.001²), which is rounded to 0.16 eV.

Against the pure elements, with E_F = 0, E_f = −12.180 + (0.230) − (−10.538) + (+1)(1.574) = 0.16 ± 0.16 eV. It becomes 0.16 − (−0.43) = 0.60 eV when Br-rich and 0.16 − (−0.43) = 0.60 eV when Br-poor.

##### Charge 0

VASP printed this energy after each step of the relaxation, in eV, and then these last iterations.

```
   1 F= -.16931754E+04 E0= -.16931698E+04  d E =-.112875E-01  mag=     0.1659
   1 F= -.16943181E+04 E0= -.16943123E+04  d E =-.169432E+04  mag=    -0.1199
   2 F= -.16947589E+04 E0= -.16947526E+04  d E =-.169476E+04  mag=     0.0726
   3 F= -.16947973E+04 E0= -.16947916E+04  d E =-.169480E+04  mag=     0.0918
   4 F= -.16948335E+04 E0= -.16948276E+04  d E =-.169483E+04  mag=     0.1348
   5 F= -.16948427E+04 E0= -.16948370E+04  d E =-.169484E+04  mag=     0.2248
   6 F= -.16948507E+04 E0= -.16948454E+04  d E =-.169485E+04  mag=     0.3220
   7 F= -.16948541E+04 E0= -.16948491E+04  d E =-.169485E+04  mag=     0.3938
   8 F= -.16948581E+04 E0= -.16948535E+04  d E =-.169486E+04  mag=     0.4545
   9 F= -.16948511E+04 E0= -.16948452E+04  d E =-.169485E+04  mag=     0.2821
  10 F= -.16948589E+04 E0= -.16948544E+04  d E =-.169486E+04  mag=     0.5951
  11 F= -.16948649E+04 E0= -.16948611E+04  d E =-.169486E+04  mag=     0.7013
  12 F= -.16948602E+04 E0= -.16948557E+04  d E =-.169486E+04  mag=     0.5971
  13 F= -.16948612E+04 E0= -.16948563E+04  d E =-.169486E+04  mag=     0.4912
   1 F= -.16948917E+04 E0= -.16948891E+04  d E =-.522551E-02  mag=     1.0684
   1 F= -.16948886E+04 E0= -.16948872E+04  d E =-.169489E+04  mag=     1.0182
   2 F= -.16948673E+04 E0= -.16948669E+04  d E =-.169487E+04  mag=     1.0000
   3 F= -.16948923E+04 E0= -.16948913E+04  d E =-.169489E+04  mag=     1.0111
   4 F= -.16948844E+04 E0= -.16948833E+04  d E =-.169488E+04  mag=     1.0180
   5 F= -.16948885E+04 E0= -.16948873E+04  d E =-.169489E+04  mag=     1.0246
   6 F= -.16948682E+04 E0= -.16948669E+04  d E =-.169487E+04  mag=     1.0140
   7 F= -.16948905E+04 E0= -.16948895E+04  d E =-.169489E+04  mag=     1.0128
   8 F= -.16948583E+04 E0= -.16948574E+04  d E =-.169486E+04  mag=     1.0020
   9 F= -.16948918E+04 E0= -.16948907E+04  d E =-.169489E+04  mag=     1.0121
  10 F= -.16948761E+04 E0= -.16948751E+04  d E =-.169488E+04  mag=     1.0172
  11 F= -.16948773E+04 E0= -.16948761E+04  d E =-.169488E+04  mag=     1.0217
  12 F= -.16948144E+04 E0= -.16948130E+04  d E =-.169481E+04  mag=     1.0068
   1 F= -.16948827E+04 E0= -.16948808E+04  d E =-.379112E-02  mag=     1.0194

       N       E                     dE             d eps       ncg     rms          rms(c)
DAV:   1    -0.169488325024E+04   -0.16949E+04   -0.92653E-03  1312   0.977E-02    0.666E-01
DAV:   2    -0.169488285573E+04    0.39451E-03   -0.47424E-04  1056   0.114E-01    0.487E-01
DAV:   3    -0.169488271801E+04    0.13772E-03   -0.27539E-04  1056   0.630E-02
   1 F= -.16948827E+04 E0= -.16948808E+04  d E =-.379112E-02  mag=     1.0194

  free  energy   TOTEN  =     -1694.88271801 eV
  energy  without entropy=    -1694.87892689  energy(sigma->0) =    -1694.88082245
```

It started from PET-MAD's structure, with the bonds round one or two ions bent to hold the extra charge, slightly shaken. In 28 steps F fell by 1.71 eV, E0 ended at −1694.8808 eV, and the largest force ended at 0.348 eV/Å. The cell's moment is 1.02 μB, against 0.00 without the defect. The last 14 of those steps, a run of their own, and the second sampling of k took 417 min of wall time on 16 CPU cores.

Its atoms are Cr 1 to 16, Cu 17 to 25, Zn 26 to 33, Br 34 to 97 and I 98 to 113. These are the relaxed atoms nearest to the defect, and any others that moved far, with the moments that VASP found in their spheres.

| Atom | From the defect (Å) | Offset x, y, z (Å) | Moved (Å) | Moment (μB) |
|---|---|---|---|---|
| Cu25 (the defect's) | 0.00 | 0.00 0.00 0.00 |  | 0.04 |
| Br65 | 2.49 | −1.88 1.20 1.12 | 0.08 | −0.05 |
| I105 | 2.54 | −0.55 −2.19 −1.15 | 0.22 | 0.15 |
| Br56 | 2.59 | 0.32 1.48 −2.10 | 0.11 | 0.03 |
| I104 | 2.61 | 1.04 −1.19 2.08 | 0.19 | 0.01 |
| Br55 | 3.24 | 2.26 2.06 1.07 | 0.03 | −0.06 |
| Br54 | 3.57 | 3.34 −0.98 −0.83 | 0.04 | 0.01 |
| Cr7 | 3.85 | 3.51 −0.14 1.58 | 0.02 | 2.97 |
| Br50 | 4.09 | −2.74 −2.33 1.95 | 0.08 | −0.01 |
| Cr15 | 4.35 | −4.07 −0.22 1.52 | 0.08 | 3.00 |
| Cr5 | 4.41 | −2.98 −3.23 −0.42 | 0.10 | −2.99 |
| Br86 | 4.42 | −4.21 −1.04 −0.87 | 0.09 | 0.00 |
| Br44 | 4.55 | −3.22 2.63 −1.86 | 0.05 | −0.04 |
| Zn26 | 4.59 | 2.23 2.86 −2.82 | 0.05 | 0.00 |

VASP's levels round the last filled one were these, in eV.

```
 spin component 1
 k-point     1 :       0.2300    0.1870    0.2080
  band No.  band energies     occupation
    485       1.4987      1.00000
    486       1.5978      1.00000
    487       1.6182      1.00000
    488       1.6575      1.00000
    489       1.8450      1.00000
    490       2.2154      1.00000
    491       2.4549      0.01184
    492       2.4687      0.00059
    493       2.4895      0.00000
    494       2.8595      0.00000
    495       2.9396      0.00000
    496       3.0140      0.00000
 spin component 2
 k-point     1 :       0.2300    0.1870    0.2080
  band No.  band energies     occupation
    484       1.5296      1.00000
    485       1.5728      1.00000
    486       1.6040      1.00000
    487       1.6260      1.00000
    488       1.7018      1.00000
    489       2.4015      0.93479
    490       2.4458      0.05261
    491       2.4737      0.00016
    492       2.5099      0.00000
    493       2.7391      0.00000
    494       2.9447      0.00000
    495       3.0622      0.00000
```

The mean potential at the atoms differs from the perfect cell's so that −0.067 eV is added to each, and the perfect cell's highest filled level, 1.559 eV, is taken away. The shares are from VASP's projections on the atoms.

| Spin | Band | Level (eV) | Filling | Atoms spanned | Largest shares |
|---|---|---|---|---|---|
| up | 489 | 0.22 | 1.00 | 8 | Cu23 23%, Cu20 22%, I102 8% |
| up | 490 | 0.59 | 1.00 | 8.8 | Cu23 23%, Cu25 12%, I104 11% |
| up | 491 | 0.83 | 0.01 | 9.1 | Cu18 21%, Cu22 20%, Cu19 8% |
| down | 489 | 0.78 | 0.93 | 5.8 | Cu23 34%, Cu20 22%, Br90 5% |
| down | 490 | 0.82 | 0.05 | 5 | Cu17 40%, I100 12%, I99 11% |

The orbital that holds the electron, or part of it, spans 5.8 atoms and lies near the conduction band's edge, so the electron has gone to the band. From this start the defect doesn't localise that carrier, so this isn't counted as a charge state of its own. The carrier is taken as free, which leaves out any weaker binding.

##### Its transition levels

Only charge +1 counts as a state of its own, so no level is found.

#### The Cu-on-Zn antisite, on site Zn1

##### Charge +1

VASP printed this energy after each step of the relaxation, in eV, and then these last iterations.

```
   1 F= -.16861673E+04 E0= -.16861595E+04  d E =-.156181E-01  mag=     1.4629
   1 F= -.16863583E+04 E0= -.16863497E+04  d E =-.168636E+04  mag=     1.2585
   2 F= -.16861553E+04 E0= -.16861462E+04  d E =-.168616E+04  mag=     1.2297
   3 F= -.16863799E+04 E0= -.16863712E+04  d E =-.168638E+04  mag=     1.4052
   4 F= -.16862512E+04 E0= -.16862422E+04  d E =-.168625E+04  mag=     1.2406
   5 F= -.16863794E+04 E0= -.16863702E+04  d E =-.168638E+04  mag=     1.2333
   6 F= -.16863160E+04 E0= -.16863069E+04  d E =-.168632E+04  mag=     1.1606
   7 F= -.16864134E+04 E0= -.16864042E+04  d E =-.168641E+04  mag=     1.2179
   8 F= -.16863987E+04 E0= -.16863896E+04  d E =-.168640E+04  mag=     1.2568
   9 F= -.16864197E+04 E0= -.16864106E+04  d E =-.168642E+04  mag=     1.1678
  10 F= -.16863833E+04 E0= -.16863742E+04  d E =-.168638E+04  mag=     1.1069
  11 F= -.16864358E+04 E0= -.16864267E+04  d E =-.168644E+04  mag=     1.1654
  12 F= -.16863616E+04 E0= -.16863527E+04  d E =-.168636E+04  mag=     1.2456
  13 F= -.16864305E+04 E0= -.16864215E+04  d E =-.168643E+04  mag=     1.2527
   1 F= -.16864472E+04 E0= -.16864384E+04  d E =-.175943E-01  mag=     1.1920

       N       E                     dE             d eps       ncg     rms          rms(c)
DAV:   1    -0.168644837174E+04   -0.16864E+04   -0.17895E-02  1088   0.639E-01    0.826E-01
DAV:   2    -0.168644763273E+04    0.73902E-03   -0.74777E-03  1400   0.190E-01    0.742E-01
DAV:   3    -0.168644719760E+04    0.43513E-03   -0.14045E-03  1040   0.122E-01
   1 F= -.16864472E+04 E0= -.16864384E+04  d E =-.175943E-01  mag=     1.1920

  free  energy   TOTEN  =     -1686.44719760 eV
  energy  without entropy=    -1686.42960335  energy(sigma->0) =    -1686.43840047
```

It started from the perfect crystal's positions, with the bonds round one or two ions bent to hold the extra charge, slightly shaken. In 15 steps F fell by 0.28 eV, E0 ended at −1686.4384 eV, and the largest force ended at 0.116 eV/Å. The cell's moment is 1.05 μB, against 0.00 without the defect. The relaxation took 450 min of wall time on 16 CPU cores.

Its atoms are Cr 1 to 16, Cu 17 to 25, Zn 26 to 32, Br 33 to 96 and I 97 to 112. These are the relaxed atoms nearest to the defect, and any others that moved far, with the moments that VASP found in their spheres.

| Atom | From the defect (Å) | Offset x, y, z (Å) | Moved (Å) | Moment (μB) |
|---|---|---|---|---|
| Cu19 (the defect's) | 0.00 | 0.00 0.00 0.00 | 0.12 | 0.42 |
| Br75 | 2.33 | 2.16 −0.08 0.87 | 0.09 | 0.03 |
| Br55 | 2.34 | −1.95 −1.19 0.48 | 0.13 | 0.13 |
| Br41 | 2.38 | −0.75 2.18 −0.58 | 0.10 | 0.17 |
| Br36 | 2.58 | 0.20 −0.94 −2.39 | 0.03 | 0.05 |
| Cr6 | 3.42 | −2.11 −1.85 −1.97 | 0.04 | −2.90 |
| Cu17 | 3.47 | −1.04 1.46 −2.97 | 0.12 | 0.35 |
| Br54 | 3.83 | 0.07 −0.77 3.75 | 0.04 | −0.06 |
| Br74 | 4.01 | 0.91 2.68 2.84 | 0.03 | −0.05 |
| Cr12 | 4.02 | 2.18 0.55 3.33 | 0.02 | 2.91 |
| Br34 | 4.05 | −3.18 0.38 −2.49 | 0.07 | 0.10 |
| Br53 | 4.41 | 1.12 −3.80 1.92 | 0.01 | 0.01 |
| Br56 | 4.45 | −1.05 −4.08 −1.45 | 0.04 | 0.09 |
| Br94 | 4.49 | 3.19 −2.79 −1.50 | 0.02 | 0.03 |

VASP's levels round the last filled one were these, in eV.

```
 spin component 1
 k-point     1 :       0.2300    0.1870    0.2080
  band No.  band energies     occupation
    479       1.1084      1.00000
    480       1.1390      1.00000
    481       1.5125      0.99998
    482       1.5335      0.99626
    483       1.5510      0.92483
    484       1.5675      0.60590
    485       2.1973      0.00000
    486       2.2593      0.00000
    487       2.3126      0.00000
    488       2.3491      0.00000
    489       3.0307      0.00000
    490       3.0577      0.00000
 spin component 2
 k-point     1 :       0.2300    0.1870    0.2080
  band No.  band energies     occupation
    477       1.1551      1.00000
    478       1.1673      1.00000
    479       1.2747      1.00000
    480       1.5196      0.99987
    481       1.5495      0.93879
    482       1.5562      0.85676
    483       1.5648      0.67761
    484       1.6896      0.00000
    485       2.2998      0.00000
    486       2.3342      0.00000
    487       2.3415      0.00000
    488       2.3809      0.00000
```

The mean potential at the atoms differs from the perfect cell's so that +0.013 eV is added to each, and the perfect cell's highest filled level, 1.559 eV, is taken away. The shares are from VASP's projections on the atoms.

| Spin | Band | Level (eV) | Filling | Atoms spanned | Largest shares |
|---|---|---|---|---|---|
| up | 484 | 0.02 | 0.61 | 16.2 | Cu25 14%, Cu21 10%, I109 9% |
| up | 485 | 0.65 | 0.00 | 4.4 | Cu18 41%, I108 16%, I97 14% |
| up | 486 | 0.71 | 0.00 | 4.6 | Cu23 41%, I100 15%, I105 13% |
| down | 482 | 0.01 | 0.86 | 22 | Cu23 11%, Cu18 9%, I105 7% |
| down | 483 | 0.02 | 0.68 | 19.3 | Cu18 12%, I97 8%, Cu24 8% |
| down | 484 | 0.14 | 0.00 | 3.7 | Cu19 49%, Br41 11%, Br55 10% |

The orbital that holds the hole, or part of it, spans 19.3 atoms and lies near the valence band's edge, so the hole has gone to the band. From this start the defect doesn't localise that carrier, so this isn't counted as a charge state of its own. The carrier is taken as free, which leaves out any weaker binding.

##### Charge 0

VASP printed this energy after each step of the relaxation, in eV, and then these last iterations.

```
   1 F= -.16846621E+04 E0= -.16846609E+04  d E =-.243342E-02  mag=     1.0000
   1 F= -.16848125E+04 E0= -.16848124E+04  d E =-.168481E+04  mag=     1.0000
   2 F= -.16848291E+04 E0= -.16848291E+04  d E =-.168483E+04  mag=     1.0000
   3 F= -.16848294E+04 E0= -.16848293E+04  d E =-.168483E+04  mag=     1.0000
   4 F= -.16848425E+04 E0= -.16848425E+04  d E =-.168484E+04  mag=     1.0000
   5 F= -.16848384E+04 E0= -.16848383E+04  d E =-.168484E+04  mag=     1.0000
   6 F= -.16848559E+04 E0= -.16848559E+04  d E =-.168486E+04  mag=     1.0000
   7 F= -.16848350E+04 E0= -.16848350E+04  d E =-.168483E+04  mag=     1.0000
   8 F= -.16848753E+04 E0= -.16848753E+04  d E =-.168488E+04  mag=     1.0000
   9 F= -.16848558E+04 E0= -.16848558E+04  d E =-.168486E+04  mag=     1.0000
  10 F= -.16848659E+04 E0= -.16848659E+04  d E =-.168487E+04  mag=     1.0000
  11 F= -.16848706E+04 E0= -.16848706E+04  d E =-.168487E+04  mag=     1.0000
  12 F= -.16848777E+04 E0= -.16848777E+04  d E =-.168488E+04  mag=     1.0000
  13 F= -.16848750E+04 E0= -.16848750E+04  d E =-.168487E+04  mag=     1.0000
  14 F= -.16848813E+04 E0= -.16848813E+04  d E =-.168488E+04  mag=     1.0000
  15 F= -.16848767E+04 E0= -.16848767E+04  d E =-.168488E+04  mag=     1.0000
  16 F= -.16848806E+04 E0= -.16848806E+04  d E =-.168488E+04  mag=     1.0000
  17 F= -.16848800E+04 E0= -.16848800E+04  d E =-.168488E+04  mag=     1.0000
  18 F= -.16848809E+04 E0= -.16848809E+04  d E =-.168488E+04  mag=     1.0000
  19 F= -.16848804E+04 E0= -.16848804E+04  d E =-.168488E+04  mag=     1.0000
   1 F= -.16848821E+04 E0= -.16848821E+04  d E =-.109046E-05  mag=     1.0000

       N       E                     dE             d eps       ncg     rms          rms(c)
DAV:   1    -0.168488208717E+04   -0.16849E+04   -0.45076E-04  1040   0.602E-02    0.121E-01
DAV:   2    -0.168488208782E+04   -0.64979E-06   -0.15481E-04  1040   0.384E-02    0.113E-01
DAV:   3    -0.168488207961E+04    0.82068E-05   -0.60667E-05  1040   0.272E-02
   1 F= -.16848821E+04 E0= -.16848821E+04  d E =-.109046E-05  mag=     1.0000

  free  energy   TOTEN  =     -1684.88207961 eV
  energy  without entropy=    -1684.88207852  energy(sigma->0) =    -1684.88207907
```

At this charge every ion could keep its nominal one. It started from PET-MAD's structure, slightly shaken. In 21 steps F fell by 0.22 eV, E0 ended at −1684.8821 eV, and the largest force ended at 0.078 eV/Å. The cell's moment is 1.00 μB, against 0.00 without the defect. The relaxation and the second sampling of k took 326 min of wall time on 16 CPU cores.

Its atoms are Cr 1 to 16, Cu 17 to 25, Zn 26 to 32, Br 33 to 96 and I 97 to 112. These are the relaxed atoms nearest to the defect, and any others that moved far, with the moments that VASP found in their spheres.

| Atom | From the defect (Å) | Offset x, y, z (Å) | Moved (Å) | Moment (μB) |
|---|---|---|---|---|
| Cu19 (the defect's) | 0.00 | 0.00 0.00 0.00 | 0.15 | 0.40 |
| Br75 | 2.33 | 2.17 −0.06 0.85 | 0.10 | 0.02 |
| Br55 | 2.34 | −1.95 −1.20 0.47 | 0.11 | 0.12 |
| Br41 | 2.38 | −0.75 2.18 −0.58 | 0.11 | 0.17 |
| Br36 | 2.59 | 0.19 −0.92 −2.42 | 0.01 | 0.05 |
| Cr6 | 3.43 | −2.10 −1.84 −1.98 | 0.02 | −2.90 |
| Cu17 | 3.47 | −1.02 1.44 −2.99 | 0.17 | 0.39 |
| Br54 | 3.81 | 0.07 −0.75 3.74 | 0.02 | −0.06 |
| Cr12 | 4.01 | 2.18 0.57 3.31 | 0.02 | 2.91 |
| Br74 | 4.03 | 0.92 2.71 2.84 | 0.04 | −0.05 |
| Br34 | 4.06 | −3.18 0.37 −2.49 | 0.04 | 0.10 |
| Br53 | 4.37 | 1.10 −3.79 1.89 | 0.01 | 0.01 |
| Br56 | 4.46 | −1.05 −4.08 −1.48 | 0.02 | 0.10 |
| Br94 | 4.48 | 3.16 −2.79 −1.53 | 0.01 | 0.03 |

VASP's levels round the last filled one were these, in eV.

```
 spin component 1
 k-point     1 :       0.2300    0.1870    0.2080
  band No.  band energies     occupation
    479       1.1629      1.00000
    480       1.1886      1.00000
    481       1.5294      1.00000
    482       1.5455      1.00000
    483       1.5528      1.00000
    484       1.5674      1.00000
    485       2.3661      0.00000
    486       2.3938      0.00000
    487       2.4122      0.00000
    488       2.4294      0.00000
    489       3.0290      0.00000
    490       3.0469      0.00000
 spin component 2
 k-point     1 :       0.2300    0.1870    0.2080
  band No.  band energies     occupation
    478       1.1940      1.00000
    479       1.3104      1.00000
    480       1.5258      1.00000
    481       1.5520      1.00000
    482       1.5613      1.00000
    483       1.5710      0.99999
    484       1.6928      0.00001
    485       2.3975      0.00000
    486       2.4197      0.00000
    487       2.4318      0.00000
    488       2.4465      0.00000
    489       3.0060      0.00000
```

The mean potential at the atoms differs from the perfect cell's so that −0.007 eV is added to each, and the perfect cell's highest filled level, 1.559 eV, is taken away. The shares are from VASP's projections on the atoms.

| Spin | Band | Level (eV) | Filling | Atoms spanned | Largest shares |
|---|---|---|---|---|---|
| up | 484 | 0.00 | 1.00 | 22.2 | Cu17 9%, Cu22 8%, Cu21 7% |
| up | 485 | 0.80 | 0.00 | 5.6 | Cu23 37%, I100 12%, I105 11% |
| down | 483 | 0.01 | 1.00 | 13.5 | Cu23 18%, I105 12%, I100 11% |
| down | 484 | 0.13 | 0.00 | 4 | Cu19 47%, Br41 11%, Br55 9% |

E_defect − E_perfect = −1684.8821 − (−1684.8980) = 0.016 eV.

With the second sampling of k the same atoms gave this.

```
   1 F= -.16849286E+04 E0= -.16849282E+04  d E =-.706535E-03  mag=     1.0000
```

There the difference is −1684.9282 − (−1684.9531) = 0.025 eV. The error bar is √(0.009² + 0.006²), which is rounded to 0.01 eV.

Against the pure elements, with E_F = 0, E_f = 0.016 + (−8.558) − (−10.538) = 2.00 ± 0.01 eV. It becomes 2.00 + (−2.25) − (−0.43) = 0.18 eV when Br-rich and 2.00 + (−1.96) − (−0.43) = 0.47 eV when Br-poor.

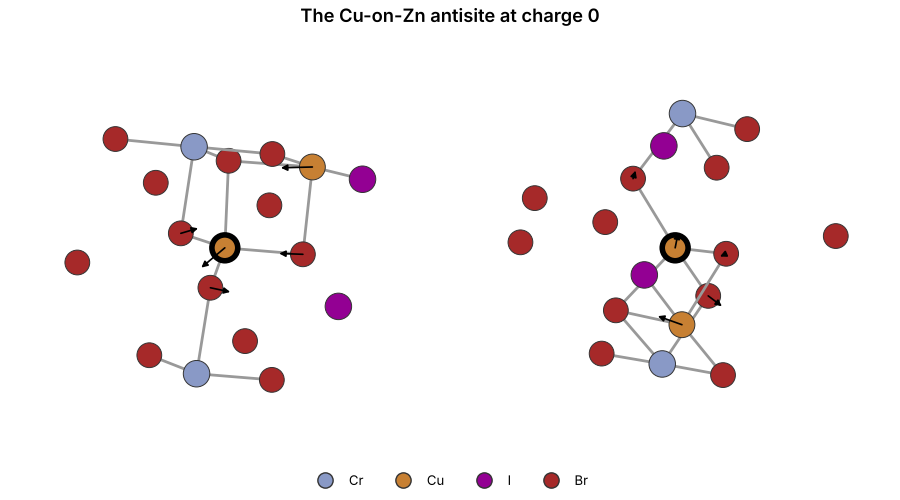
The relaxed atoms within 5.1 Å of the Cu-on-Zn antisite at charge 0, in two views. The defect's own atom has a thick black ring. An arrow starts at an atom's new place and shows the move that brought it there, 6 times enlarged, where that is over 0.1 Å.

##### Charge −1

VASP printed this energy after each step of the relaxation, in eV, and then these last iterations.

```
   1 F= -.16826035E+04 E0= -.16826028E+04  d E =-.145944E-02  mag=     0.1348
   1 F= -.16828043E+04 E0= -.16828018E+04  d E =-.168280E+04  mag=     0.1181
   2 F= -.16817909E+04 E0= -.16817895E+04  d E =-.168179E+04  mag=     0.0897
   3 F= -.16827832E+04 E0= -.16827821E+04  d E =-.168278E+04  mag=     0.0693
   4 F= -.16828433E+04 E0= -.16828416E+04  d E =-.168284E+04  mag=     0.0807
   5 F= -.16827754E+04 E0= -.16827740E+04  d E =-.168278E+04  mag=     0.0908
   6 F= -.16828568E+04 E0= -.16828547E+04  d E =-.168286E+04  mag=     0.1162
   7 F= -.16828002E+04 E0= -.16827995E+04  d E =-.168280E+04  mag=     0.0283
   8 F= -.16828564E+04 E0= -.16828549E+04  d E =-.168286E+04  mag=     0.0836
   9 F= -.16827881E+04 E0= -.16827880E+04  d E =-.168279E+04  mag=     0.0069
  10 F= -.16828478E+04 E0= -.16828475E+04  d E =-.168285E+04  mag=    -0.0022
  11 F= -.16827875E+04 E0= -.16827873E+04  d E =-.168279E+04  mag=    -0.0051
  12 F= -.16828433E+04 E0= -.16828429E+04  d E =-.168284E+04  mag=    -0.0067
  13 F= -.16827713E+04 E0= -.16827712E+04  d E =-.168277E+04  mag=    -0.0020
   1 F= -.16828462E+04 E0= -.16828460E+04  d E =-.263695E-03  mag=    -0.0092

       N       E                     dE             d eps       ncg     rms          rms(c)
DAV:   1    -0.168284611201E+04   -0.16828E+04   -0.36803E-03  1256   0.205E-01    0.175E-01
DAV:   2    -0.168284616356E+04   -0.51544E-04   -0.10579E-03  1072   0.974E-02    0.174E-01
DAV:   3    -0.168284615299E+04    0.10565E-04   -0.33079E-04  1040   0.648E-02
   1 F= -.16828462E+04 E0= -.16828460E+04  d E =-.263695E-03  mag=    -0.0092

  free  energy   TOTEN  =     -1682.84615299 eV
  energy  without entropy=    -1682.84588930  energy(sigma->0) =    -1682.84602114
```

It has 1 electron more than the nominal charges would give. It started from the perfect crystal's positions, with the bonds round one or two ions bent to hold the extra charge, slightly shaken. In 15 steps F fell by 0.24 eV, E0 ended at −1682.8460 eV, and the largest force ended at 0.194 eV/Å. The cell's moment is 0.00 μB, against 0.00 without the defect. The relaxation and the second sampling of k took 265 min of wall time on 16 CPU cores.

Its atoms are Cr 1 to 16, Cu 17 to 25, Zn 26 to 32, Br 33 to 96 and I 97 to 112. These are the relaxed atoms nearest to the defect, and any others that moved far, with the moments that VASP found in their spheres.

| Atom | From the defect (Å) | Offset x, y, z (Å) | Moved (Å) | Moment (μB) |
|---|---|---|---|---|
| Cu19 (the defect's) | 0.00 | 0.00 0.00 0.00 | 0.07 | −0.02 |
| Br75 | 2.35 | 2.12 −0.12 0.99 | 0.09 | −0.05 |
| Br55 | 2.37 | −1.91 −1.26 0.62 | 0.09 | 0.04 |
| Br41 | 2.44 | −0.70 2.27 −0.55 | 0.04 | 0.07 |
| Br36 | 2.52 | 0.24 −0.93 −2.33 | 0.04 | 0.03 |
| Cr6 | 3.29 | −2.05 −1.81 −1.82 | 0.08 | −2.90 |
| Cu17 | 3.38 | −0.98 1.48 −2.88 | 0.11 | 0.37 |
| Br54 | 3.93 | 0.05 −0.76 3.86 | 0.07 | −0.06 |
| Br34 | 3.94 | −3.14 0.40 −2.36 | 0.05 | 0.10 |
| Cr12 | 4.05 | 2.14 0.56 3.39 | 0.11 | 2.93 |
| Br74 | 4.10 | 0.92 2.72 2.93 | 0.07 | −0.05 |
| Br56 | 4.42 | −1.01 −4.08 −1.37 | 0.04 | 0.10 |
| Br53 | 4.45 | 1.16 −3.81 2.00 | 0.01 | 0.01 |
| Br94 | 4.47 | 3.22 −2.76 −1.41 | 0.04 | 0.03 |

These pairs are much closer than any of their kind in the perfect crystal: Cu–Cu at 3.38 Å.

VASP's levels round the last filled one were these, in eV.

```
 spin component 1
 k-point     1 :       0.2300    0.1870    0.2080
  band No.  band energies     occupation
    479       1.5716      1.00000
    480       1.6122      1.00000
    481       1.7961      1.00000
    482       2.0204      1.00000
    483       2.1240      1.00000
    484       2.2847      0.99704
    485       2.3645      0.00193
    486       2.3912      0.00000
    487       2.4163      0.00000
    488       2.4811      0.00000
    489       3.0119      0.00000
    490       3.0277      0.00000
 spin component 2
 k-point     1 :       0.2300    0.1870    0.2080
  band No.  band energies     occupation
    479       1.5395      1.00000
    480       1.6168      1.00000
    481       1.6909      1.00000
    482       2.0491      1.00000
    483       2.0965      1.00000
    484       2.2023      1.00000
    485       2.3672      0.00103
    486       2.3972      0.00000
    487       2.4336      0.00000
    488       2.6095      0.00000
    489       2.9406      0.00000
    490       2.9622      0.00000
```

The mean potential at the atoms differs from the perfect cell's so that −0.018 eV is added to each, and the perfect cell's highest filled level, 1.559 eV, is taken away. The shares are from VASP's projections on the atoms.

| Spin | Band | Level (eV) | Filling | Atoms spanned | Largest shares |
|---|---|---|---|---|---|
| up | 481 | 0.22 | 1.00 | 5.1 | Cu19 38%, Cu17 16%, I98 11% |
| up | 482 | 0.44 | 1.00 | 1.8 | Cu19 74%, Br36 6%, Br75 6% |
| up | 483 | 0.55 | 1.00 | 1.9 | Cu19 72%, Br55 7%, Br41 5% |
| up | 484 | 0.71 | 1.00 | 2.1 | Cu19 68%, Br41 7%, Br55 6% |
| up | 485 | 0.79 | 0.00 | 4.6 | Cu20 42%, I111 13%, I102 11% |
| down | 481 | 0.11 | 1.00 | 4.6 | Cu19 43%, Cu23 10%, I100 8% |
| down | 482 | 0.47 | 1.00 | 1.8 | Cu19 74%, Br36 7%, Br75 6% |
| down | 483 | 0.52 | 1.00 | 1.9 | Cu19 72%, Br55 7%, Br36 5% |
| down | 484 | 0.63 | 1.00 | 2.1 | Cu19 68%, Br41 8%, Br55 7% |
| down | 485 | 0.79 | 0.00 | 6.2 | Cu25 33%, Cu22 16%, I112 10% |

VASP's potentials at the atoms were these, in eV.

```
       1-159.9313       2-160.3037       3-159.9264       4-160.3345       5-160.0123
       6-159.8888       7-159.9868       8-160.3858       9-159.9731      10-160.2591
      11-160.0115      12-160.0280      13-160.0387      14-160.2839      15-160.0425
      16-160.3891      17 -74.2386      18 -74.3864      19 -72.6064      20 -74.4583
      21 -74.4291      22 -74.4641      23 -74.3094      24 -74.4450      25 -74.4815
      26 -42.4043      27 -42.4732      28 -42.2645      29 -42.4380      30 -42.4755
      31 -42.4718      32 -42.4482      33 -68.1575      34 -67.7273      35 -67.8629
      36 -67.8158      37 -68.1424      38 -68.2909      39 -68.1853      40 -67.9338
      41 -67.6527      42 -68.2403      43 -68.2483      44 -68.1583      45 -67.9887
      46 -68.2629      47 -68.3076      48 -68.2838      49 -68.1834      50 -67.9657
      51 -68.1312      52 -68.3326      53 -68.1645      54 -68.1903      55 -67.5212
      56 -67.7906      57 -68.0884      58 -68.2706      59 -68.2859      60 -68.3354
      61 -67.9752      62 -68.1216      63 -68.2385      64 -68.2583      65 -68.1614
      66 -67.9647      67 -68.1605      68 -68.3256      69 -68.1626      70 -68.3252
      71 -68.1674      72 -67.9294      73 -68.0827      74 -68.1096      75 -67.6623
      76 -68.2886      77 -68.0503      78 -68.3571      79 -68.2768      80 -68.2467
      81 -68.1894      82 -67.9303      83 -68.1863      84 -68.3271      85 -68.1983
      86 -68.3314      87 -68.1397      88 -67.9624      89 -68.0945      90 -68.2698
      91 -68.2840      92 -68.3259      93 -68.0840      94 -68.3197      95 -68.0257
      96 -68.1438      97 -98.3840      98 -98.2916      99 -98.2862     100 -98.3724
     101 -98.4187     102 -98.4528     103 -98.4534     104 -98.4514     105 -98.3380
     106 -98.4360     107 -98.4768     108 -98.4326     109 -98.4533     110 -98.4187
     111 -98.4971     112 -98.5182
```

The point-charge model gives +0.210 eV for the images. Beyond 6.68 Å the 68 far atoms' potentials differ from the model's by −0.046 V, with a scatter of 0.045 V. So E_corr = 0.210 − (−1)(−0.046) = +0.164 eV.

E_defect − E_perfect = −1682.8460 − (−1684.8980) = 2.052 eV.

With the second sampling of k the same atoms gave this.

```
   1 F= -.16829015E+04 E0= -.16829014E+04  d E =-.344864E-04  mag=     0.0000
```

There the difference is −1682.9014 − (−1684.9531) = 2.052 eV. The error bar is √(0.000² + 0.045² + 0.017²), which is rounded to 0.05 eV.

Against the pure elements, with E_F = 0, E_f = 2.052 + (0.164) + (−8.558) − (−10.538) + (−1)(1.574) = 2.62 ± 0.05 eV. It becomes 2.62 + (−2.25) − (−0.43) = 0.81 eV when Br-rich and 2.62 + (−1.96) − (−0.43) = 1.10 eV when Br-poor.

##### Its transition levels

Its lowest states cross where E_F = (2.62 − (2.00))/1 = 0.63 eV, from 0 to −1.

#### The Cu-on-Cr antisite, on site Cr1

##### Charge 0

VASP printed this energy after each step of the relaxation, in eV, and then these last iterations.

```
   1 F= -.16786248E+04 E0= -.16786218E+04  d E =-.587507E-02  mag=    -0.9310
   1 F= -.16788400E+04 E0= -.16788361E+04  d E =-.167884E+04  mag=    -5.4388
   2 F= -.16789047E+04 E0= -.16789008E+04  d E =-.167890E+04  mag=    -5.0340
   3 F= -.16789232E+04 E0= -.16789221E+04  d E =-.167892E+04  mag=    -5.2284
   4 F= -.16789311E+04 E0= -.16789300E+04  d E =-.167893E+04  mag=    -5.1195
   5 F= -.16789360E+04 E0= -.16789349E+04  d E =-.167894E+04  mag=    -5.0863
   6 F= -.16789397E+04 E0= -.16789388E+04  d E =-.167894E+04  mag=    -5.0443
   7 F= -.16789423E+04 E0= -.16789415E+04  d E =-.167894E+04  mag=    -5.0374
   8 F= -.16789451E+04 E0= -.16789442E+04  d E =-.167895E+04  mag=    -5.0078
   9 F= -.16789461E+04 E0= -.16789453E+04  d E =-.167895E+04  mag=    -4.9913
  10 F= -.16789431E+04 E0= -.16789422E+04  d E =-.167894E+04  mag=    -5.0013
  11 F= -.16789465E+04 E0= -.16789456E+04  d E =-.167895E+04  mag=    -4.9998
  12 F= -.16789449E+04 E0= -.16789440E+04  d E =-.167894E+04  mag=    -5.0019
  13 F= -.16789476E+04 E0= -.16789467E+04  d E =-.167895E+04  mag=    -5.0005
   1 F= -.16789480E+04 E0= -.16789471E+04  d E =-.178098E-02  mag=    -5.0000

       N       E                     dE             d eps       ncg     rms          rms(c)
...
DAV:   4    -0.167895949702E+04    0.66260E-01   -0.24279E-01  3432   0.232E+00    0.130E+00
DAV:   5    -0.167894971277E+04    0.97843E-02   -0.90432E-02  3216   0.138E+00    0.940E-01
DAV:   6    -0.167894864863E+04    0.10641E-02   -0.37185E-02  3496   0.775E-01    0.611E-01
DAV:   7    -0.167894751845E+04    0.11302E-02   -0.15381E-02  3128   0.611E-01    0.278E-01
DAV:   8    -0.167894787913E+04   -0.36068E-03   -0.67893E-03  3208   0.361E-01    0.292E-01
DAV:   9    -0.167894797896E+04   -0.99834E-04   -0.16595E-03  1880   0.230E-01
   1 F= -.16789480E+04 E0= -.16789471E+04  d E =-.178098E-02  mag=    -5.0000

  free  energy   TOTEN  =     -1678.94797896 eV
  energy  without entropy=    -1678.94619798  energy(sigma->0) =    -1678.94708847
```

It started from PET-MAD's structure, with the bonds round one or two ions bent to hold the extra charge, slightly shaken. In 15 steps F fell by 0.32 eV, E0 ended at −1678.9471 eV, and the largest force ended at 0.040 eV/Å. The cell's moment is −5.00 μB, against 0.00 without the defect. The relaxation and the second sampling of k took 205 min of wall time on 16 CPU cores.

Its atoms are Cr 1 to 15, Cu 16 to 24, Zn 25 to 32, Br 33 to 96 and I 97 to 112. These are the relaxed atoms nearest to the defect, and any others that moved far, with the moments that VASP found in their spheres.

| Atom | From the defect (Å) | Offset x, y, z (Å) | Moved (Å) | Moment (μB) |
|---|---|---|---|---|
| Cu16 (the defect's) | 0.00 | 0.00 0.00 0.00 | 0.03 | −0.31 |
| Br33 | 2.44 | 0.20 0.91 2.25 | 0.16 | −0.01 |
| Br74 | 2.49 | −2.02 −1.40 0.42 | 0.14 | −0.07 |
| I105 | 2.60 | −0.06 −0.58 −2.53 | 0.11 | −0.21 |
| I100 | 2.64 | 2.34 1.04 −0.66 | 0.08 | −0.20 |
| Br69 | 2.81 | −1.49 2.33 −0.48 | 0.29 | 0.01 |
| Br44 | 2.93 | 1.41 −2.49 0.64 | 0.36 | −0.03 |
| Cr10 | 3.73 | −1.13 3.03 1.84 | 0.12 | −2.92 |
| Cr11 | 3.75 | −0.79 −3.53 0.98 | 0.09 | 2.89 |
| Cu22 | 3.89 | 2.10 0.60 −3.22 | 0.03 | −0.20 |
| Br95 | 4.51 | −0.84 −2.81 3.42 | 0.02 | −0.04 |
| Br75 | 4.57 | −0.85 −4.24 −1.49 | 0.08 | −0.04 |
| Br48 | 4.71 | 1.02 4.37 1.45 | 0.05 | 0.05 |
| I107 | 4.75 | −3.48 1.89 2.62 | 0.04 | −0.02 |

VASP's levels round the last filled one were these, in eV.

```
 spin component 1
 k-point     1 :       0.2300    0.1870    0.2080
  band No.  band energies     occupation
    475       1.0930      1.00000
    476       1.1307      1.00000
    477       1.4289      1.00000
    478       1.5034      1.00000
    479       1.5093      1.00000
    480       1.5501      1.00000
    481       1.9854      0.00000
    482       2.1583      0.00000
    483       2.2821      0.00000
    484       2.3115      0.00000
    485       2.3833      0.00000
    486       2.4250      0.00000
 spin component 2
 k-point     1 :       0.2300    0.1870    0.2080
  band No.  band energies     occupation
    480       1.3161      1.00000
    481       1.3725      1.00000
    482       1.5031      1.00000
    483       1.5130      1.00000
    484       1.5532      1.00000
    485       1.6078      0.97267
    486       1.6622      0.02733
    487       2.3155      0.00000
    488       2.3761      0.00000
    489       2.4247      0.00000
    490       2.9568      0.00000
    491       2.9768      0.00000
```

The mean potential at the atoms differs from the perfect cell's so that +0.041 eV is added to each, and the perfect cell's highest filled level, 1.559 eV, is taken away. The shares are from VASP's projections on the atoms.

| Spin | Band | Level (eV) | Filling | Atoms spanned | Largest shares |
|---|---|---|---|---|---|
| up | 480 | 0.03 | 1.00 | 8.5 | Cu20 23%, I101 16%, I104 14% |
| up | 481 | 0.47 | 0.00 | 6.2 | Cu21 33%, Cu18 16%, I106 10% |
| up | 482 | 0.64 | 0.00 | 5.6 | Cu22 35%, I100 15%, I105 14% |
| down | 485 | 0.09 | 0.97 | 16.9 | I107 8%, Cu21 8%, Cu22 8% |
| down | 486 | 0.14 | 0.03 | 15.8 | Cu22 12%, I100 9%, I107 8% |

The orbital that holds the hole, or part of it, spans 15.8 atoms and lies near the valence band's edge, so the hole has gone to the band. From this start the defect doesn't localise that carrier, so this isn't counted as a charge state of its own. The carrier is taken as free, which leaves out any weaker binding.

##### Charge −1

VASP printed this energy after each step of the relaxation, in eV, and then these last iterations.

```
   1 F= -.16770219E+04 E0= -.16770194E+04  d E =-.500859E-02  mag=    -4.0835
   1 F= -.16772161E+04 E0= -.16772161E+04  d E =-.167722E+04  mag=    -4.1318
   2 F= -.16773166E+04 E0= -.16773166E+04  d E =-.167732E+04  mag=    -4.3792
   3 F= -.16771430E+04 E0= -.16771430E+04  d E =-.167714E+04  mag=    -3.9504
   4 F= -.16772847E+04 E0= -.16772847E+04  d E =-.167728E+04  mag=    -3.9997
   5 F= -.16772872E+04 E0= -.16772872E+04  d E =-.167729E+04  mag=    -3.9869
   6 F= -.16772761E+04 E0= -.16772761E+04  d E =-.167728E+04  mag=    -3.9922
   7 F= -.16772945E+04 E0= -.16772945E+04  d E =-.167729E+04  mag=    -3.9999
   8 F= -.16773030E+04 E0= -.16773030E+04  d E =-.167730E+04  mag=    -3.9987
   9 F= -.16773074E+04 E0= -.16773074E+04  d E =-.167731E+04  mag=    -4.0002
  10 F= -.16773105E+04 E0= -.16773105E+04  d E =-.167731E+04  mag=    -4.0008
  11 F= -.16773115E+04 E0= -.16773115E+04  d E =-.167731E+04  mag=    -3.9998
  12 F= -.16773099E+04 E0= -.16773099E+04  d E =-.167731E+04  mag=    -4.0009
   1 F= -.16773124E+04 E0= -.16773124E+04  d E =-.143568E-69  mag=    -4.0000

       N       E                     dE             d eps       ncg     rms          rms(c)
...
DAV:   5    -0.167731481510E+04   -0.12528E-01   -0.13547E-01  3112   0.895E-01    0.632E-01
DAV:   6    -0.167731503055E+04   -0.21545E-03   -0.13113E-02  3568   0.388E-01    0.455E-01
DAV:   7    -0.167731387148E+04    0.11591E-02   -0.33587E-03  2688   0.285E-01    0.314E-01
DAV:   8    -0.167731286324E+04    0.10082E-02   -0.24785E-03  2496   0.204E-01    0.152E-01
DAV:   9    -0.167731240580E+04    0.45744E-03   -0.15618E-03  1936   0.147E-01    0.767E-02
DAV:  10    -0.167731239863E+04    0.71667E-05   -0.17705E-03  1944   0.926E-02
   1 F= -.16773124E+04 E0= -.16773124E+04  d E =-.143568E-69  mag=    -4.0000

  free  energy   TOTEN  =     -1677.31239863 eV
  energy  without entropy=    -1677.31239863  energy(sigma->0) =    -1677.31239863
```

At this charge every ion could keep its nominal one. It started from the perfect crystal's positions, slightly shaken. In 14 steps F fell by 0.29 eV, E0 ended at −1677.3124 eV, and the largest force ended at 0.038 eV/Å. The cell's moment is −4.00 μB, against 0.00 without the defect. The relaxation and the second sampling of k took 200 min of wall time on 16 CPU cores.

Its atoms are Cr 1 to 15, Cu 16 to 24, Zn 25 to 32, Br 33 to 96 and I 97 to 112. These are the relaxed atoms nearest to the defect, and any others that moved far, with the moments that VASP found in their spheres.

| Atom | From the defect (Å) | Offset x, y, z (Å) | Moved (Å) | Moment (μB) |
|---|---|---|---|---|
| Cu16 (the defect's) | 0.00 | 0.00 0.00 0.00 | 0.08 | −0.40 |
| Br33 | 2.46 | 0.17 0.85 2.30 | 0.14 | −0.04 |
| Br74 | 2.55 | −2.03 −1.47 0.47 | 0.12 | −0.09 |
| I105 | 2.60 | −0.06 −0.62 −2.52 | 0.09 | −0.25 |
| I100 | 2.66 | 2.38 1.00 −0.61 | 0.06 | −0.25 |
| Br69 | 2.76 | −1.46 2.30 −0.46 | 0.29 | 0.02 |
| Br44 | 3.00 | 1.40 −2.56 0.68 | 0.37 | −0.03 |
| Cr10 | 3.69 | −1.13 2.97 1.88 | 0.10 | −2.94 |
| Cr11 | 3.80 | −0.80 −3.58 1.01 | 0.08 | 2.89 |
| Cu22 | 3.86 | 2.13 0.55 −3.17 | 0.06 | −0.35 |
| Br95 | 4.57 | −0.84 −2.86 3.46 | 0.03 | −0.04 |
| Br75 | 4.62 | −0.86 −4.30 −1.45 | 0.07 | −0.04 |
| Br48 | 4.69 | 1.03 4.33 1.47 | 0.07 | 0.05 |
| I107 | 4.72 | −3.49 1.82 2.61 | 0.04 | 0.18 |

On the way, 1 of the magnetic ions' moments turned over, so this energy also has that change of spin order in it.

VASP's levels round the last filled one were these, in eV.

```
 spin component 1
 k-point     1 :       0.2300    0.1870    0.2080
  band No.  band energies     occupation
    476       1.3072      1.00000
    477       1.4184      1.00000
    478       1.4483      1.00000
    479       1.5360      1.00000
    480       1.5937      1.00000
    481       1.7383      1.00000
    482       2.2898      0.00000
    483       2.3305      0.00000
    484       2.3832      0.00000
    485       2.5825      0.00000
    486       2.6688      0.00000
    487       2.9545      0.00000
 spin component 2
 k-point     1 :       0.2300    0.1870    0.2080
  band No.  band energies     occupation
    480       1.4230      1.00000
    481       1.4635      1.00000
    482       1.5202      1.00000
    483       1.5298      1.00000
    484       1.6918      1.00000
    485       1.7427      1.00000
    486       2.2828      0.00000
    487       2.3229      0.00000
    488       2.4172      0.00000
    489       2.4571      0.00000
    490       2.9057      0.00000
    491       2.9370      0.00000
```

The mean potential at the atoms differs from the perfect cell's so that +0.024 eV is added to each, and the perfect cell's highest filled level, 1.559 eV, is taken away. The shares are from VASP's projections on the atoms.

| Spin | Band | Level (eV) | Filling | Atoms spanned | Largest shares |
|---|---|---|---|---|---|
| up | 481 | 0.20 | 1.00 | 3.1 | Cu16 52%, Br69 17%, Br44 14% |
| up | 482 | 0.75 | 0.00 | 3.7 | Cu19 47%, I111 14%, I102 13% |
| down | 484 | 0.16 | 1.00 | 6.6 | Cu22 23%, I105 21%, I100 20% |
| down | 485 | 0.21 | 1.00 | 7 | Cu16 25%, I100 17%, I105 16% |
| down | 486 | 0.75 | 0.00 | 3.9 | Cu24 46%, I112 14%, I109 12% |

VASP's potentials at the atoms were these, in eV.

```
       1-160.3294       2-160.0340       3-160.3974       4-160.0871       5-160.2766
       6-159.9794       7-160.4424       8-160.0184       9-160.3427      10-159.7652
      11-160.0050      12-160.1021      13-160.3048      14-160.0898      15-160.3606
      16 -74.1050      17 -74.3878      18 -74.4588      19 -74.5701      20 -74.5363
      21 -74.4095      22 -74.3041      23 -74.5376      24 -74.5698      25 -42.4017
      26 -42.5055      27 -42.5319      28 -42.4088      29 -42.4560      30 -42.4815
      31 -42.5013      32 -42.5081      33 -67.7612      34 -67.9619      35 -68.1498
      36 -68.3160      37 -68.2218      38 -68.3848      39 -68.2069      40 -67.9923
      41 -68.0399      42 -68.2706      43 -68.3038      44 -67.1627      45 -68.1025
      46 -68.3725      47 -68.3253      48 -68.1732      49 -68.2787      50 -68.0373
      51 -68.2168      52 -68.3982      53 -68.2417      54 -68.1190      55 -68.1503
      56 -68.0098      57 -68.1645      58 -68.3538      59 -68.2779      60 -68.3562
      61 -68.0886      62 -68.3341      63 -68.3297      64 -68.3291      65 -68.2339
      66 -67.9560      67 -68.1835      68 -68.3273      69 -67.1979      70 -68.1729
      71 -68.1833      72 -67.9382      73 -68.0509      74 -67.6990      75 -68.1145
      76 -68.3420      77 -68.0448      78 -68.3329      79 -68.3168      80 -68.3126
      81 -68.2287      82 -68.0365      83 -68.1997      84 -68.4049      85 -68.2865
      86 -68.3474      87 -68.1636      88 -68.0234      89 -68.1203      90 -68.3034
      91 -68.3566      92 -68.3895      93 -68.1622      94 -68.3849      95 -68.1496
      96 -68.1030      97 -98.4521      98 -98.4383      99 -98.4751     100 -98.2647
     101 -98.5112     102 -98.5311     103 -98.4926     104 -98.5537     105 -98.2970
     106 -98.2877     107 -98.4000     108 -98.4810     109 -98.5313     110 -98.4731
     111 -98.5637     112 -98.5718
```

The point-charge model gives +0.210 eV for the images. Beyond 6.68 Å the 66 far atoms' potentials differ from the model's by +0.012 V, with a scatter of 0.032 V. So E_corr = 0.210 − (−1)(0.012) = +0.222 eV.

E_defect − E_perfect = −1677.3124 − (−1684.8980) = 7.586 eV.

With the second sampling of k the same atoms gave this.

```
   1 F= -.16771241E+04 E0= -.16771241E+04  d E =-.708936E-17  mag=    -4.0002
```

There the difference is −1677.1240 − (−1684.9531) = 7.829 eV. The error bar is √(0.244² + 0.032² + 0.008²), which is rounded to 0.25 eV.

Against the pure elements, with E_F = 0, E_f = 7.586 + (0.222) + (−11.958) − (−10.538) + (−1)(1.574) = 4.81 ± 0.25 eV. It becomes 4.81 + (−4.66) − (−0.43) = 0.59 eV when Br-rich and 4.81 + (−4.23) − (−0.43) = 1.02 eV when Br-poor.

##### Its transition levels

Only charge −1 counts as a state of its own, so no level is found.

#### The I vacancy, on site I2

##### Charge +1

VASP printed this energy after each step of the relaxation, in eV, and then these last iterations.

```
   1 F= -.16606933E+04 E0= -.16606885E+04  d E =-.949286E-02  mag=    -0.0000
   1 F= -.16608739E+04 E0= -.16608697E+04  d E =-.166087E+04  mag=    -0.0000
   2 F= -.16609220E+04 E0= -.16609172E+04  d E =-.166092E+04  mag=     0.0000
   3 F= -.16609477E+04 E0= -.16609428E+04  d E =-.166095E+04  mag=     0.0000
   4 F= -.16609611E+04 E0= -.16609567E+04  d E =-.166096E+04  mag=    -0.0000
   5 F= -.16609603E+04 E0= -.16609558E+04  d E =-.166096E+04  mag=    -0.0000
   6 F= -.16609633E+04 E0= -.16609586E+04  d E =-.166096E+04  mag=    -0.0000
   7 F= -.16609595E+04 E0= -.16609546E+04  d E =-.166096E+04  mag=     0.0000
   8 F= -.16609620E+04 E0= -.16609575E+04  d E =-.166096E+04  mag=     0.0000
   9 F= -.16609642E+04 E0= -.16609599E+04  d E =-.166096E+04  mag=    -0.0000
  10 F= -.16609666E+04 E0= -.16609618E+04  d E =-.166097E+04  mag=    -0.0000
  11 F= -.16609651E+04 E0= -.16609602E+04  d E =-.166097E+04  mag=    -0.0000
  12 F= -.16609662E+04 E0= -.16609617E+04  d E =-.166097E+04  mag=    -0.0000
   1 F= -.16609666E+04 E0= -.16609626E+04  d E =-.801199E-02  mag=    -0.0000

       N       E                     dE             d eps       ncg     rms          rms(c)
DAV:   1    -0.166096955333E+04   -0.16610E+04   -0.40500E-03  1440   0.533E-01    0.804E-01
DAV:   2    -0.166098507313E+04   -0.15520E-01   -0.33699E-02  2216   0.226E+00    0.300E+00
DAV:   3    -0.166095325433E+04    0.31819E-01   -0.26637E-02  2592   0.175E+00    0.684E-01
DAV:   4    -0.166096637827E+04   -0.13124E-01   -0.83808E-03  2400   0.562E-01    0.295E-01
DAV:   5    -0.166096673122E+04   -0.35295E-03   -0.22007E-03  1624   0.102E-01    0.283E-01
DAV:   6    -0.166096656827E+04    0.16295E-03   -0.13185E-04  1088   0.596E-02
   1 F= -.16609666E+04 E0= -.16609626E+04  d E =-.801199E-02  mag=    -0.0000

  free  energy   TOTEN  =     -1660.96656827 eV
  energy  without entropy=    -1660.95855629  energy(sigma->0) =    -1660.96256228
```

It started from the perfect crystal's positions, slightly shaken. In 14 steps F fell by 0.27 eV, E0 ended at −1660.9626 eV, and the largest force ended at 0.105 eV/Å. The cell's moment is 0.00 μB, against 0.00 without the defect. The relaxation and the second sampling of k took 69 min of wall time on 16 CPU cores.

Its atoms are Cr 1 to 16, Cu 17 to 24, Zn 25 to 32, Br 33 to 96 and I 97 to 111. These are the relaxed atoms nearest to the defect, and any others that moved far, with the moments that VASP found in their spheres.

| Atom | From the defect (Å) | Offset x, y, z (Å) | Moved (Å) | Moment (μB) |
|---|---|---|---|---|
| Cr3 | 2.91 | 2.56 1.17 −0.71 | 0.19 | −3.19 |
| Cu17 | 2.93 | 0.32 0.56 2.86 | 0.30 | 0.17 |
| I98 | 3.46 | 2.37 1.64 1.92 | 0.15 | 0.08 |
| Br34 | 3.54 | −1.71 −0.67 3.03 | 0.14 | 0.05 |
| Br38 | 3.65 | 1.17 3.24 −1.21 | 0.07 | 0.05 |
| Br37 | 3.67 | 2.10 0.21 −3.00 | 0.11 | −0.01 |
| Br35 | 3.77 | −0.88 −3.49 1.11 | 0.07 | 0.04 |
| I99 | 3.78 | −1.74 −0.74 −3.28 | 0.03 | −0.20 |
| Br65 | 3.80 | 3.66 −1.03 −0.20 | 0.05 | 0.00 |
| Br45 | 3.90 | −1.41 2.83 2.29 | 0.04 | −0.06 |
| Br33 | 4.01 | −3.88 −1.00 −0.24 | 0.03 | 0.00 |
| Br36 | 4.07 | 1.63 −1.94 3.18 | 0.07 | 0.03 |
| Br48 | 4.10 | −3.06 2.46 −1.16 | 0.02 | 0.05 |
| Br42 | 4.12 | 1.34 −3.25 −2.14 | 0.03 | −0.06 |

VASP's levels round the last filled one were these, in eV.

```
 spin component 1
 k-point     1 :       0.2300    0.1870    0.2080
  band No.  band energies     occupation
    475       1.1027      1.00000
    476       1.1677      1.00000
    477       1.1963      1.00000
    478       1.3963      1.00000
    479       1.4618      0.99886
    480       1.4931      0.79889
    481       1.5167      0.20225
    482       2.2851      0.00000
    483       2.3248      0.00000
    484       2.3636      0.00000
    485       2.8957      0.00000
    486       2.9239      0.00000
 spin component 2
 k-point     1 :       0.2300    0.1870    0.2080
  band No.  band energies     occupation
    475       1.1675      1.00000
    476       1.2839      1.00000
    477       1.4064      1.00000
    478       1.4405      1.00000
    479       1.4933      1.00000
    480       1.6179      1.00000
    481       1.7922      0.00000
    482       2.0696      0.00000
    483       2.1155      0.00000
    484       2.2240      0.00000
    485       2.2443      0.00000
    486       2.8552      0.00000
```

The mean potential at the atoms differs from the perfect cell's so that +0.117 eV is added to each, and the perfect cell's highest filled level, 1.559 eV, is taken away. The shares are from VASP's projections on the atoms.

| Spin | Band | Level (eV) | Filling | Atoms spanned | Largest shares |
|---|---|---|---|---|---|
| up | 480 | 0.05 | 0.80 | 12.4 | Cu21 18%, I105 12%, Cu17 11% |
| up | 481 | 0.08 | 0.20 | 13.2 | I110 13%, Cu19 13%, I111 10% |
| down | 480 | 0.18 | 1.00 | 4 | Cu17 41%, Cr3 26%, Br34 7% |
| down | 481 | 0.35 | 0.00 | 6.2 | Cu19 32%, Cu24 17%, I101 10% |
| down | 482 | 0.63 | 0.00 | 6.7 | Cu24 30%, Cu19 13%, I111 12% |
| down | 483 | 0.67 | 0.00 | 3.9 | Cr3 43%, Cu17 23%, Br80 9% |

The defect, or an ion beside it, has taken one or more electrons from the host, each of which leaves a hole. The orbital that holds the hole, or part of it, spans 12.4 atoms and lies near the valence band's edge, so the hole has gone to the band. From this start the defect doesn't localise that carrier, so this isn't counted as a charge state of its own. The carrier is taken as free, which leaves out any weaker binding.

##### Charge 0

VASP printed this energy after each step of the relaxation, in eV, and then these last iterations.

```
   1 F= -.16578549E+04 E0= -.16578549E+04  d E =-.325569E-26  mag=    -1.0004
   1 F= -.16590817E+04 E0= -.16590817E+04  d E =-.165908E+04  mag=    -0.9998
   2 F= -.16594422E+04 E0= -.16594422E+04  d E =-.165944E+04  mag=    -1.0002
   3 F= -.16594792E+04 E0= -.16594792E+04  d E =-.165948E+04  mag=    -1.0002
   4 F= -.16595007E+04 E0= -.16595007E+04  d E =-.165950E+04  mag=    -0.9998
   5 F= -.16595057E+04 E0= -.16595057E+04  d E =-.165951E+04  mag=    -1.0001
   6 F= -.16595099E+04 E0= -.16595099E+04  d E =-.165951E+04  mag=    -0.9999
   7 F= -.16595104E+04 E0= -.16595104E+04  d E =-.165951E+04  mag=    -0.9999
   8 F= -.16595116E+04 E0= -.16595116E+04  d E =-.165951E+04  mag=    -1.0000
   9 F= -.16595095E+04 E0= -.16595095E+04  d E =-.165951E+04  mag=    -0.9999
  10 F= -.16595121E+04 E0= -.16595121E+04  d E =-.165951E+04  mag=    -1.0002
  11 F= -.16595115E+04 E0= -.16595115E+04  d E =-.165951E+04  mag=    -1.0000
  12 F= -.16595113E+04 E0= -.16595113E+04  d E =-.165951E+04  mag=    -1.0000
  13 F= -.16595113E+04 E0= -.16595113E+04  d E =-.165951E+04  mag=    -0.9999
   1 F= -.16595129E+04 E0= -.16595129E+04  d E =-.838827E-16  mag=    -1.0000

       N       E                     dE             d eps       ncg     rms          rms(c)
...
DAV:   2    -0.165963104364E+04    0.15785E-01   -0.73402E-01  2896   0.309E+00    0.238E+00
DAV:   3    -0.165956326524E+04    0.67778E-01   -0.80920E-02  3032   0.215E+00    0.157E+00
DAV:   4    -0.165951093484E+04    0.52330E-01   -0.13913E-01  3064   0.145E+00    0.656E-01
DAV:   5    -0.165951169877E+04   -0.76393E-03   -0.70206E-02  3088   0.738E-01    0.410E-01
DAV:   6    -0.165951306067E+04   -0.13619E-02   -0.17410E-02  3536   0.270E-01    0.339E-01
DAV:   7    -0.165951286492E+04    0.19575E-03   -0.17230E-03  1920   0.174E-01
   1 F= -.16595129E+04 E0= -.16595129E+04  d E =-.838827E-16  mag=    -1.0000

  free  energy   TOTEN  =     -1659.51286492 eV
  energy  without entropy=    -1659.51286492  energy(sigma->0) =    -1659.51286492
```

It has 1 electron more than the nominal charges would give. It started from PET-MAD's structure, with the bonds round one or two ions bent to hold the extra charge, slightly shaken. In 15 steps F fell by 1.66 eV, E0 ended at −1659.5129 eV, and the largest force ended at 0.057 eV/Å. The cell's moment is −1.00 μB, against 0.00 without the defect. The relaxation and the second sampling of k took 150 min of wall time on 16 CPU cores.

Its atoms are Cr 1 to 16, Cu 17 to 24, Zn 25 to 32, Br 33 to 96 and I 97 to 111. These are the relaxed atoms nearest to the defect, and any others that moved far, with the moments that VASP found in their spheres.

| Atom | From the defect (Å) | Offset x, y, z (Å) | Moved (Å) | Moment (μB) |
|---|---|---|---|---|
| Cr3 | 2.92 | 2.57 1.18 −0.71 | 0.19 | −3.26 |
| Cu17 | 2.96 | 0.33 0.56 2.89 | 0.32 | 0.27 |
| I98 | 3.48 | 2.38 1.64 1.93 | 0.15 | 0.09 |
| Br34 | 3.55 | −1.70 −0.66 3.04 | 0.13 | 0.06 |
| Br37 | 3.67 | 2.09 0.21 −3.01 | 0.12 | −0.01 |
| Br38 | 3.67 | 1.18 3.27 −1.20 | 0.06 | 0.05 |
| Br35 | 3.76 | −0.88 −3.48 1.11 | 0.06 | 0.04 |
| I99 | 3.78 | −1.74 −0.73 −3.27 | 0.03 | −0.20 |
| Br65 | 3.82 | 3.67 −1.04 −0.21 | 0.05 | 0.00 |
| Br45 | 3.90 | −1.40 2.84 2.28 | 0.04 | −0.05 |
| Br33 | 4.01 | −3.88 −1.00 −0.24 | 0.02 | 0.00 |
| Br36 | 4.08 | 1.64 −1.94 3.19 | 0.06 | 0.04 |
| Br48 | 4.10 | −3.06 2.47 −1.15 | 0.01 | 0.05 |
| Br42 | 4.11 | 1.34 −3.24 −2.15 | 0.03 | −0.05 |

VASP's levels round the last filled one were these, in eV.

```
 spin component 1
 k-point     1 :       0.2300    0.1870    0.2080
  band No.  band energies     occupation
    475       1.0608      1.00000
    476       1.0764      1.00000
    477       1.2064      1.00000
    478       1.4260      1.00000
    479       1.4436      1.00000
    480       1.4557      1.00000
    481       2.2691      0.00000
    482       2.2920      0.00000
    483       2.3154      0.00000
    484       2.3331      0.00000
    485       2.9076      0.00000
    486       2.9197      0.00000
 spin component 2
 k-point     1 :       0.2300    0.1870    0.2080
  band No.  band energies     occupation
    476       1.2154      1.00000
    477       1.4008      1.00000
    478       1.4230      1.00000
    479       1.4320      1.00000
    480       1.4533      1.00000
    481       1.5680      1.00000
    482       2.0409      0.00000
    483       2.2952      0.00000
    484       2.3188      0.00000
    485       2.3328      0.00000
    486       2.8741      0.00000
    487       2.9013      0.00000
```

The mean potential at the atoms differs from the perfect cell's so that +0.095 eV is added to each, and the perfect cell's highest filled level, 1.559 eV, is taken away. The shares are from VASP's projections on the atoms.

| Spin | Band | Level (eV) | Filling | Atoms spanned | Largest shares |
|---|---|---|---|---|---|
| up | 480 | −0.01 | 1.00 | 13.3 | Cu20 17%, I100 12%, I103 11% |
| up | 481 | 0.81 | 0.00 | 4.9 | Cu18 40%, I107 13%, I97 11% |
| down | 481 | 0.10 | 1.00 | 4.2 | Cu17 34%, Cr3 34%, Br80 6% |
| down | 482 | 0.58 | 0.00 | 4.1 | Cr3 35%, Cu17 32%, Br80 8% |

E_defect − E_perfect = −1659.5129 − (−1684.8980) = 25.385 eV.

With the second sampling of k the same atoms gave this.

```
   1 F= -.16595691E+04 E0= -.16595691E+04  d E =-.114285E-19  mag=    -0.9938
```

There the difference is −1659.5691 − (−1684.9531) = 25.384 eV. The error bar is √(0.001² + 0.003²), which is rounded to 0.01 eV.

Against the pure elements, with E_F = 0, E_f = 25.385 + (−24.341) = 1.04 ± 0.01 eV. It becomes 1.04 + (0.05) = 1.09 eV when Br-rich and 1.04 + (0.05) = 1.09 eV when Br-poor.

##### Charge −1

VASP printed this energy after each step of the relaxation, in eV, and then these last iterations.

```
   1 F= -.16565493E+04 E0= -.16565447E+04  d E =-.911590E-02  mag=     0.1328
   1 F= -.16571560E+04 E0= -.16571529E+04  d E =-.165716E+04  mag=    -0.3505
   2 F= -.16570799E+04 E0= -.16570796E+04  d E =-.165708E+04  mag=    -0.6851
   3 F= -.16573030E+04 E0= -.16572978E+04  d E =-.165730E+04  mag=    -1.6532
   4 F= -.16573514E+04 E0= -.16573471E+04  d E =-.165735E+04  mag=    -1.7406
   5 F= -.16573561E+04 E0= -.16573525E+04  d E =-.165736E+04  mag=    -1.7981
   6 F= -.16573661E+04 E0= -.16573618E+04  d E =-.165737E+04  mag=    -1.7636
   7 F= -.16573674E+04 E0= -.16573631E+04  d E =-.165737E+04  mag=    -1.7696
   8 F= -.16573698E+04 E0= -.16573658E+04  d E =-.165737E+04  mag=    -1.7783
   9 F= -.16573687E+04 E0= -.16573649E+04  d E =-.165737E+04  mag=    -1.8051
  10 F= -.16573696E+04 E0= -.16573656E+04  d E =-.165737E+04  mag=    -1.8242
  11 F= -.16573582E+04 E0= -.16573546E+04  d E =-.165736E+04  mag=    -1.8307
  12 F= -.16573510E+04 E0= -.16573481E+04  d E =-.165735E+04  mag=    -1.8453
  13 F= -.16572751E+04 E0= -.16572737E+04  d E =-.165728E+04  mag=    -1.9007
   1 F= -.16572751E+04 E0= -.16572723E+04  d E =-.571923E-02  mag=    -1.9179
   1 F= -.16573699E+04 E0= -.16573652E+04  d E =-.934685E-02  mag=    -1.7742

       N       E                     dE             d eps       ncg     rms          rms(c)
DAV:   1    -0.165737262618E+04   -0.16574E+04   -0.21024E-02  1384   0.235E-01    0.188E+00
DAV:   2    -0.165736918774E+04    0.34384E-02   -0.46680E-03  1192   0.202E-01    0.762E-01
DAV:   3    -0.165736987722E+04   -0.68948E-03   -0.16485E-03  1120   0.115E-01
   1 F= -.16573699E+04 E0= -.16573652E+04  d E =-.934685E-02  mag=    -1.7742

  free  energy   TOTEN  =     -1657.36987722 eV
  energy  without entropy=    -1657.36053037  energy(sigma->0) =    -1657.36520379
```

It has 2 electrons more than the nominal charges would give. It started from the perfect crystal's positions, with the bonds round one or two ions bent to hold the extra charge, slightly shaken. In 16 steps F fell by 0.82 eV, E0 ended at −1657.3652 eV, and the largest force ended at 0.066 eV/Å. The cell's moment is −1.70 μB, against 0.00 without the defect. The relaxation and the second sampling of k took 229 min of wall time on 16 CPU cores.

Its atoms are Cr 1 to 16, Cu 17 to 24, Zn 25 to 32, Br 33 to 96 and I 97 to 111. These are the relaxed atoms nearest to the defect, and any others that moved far, with the moments that VASP found in their spheres.

| Atom | From the defect (Å) | Offset x, y, z (Å) | Moved (Å) | Moment (μB) |
|---|---|---|---|---|
| Cr3 | 2.87 | 2.53 1.14 −0.72 | 0.15 | −3.48 |
| Cu17 | 2.95 | 0.30 0.57 2.88 | 0.32 | 0.18 |
| I98 | 3.47 | 2.37 1.61 1.95 | 0.16 | 0.05 |
| Br34 | 3.56 | −1.71 −0.69 3.04 | 0.12 | 0.05 |
| Br38 | 3.70 | 1.18 3.29 −1.22 | 0.05 | 0.05 |
| Br37 | 3.71 | 2.10 0.18 −3.05 | 0.11 | −0.02 |
| I99 | 3.78 | −1.74 −0.73 −3.27 | 0.03 | −0.19 |
| Br35 | 3.79 | −0.89 −3.51 1.11 | 0.05 | 0.04 |
| Br65 | 3.83 | 3.66 −1.09 −0.22 | 0.09 | −0.01 |
| Br45 | 3.89 | −1.39 2.84 2.27 | 0.05 | −0.05 |
| Br33 | 4.01 | −3.88 −1.00 −0.24 | 0.03 | 0.00 |
| Br48 | 4.09 | −3.07 2.46 −1.15 | 0.01 | 0.05 |
| Br36 | 4.11 | 1.63 −1.99 3.20 | 0.02 | 0.04 |
| Br42 | 4.13 | 1.34 −3.26 −2.15 | 0.05 | −0.05 |

VASP's levels round the last filled one were these, in eV.

```
 spin component 1
 k-point     1 :       0.2300    0.1870    0.2080
  band No.  band energies     occupation
    475       1.3869      1.00000
    476       1.4111      1.00000
    477       1.4259      1.00000
    478       1.4668      1.00000
    479       1.5281      1.00000
    480       1.7681      1.00000
    481       2.2571      0.14376
    482       2.2765      0.00745
    483       2.2981      0.00004
    484       2.3113      0.00000
    485       2.8696      0.00000
    486       2.8887      0.00000
 spin component 2
 k-point     1 :       0.2300    0.1870    0.2080
  band No.  band energies     occupation
    477       1.4404      1.00000
    478       1.5009      1.00000
    479       1.5278      1.00000
    480       1.6015      1.00000
    481       1.7861      1.00000
    482       2.2308      0.78656
    483       2.2638      0.06216
    484       2.2981      0.00004
    485       2.3127      0.00000
    486       2.8734      0.00000
    487       2.9035      0.00000
    488       2.9598      0.00000
```

The mean potential at the atoms differs from the perfect cell's so that +0.068 eV is added to each, and the perfect cell's highest filled level, 1.559 eV, is taken away. The shares are from VASP's projections on the atoms.

| Spin | Band | Level (eV) | Filling | Atoms spanned | Largest shares |
|---|---|---|---|---|---|
| up | 480 | 0.28 | 1.00 | 2.5 | Cu17 61%, Br41 10%, I98 9% |
| up | 481 | 0.77 | 0.14 | 8.5 | Cu23 23%, Cu19 21%, I102 7% |
| down | 480 | 0.11 | 1.00 | 2 | Cu17 70%, Br36 6%, I98 5% |
| down | 481 | 0.30 | 1.00 | 2.8 | Cr3 56%, Cu17 18%, Br80 11% |
| down | 482 | 0.74 | 0.79 | 3.8 | Cu17 48%, Cr3 13%, Cu20 8% |
| down | 483 | 0.77 | 0.06 | 5.3 | Cu24 38%, I111 12%, I108 10% |

Some of these orbitals are only partly filled, so a further distortion or another spin state could lower the energy.

VASP's potentials at the atoms were these, in eV.

```
       1-160.0796       2-160.3797       3-157.9200       4-160.4702       5-160.1246
       6-160.3096       7-160.1290       8-160.2971       9-160.0038      10-160.3800
      11-160.1214      12-160.4709      13-160.0650      14-160.4007      15-160.1379
      16-160.4881      17 -73.1210      18 -74.5197      19 -74.5169      20 -74.3710
      21 -74.5115      22 -74.5914      23 -74.4960      24 -74.5271      25 -42.4628
      26 -42.5354      27 -42.5365      28 -42.5556      29 -42.5811      30 -42.5242
      31 -42.5702      32 -42.5853      33 -68.2809      34 -67.9180      35 -68.2283
      36 -68.3757      37 -67.9853      38 -68.0408      39 -68.2372      40 -68.0398
      41 -67.8879      42 -68.3427      43 -68.3919      44 -68.4129      45 -68.1249
      46 -68.4131      47 -68.2938      48 -68.3747      49 -68.3256      50 -68.0609
      51 -68.2493      52 -68.4125      53 -68.2888      54 -68.4282      55 -68.1984
      56 -68.0068      57 -68.1788      58 -68.2600      59 -68.3954      60 -68.4271
      61 -68.1557      62 -68.4171      63 -68.3878      64 -68.3818      65 -67.9877
      66 -68.0575      67 -68.2844      68 -68.4472      69 -68.3071      70 -68.4221
      71 -68.2561      72 -68.0402      73 -68.2026      74 -68.3310      75 -68.3324
      76 -68.3446      77 -68.1734      78 -68.4065      79 -68.3908      80 -67.7720
      81 -68.3123      82 -68.0578      83 -68.2521      84 -68.4449      85 -68.3325
      86 -68.4386      87 -68.2896      88 -68.0745      89 -68.1850      90 -68.3791
      91 -68.3092      92 -68.3428      93 -68.2033      94 -68.4548      95 -68.3832
      96 -68.3736      97 -98.4475      98 -97.8169      99 -98.4760     100 -98.4832
     101 -98.5314     102 -98.5682     103 -98.5145     104 -98.4758     105 -98.5241
     106 -98.5702     107 -98.5128     108 -98.5143     109 -98.5241     110 -98.5740
     111 -98.5510
```

The point-charge model gives +0.210 eV for the images. Beyond 6.68 Å the 65 far atoms' potentials differ from the model's by +0.053 V, with a scatter of 0.061 V. So E_corr = 0.210 − (−1)(0.053) = +0.263 eV.

E_defect − E_perfect = −1657.3652 − (−1684.8980) = 27.533 eV.

With the second sampling of k the same atoms gave this.

```
   1 F= -.16574290E+04 E0= -.16574247E+04  d E =-.852321E-02  mag=    -1.7849
```

There the difference is −1657.4247 − (−1684.9531) = 27.528 eV. The error bar is √(0.004² + 0.061² + 0.004²), which is rounded to 0.06 eV.

Against the pure elements, with E_F = 0, E_f = 27.533 + (0.263) + (−24.341) + (−1)(1.574) = 1.88 ± 0.06 eV. It becomes 1.88 + (0.05) = 1.93 eV when Br-rich and 1.88 + (0.05) = 1.93 eV when Br-poor.

##### Its transition levels

Of these states, that at 0 is lowest for every Fermi level in the gap.

#### The I interstitial, from void 8

##### Charge +1

VASP printed this energy after each step of the relaxation, in eV, and then these last iterations.

```
   1 F= -.17086098E+04 E0= -.17086098E+04  d E =-.789932E-24  mag=     0.0001
   1 F= -.17091222E+04 E0= -.17091222E+04  d E =-.170912E+04  mag=    -0.0003
   2 F= -.17093190E+04 E0= -.17093190E+04  d E =-.170932E+04  mag=     0.0003
   3 F= -.17094071E+04 E0= -.17094071E+04  d E =-.170941E+04  mag=    -0.0001
   4 F= -.17094458E+04 E0= -.17094458E+04  d E =-.170945E+04  mag=     0.0001
   5 F= -.17094600E+04 E0= -.17094600E+04  d E =-.170946E+04  mag=    -0.0003
   6 F= -.17094682E+04 E0= -.17094682E+04  d E =-.170947E+04  mag=     0.0001
   7 F= -.17094709E+04 E0= -.17094709E+04  d E =-.170947E+04  mag=     0.0000
   8 F= -.17094737E+04 E0= -.17094737E+04  d E =-.170947E+04  mag=     0.0001
   1 F= -.17094746E+04 E0= -.17094746E+04  d E =-.469770E-19  mag=    -0.0000

       N       E                     dE             d eps       ncg     rms          rms(c)
...
DAV:  13    -0.170948019041E+04    0.34471E-02   -0.23336E-03  2008   0.287E-01    0.589E-01
DAV:  14    -0.170947289123E+04    0.72992E-02   -0.11582E-02  2704   0.627E-01    0.447E-01
DAV:  15    -0.170947503823E+04   -0.21470E-02   -0.59444E-03  2896   0.426E-01    0.244E-01
DAV:  16    -0.170947429485E+04    0.74337E-03   -0.38917E-03  2656   0.397E-01    0.157E-01
DAV:  17    -0.170947468714E+04   -0.39228E-03   -0.89611E-04  1448   0.193E-01    0.866E-02
DAV:  18    -0.170947457410E+04    0.11304E-03   -0.21024E-03  2040   0.124E-01
   1 F= -.17094746E+04 E0= -.17094746E+04  d E =-.469770E-19  mag=    -0.0000

  free  energy   TOTEN  =     -1709.47457410 eV
  energy  without entropy=    -1709.47457410  energy(sigma->0) =    -1709.47457410
```

It has 2 holes more than the nominal charges would give. It started from PET-MAD's structure, with the bonds round one or two ions bent to hold the extra charge, slightly shaken. In 10 steps F fell by 0.86 eV, E0 ended at −1709.4746 eV, and the largest force ended at 0.047 eV/Å. The cell's moment is 0.00 μB, against 0.00 without the defect. The relaxation and the second sampling of k took 57 min of wall time on 16 CPU cores.

Its atoms are Cr 1 to 16, Cu 17 to 24, Zn 25 to 32, Br 33 to 96 and I 97 to 113. These are the relaxed atoms nearest to the defect, and any others that moved far, with the moments that VASP found in their spheres.

| Atom | From the defect (Å) | Offset x, y, z (Å) | Moved (Å) | Moment (μB) |
|---|---|---|---|---|
| I113 (the defect's) | 0.00 | 0.00 0.00 0.00 |  | 0.01 |
| Br40 | 2.70 | −2.27 1.10 −0.97 | 0.59 | −0.03 |
| I105 | 2.77 | 2.07 −1.56 0.97 | 0.76 | −0.04 |
| Br69 | 3.34 | 0.50 1.41 2.99 | 0.28 | −0.01 |
| Br78 | 3.50 | 2.45 2.46 −0.45 | 0.16 | −0.03 |
| I98 | 3.54 | −0.58 −2.10 −2.79 | 0.25 | 0.04 |
| Br41 | 3.57 | −2.45 −2.58 0.33 | 0.25 | 0.00 |
| Cu22 | 3.96 | 3.96 −0.02 0.15 | 0.34 | 0.05 |
| Zn30 | 4.02 | 2.52 1.48 −2.76 | 0.08 | 0.00 |
| Br77 | 4.05 | 3.27 −0.74 −2.28 | 0.05 | 0.00 |
| Cr1 | 4.07 | 1.79 −0.71 3.59 | 0.34 | 2.97 |
| Br47 | 4.13 | 0.37 1.61 −3.78 | 0.07 | 0.03 |
| Cu18 | 4.16 | −4.16 −0.12 0.00 | 0.21 | 0.01 |
| Br74 | 4.30 | −0.41 −1.99 3.80 | 0.19 | −0.06 |
| I100 | 5.16 | 4.22 0.45 2.93 | 0.39 | −0.05 |

These pairs are much closer than any of their kind in the perfect crystal: Br–I at 2.70 Å and I–I at 2.77 Å.

VASP's levels round the last filled one were these, in eV.

```
 spin component 1
 k-point     1 :       0.2300    0.1870    0.2080
  band No.  band energies     occupation
    482       1.3223      1.00000
    483       1.4119      1.00000
    484       1.7597      1.00000
    485       1.7825      1.00000
    486       1.7974      1.00000
    487       1.8679      1.00000
    488       2.1849      0.00000
    489       2.4066      0.00000
    490       2.6031      0.00000
    491       2.6741      0.00000
    492       2.8742      0.00000
    493       2.9676      0.00000
 spin component 2
 k-point     1 :       0.2300    0.1870    0.2080
  band No.  band energies     occupation
    482       1.3406      1.00000
    483       1.3616      1.00000
    484       1.7277      1.00000
    485       1.7930      1.00000
    486       1.8133      1.00000
    487       1.8754      1.00000
    488       2.1865      0.00000
    489       2.3829      0.00000
    490       2.6442      0.00000
    491       2.6646      0.00000
    492       3.1144      0.00000
    493       3.1441      0.00000
```

The mean potential at the atoms differs from the perfect cell's so that −0.118 eV is added to each, and the perfect cell's highest filled level, 1.559 eV, is taken away. The shares are from VASP's projections on the atoms.

| Spin | Band | Level (eV) | Filling | Atoms spanned | Largest shares |
|---|---|---|---|---|---|
| up | 485 | 0.11 | 1.00 | 11.7 | Cu24 18%, I109 13%, I112 12% |
| up | 486 | 0.12 | 1.00 | 18.6 | Cu22 16%, Cu17 9%, Cu20 8% |
| up | 487 | 0.19 | 1.00 | 9.8 | Cu18 21%, Cu21 19%, I97 7% |
| up | 488 | 0.51 | 0.00 | 8.3 | Cu21 22%, Cu18 17%, I107 12% |
| up | 489 | 0.73 | 0.00 | 7.7 | Cu17 23%, I99 17%, I100 12% |
| down | 485 | 0.12 | 1.00 | 7.2 | Cu19 26%, I102 17%, I111 16% |
| down | 486 | 0.14 | 1.00 | 11.2 | Cu22 23%, Cu17 13%, Cu18 8% |
| down | 487 | 0.20 | 1.00 | 11.6 | Cu18 17%, Cu21 17%, Cu22 9% |
| down | 488 | 0.51 | 0.00 | 8.4 | Cu21 21%, Cu18 19%, I107 12% |
| down | 489 | 0.71 | 0.00 | 8.5 | Cu17 18%, Cu22 18%, I99 15% |

VASP's potentials at the atoms were these, in eV.

```
       1-160.1937       2-159.9905       3-159.9361       4-160.1485       5-159.7360
       6-160.0774       7-159.7919       8-160.1851       9-159.9654      10-160.2212
      11-159.9354      12-160.2807      13-159.7691      14-160.1100      15-159.7336
      16-160.1406      17 -74.1481      18 -74.0326      19 -74.1731      20 -74.2064
      21 -74.0833      22 -73.7601      23 -74.2559      24 -74.2066      25 -42.2845
      26 -42.2847      27 -42.1750      28 -42.2180      29 -42.2651      30 -42.1965
      31 -42.2491      32 -42.2082      33 -68.2651      34 -67.8453      35 -67.9464
      36 -68.1504      37 -68.1072      38 -68.1330      39 -67.8901      40 -68.9599
      41 -67.8341      42 -68.1373      43 -68.0682      44 -68.4012      45 -67.9325
      46 -68.2215      47 -68.0863      48 -68.1147      49 -67.9048      50 -67.6796
      51 -68.0720      52 -68.0712      53 -67.9386      54 -68.1300      55 -67.9193
      56 -67.7191      57 -67.7816      58 -68.0134      59 -68.0542      60 -68.0577
      61 -67.8232      62 -68.1110      63 -68.0403      64 -67.9915      65 -68.0931
      66 -67.9031      67 -67.9468      68 -68.1438      69 -68.2748      70 -68.1311
      71 -68.0364      72 -67.7794      73 -67.9805      74 -68.2538      75 -68.2006
      76 -68.1279      77 -67.7173      78 -68.1562      79 -68.0310      80 -68.1212
      81 -67.9406      82 -67.9213      83 -67.8569      84 -68.1978      85 -67.8970
      86 -68.0522      87 -67.9685      88 -67.7371      89 -67.8684      90 -67.9880
      91 -68.0520      92 -68.0686      93 -67.8423      94 -68.1200      95 -68.1071
      96 -68.0810      97 -98.3750      98 -98.5810      99 -98.8027     100 -98.6437
     101 -98.1570     102 -98.1330     103 -98.2600     104 -98.1983     105 -99.8405
     106 -98.4310     107 -98.4976     108 -98.4322     109 -98.1750     110 -98.1970
     111 -98.1810     112 -98.2226     113 -99.1290
```

The point-charge model gives +0.210 eV for the images. Beyond 6.68 Å the 64 far atoms' potentials differ from the model's by −0.088 V, with a scatter of 0.071 V. So E_corr = 0.210 − (+1)(−0.088) = +0.298 eV.

E_defect − E_perfect = −1709.4746 − (−1684.8980) = −24.577 eV.

With the second sampling of k the same atoms gave this.

```
   1 F= -.17097229E+04 E0= -.17097229E+04  d E =-.284812E-33  mag=     0.0000
```

There the difference is −1709.7229 − (−1684.9531) = −24.770 eV. The error bar is √(0.193² + 0.071² + 0.002²), which is rounded to 0.21 eV.

Against the pure elements, with E_F = 0, E_f = −24.577 + (0.298) − (−24.341) + (+1)(1.574) = 1.64 ± 0.21 eV. It becomes 1.64 − (0.05) = 1.59 eV when Br-rich and 1.64 − (0.05) = 1.59 eV when Br-poor.

##### Charge +1, another start, from the atoms of charge 0

VASP printed this energy after each step of the relaxation, in eV, and then these last iterations.

```
   1 F= -.17092746E+04 E0= -.17092739E+04  d E =-.130293E-02  mag=     0.0011
   1 F= -.17093313E+04 E0= -.17093313E+04  d E =-.170933E+04  mag=    -0.0000
   2 F= -.17093481E+04 E0= -.17093481E+04  d E =-.170935E+04  mag=    -0.0000
   3 F= -.17093578E+04 E0= -.17093578E+04  d E =-.170936E+04  mag=    -0.0000
   4 F= -.17093598E+04 E0= -.17093598E+04  d E =-.170936E+04  mag=    -0.0000
   5 F= -.17093621E+04 E0= -.17093621E+04  d E =-.170936E+04  mag=    -0.0000
   6 F= -.17093626E+04 E0= -.17093626E+04  d E =-.170936E+04  mag=    -0.0000
   7 F= -.17093635E+04 E0= -.17093635E+04  d E =-.170936E+04  mag=    -0.0000
   8 F= -.17093638E+04 E0= -.17093638E+04  d E =-.170936E+04  mag=    -0.0000
   9 F= -.17093643E+04 E0= -.17093643E+04  d E =-.170936E+04  mag=    -0.0000
   1 F= -.17093638E+04 E0= -.17093638E+04  d E =-.241734E-07  mag=    -0.0000

       N       E                     dE             d eps       ncg     rms          rms(c)
...
DAV:   4    -0.170937268087E+04    0.69111E-01   -0.16231E-01  3288   0.174E+00    0.985E-01
DAV:   5    -0.170936102738E+04    0.11653E-01   -0.12158E-01  3248   0.141E+00    0.377E-01
DAV:   6    -0.170936427273E+04   -0.32454E-02   -0.34890E-02  3288   0.504E-01    0.467E-01
DAV:   7    -0.170936408942E+04    0.18331E-03   -0.57707E-03  3056   0.372E-01    0.271E-01
DAV:   8    -0.170936389188E+04    0.19754E-03   -0.26998E-03  2384   0.294E-01    0.180E-01
DAV:   9    -0.170936384016E+04    0.51722E-04   -0.17009E-03  1584   0.181E-01
   1 F= -.17093638E+04 E0= -.17093638E+04  d E =-.241734E-07  mag=    -0.0000

  free  energy   TOTEN  =     -1709.36384016 eV
  energy  without entropy=    -1709.36384014  energy(sigma->0) =    -1709.36384015
```

It has 2 holes more than the nominal charges would give. It started from an earlier relaxed structure of charge 0, whose atoms had ended in other places. In 11 steps F fell by 0.09 eV, E0 ended at −1709.3638 eV, and the largest force ended at 0.052 eV/Å. The cell's moment is 0.00 μB, against 0.00 without the defect. The relaxation and the second sampling of k took 124 min of wall time on 16 CPU cores.

Its atoms are Cr 1 to 16, Cu 17 to 24, Zn 25 to 32, Br 33 to 96 and I 97 to 113. These are the relaxed atoms nearest to the defect, and any others that moved far, with the moments that VASP found in their spheres.

| Atom | From the defect (Å) | Offset x, y, z (Å) | Moved (Å) | Moment (μB) |
|---|---|---|---|---|
| I113 (the defect's) | 0.00 | 0.00 0.00 0.00 |  | −0.01 |
| I100 | 2.72 | −0.20 −2.55 0.92 | 1.12 | −0.07 |
| Br39 | 2.78 | 0.27 2.41 −1.35 | 0.76 | −0.03 |
| Cu22 | 3.48 | −0.79 −2.08 −2.67 | 0.31 | −0.33 |
| Br48 | 3.54 | −1.91 1.50 2.57 | 0.30 | 0.05 |
| Br72 | 3.55 | 1.24 −0.90 −3.20 | 0.26 | −0.07 |
| Br37 | 3.70 | 3.58 −0.82 0.48 | 0.19 | −0.01 |
| Br78 | 3.85 | −2.08 0.36 −3.21 | 0.21 | −0.04 |
| Br38 | 3.96 | 2.41 2.21 2.23 | 0.06 | 0.06 |
| Cr2 | 3.99 | 0.19 1.34 −3.75 | 0.32 | 2.91 |
| I99 | 4.03 | 1.40 −1.00 3.64 | 0.27 | 0.14 |
| Br69 | 4.11 | −4.00 −0.82 0.51 | 0.23 | −0.01 |
| Br59 | 4.25 | −3.18 2.77 −0.56 | 0.14 | 0.03 |
| Cr1 | 4.32 | −2.89 −3.04 1.03 | 0.24 | 2.98 |
| Zn27 | 4.58 | 2.53 3.30 −1.92 | 0.41 | 0.00 |
| Br50 | 5.64 | −0.87 3.54 −4.30 | 0.36 | −0.10 |

These pairs are much closer than any of their kind in the perfect crystal: I–I at 2.72 Å and Br–I at 2.78 Å.

VASP's levels round the last filled one were these, in eV.

```
 spin component 1
 k-point     1 :       0.2300    0.1870    0.2080
  band No.  band energies     occupation
    482       1.3539      1.00000
    483       1.4218      1.00000
    484       1.6942      1.00000
    485       1.7183      1.00000
    486       1.7450      1.00000
    487       1.7785      1.00000
    488       1.9230      0.00000
    489       2.5659      0.00000
    490       2.5876      0.00000
    491       2.6225      0.00000
    492       2.9105      0.00000
    493       2.9536      0.00000
 spin component 2
 k-point     1 :       0.2300    0.1870    0.2080
  band No.  band energies     occupation
    482       1.3202      1.00000
    483       1.3355      1.00000
    484       1.4717      1.00000
    485       1.7076      1.00000
    486       1.7159      1.00000
    487       1.7424      1.00000
    488       2.3853      0.00000
    489       2.5682      0.00000
    490       2.5898      0.00000
    491       2.6260      0.00000
    492       3.1120      0.00000
    493       3.1282      0.00000
```

The mean potential at the atoms differs from the perfect cell's so that −0.108 eV is added to each, and the perfect cell's highest filled level, 1.559 eV, is taken away. The shares are from VASP's projections on the atoms.

| Spin | Band | Level (eV) | Filling | Atoms spanned | Largest shares |
|---|---|---|---|---|---|
| up | 487 | 0.11 | 1.00 | 12 | Cu22 20%, Cu17 12%, I98 9% |
| up | 488 | 0.26 | 0.00 | 5.1 | Cu22 41%, Cu17 8%, I99 8% |
| down | 487 | 0.07 | 1.00 | 12 | Cu23 19%, I110 13%, I103 11% |
| down | 488 | 0.72 | 0.00 | 4 | Cu17 43%, I99 16%, I98 16% |

VASP's potentials at the atoms were these, in eV.

```
       1-160.0232       2-160.3259       3-159.9299       4-160.1399       5-159.7961
       6-160.0995       7-159.7696       8-160.2180       9-159.8204      10-160.0843
      11-159.8163      12-160.1971      13-159.7966      14-160.0453      15-159.7826
      16-160.1755      17 -74.5424      18 -74.2848      19 -74.2879      20 -74.2678
      21 -74.2921      22 -74.1329      23 -74.2453      24 -74.2498      25 -42.2485
      26 -42.2272      27 -42.5530      28 -42.2476      29 -42.2135      30 -42.3808
      31 -42.2351      32 -42.1688      33 -68.0073      34 -67.8521      35 -67.9900
      36 -68.1246      37 -68.1035      38 -68.1586      39 -68.8418      40 -67.7833
      41 -68.0398      42 -68.1615      43 -68.0308      44 -68.4093      45 -67.8700
      46 -68.1322      47 -68.1546      48 -68.0906      49 -67.9659      50 -67.9294
      51 -67.9102      52 -68.3469      53 -67.9503      54 -68.1239      55 -67.9558
      56 -67.7516      57 -68.0355      58 -68.0828      59 -68.1092      60 -68.0896
      61 -67.8762      62 -68.1414      63 -68.0202      64 -68.0443      65 -68.0150
      66 -67.7616      67 -67.8880      68 -68.1088      69 -68.1292      70 -68.0910
      71 -67.9240      72 -67.9534      73 -67.8584      74 -68.1902      75 -68.0755
      76 -68.0916      77 -68.0320      78 -68.3689      79 -68.0787      80 -68.1506
      81 -67.9746      82 -67.7512      83 -68.1721      84 -68.1235      85 -67.9491
      86 -68.0985      87 -67.8936      88 -67.7054      89 -67.8447      90 -68.0273
      91 -68.2585      92 -68.1221      93 -67.8383      94 -68.0599      95 -68.0593
      96 -68.0681      97 -98.2410      98 -98.5268      99 -98.6454     100 -99.3319
     101 -98.2129     102 -98.2241     103 -98.2194     104 -98.2570     105 -98.2906
     106 -98.2710     107 -98.2878     108 -98.2953     109 -98.2188     110 -98.1871
     111 -98.3029     112 -98.2690     113 -98.8603
```

The point-charge model gives +0.210 eV for the images. Beyond 6.68 Å the 70 far atoms' potentials differ from the model's by −0.086 V, with a scatter of 0.049 V. So E_corr = 0.210 − (+1)(−0.086) = +0.296 eV.

E_defect − E_perfect = −1709.3638 − (−1684.8980) = −24.466 eV.

With the second sampling of k the same atoms gave this.

```
   1 F= -.17094068E+04 E0= -.17094068E+04  d E =-.285371E-05  mag=    -0.0001
```

There the difference is −1709.4068 − (−1684.9531) = −24.454 eV. The error bar is √(0.012² + 0.049² + 0.001²), which is rounded to 0.05 eV.

Against the pure elements, with E_F = 0, E_f = −24.466 + (0.296) − (−24.341) + (+1)(1.574) = 1.74 ± 0.05 eV. It becomes 1.74 − (0.05) = 1.70 eV when Br-rich and 1.74 − (0.05) = 1.70 eV when Br-poor. The first start shown for this charge has a formation energy lower by 0.108 eV, and that one counts.

##### Charge 0, started as an atom caged in void 4

VASP printed this energy after each step of the relaxation, in eV, and then these last iterations.

```
   1 F= -.17024778E+04 E0= -.17024726E+04  d E =-.104059E-01  mag=    -1.0013
   1 F= -.17043466E+04 E0= -.17043413E+04  d E =-.170435E+04  mag=     2.3245
   2 F= -.17054461E+04 E0= -.17054408E+04  d E =-.170545E+04  mag=     2.3552
   3 F= -.17058966E+04 E0= -.17058921E+04  d E =-.170590E+04  mag=     2.4705
   4 F= -.17060478E+04 E0= -.17060435E+04  d E =-.170605E+04  mag=     2.5466
   5 F= -.17061020E+04 E0= -.17060982E+04  d E =-.170610E+04  mag=     2.6191
   6 F= -.17061592E+04 E0= -.17061558E+04  d E =-.170616E+04  mag=     2.6711
   7 F= -.17062193E+04 E0= -.17062166E+04  d E =-.170622E+04  mag=     2.7771
   8 F= -.17062755E+04 E0= -.17062749E+04  d E =-.170628E+04  mag=     2.9581
   9 F= -.17063186E+04 E0= -.17063186E+04  d E =-.170632E+04  mag=     3.0144
  10 F= -.17063992E+04 E0= -.17063992E+04  d E =-.170640E+04  mag=     3.0049
  11 F= -.17064585E+04 E0= -.17064585E+04  d E =-.170646E+04  mag=     2.9986
  12 F= -.17064875E+04 E0= -.17064875E+04  d E =-.170649E+04  mag=     3.0015
  13 F= -.17065333E+04 E0= -.17065333E+04  d E =-.170653E+04  mag=     3.0008
  14 F= -.17065701E+04 E0= -.17065701E+04  d E =-.170657E+04  mag=     2.9993
  15 F= -.17066347E+04 E0= -.17066347E+04  d E =-.170663E+04  mag=     3.0004
  16 F= -.17066937E+04 E0= -.17066937E+04  d E =-.170669E+04  mag=     2.9991
  17 F= -.17067975E+04 E0= -.17067963E+04  d E =-.170680E+04  mag=     2.9436
  18 F= -.17069707E+04 E0= -.17069691E+04  d E =-.170697E+04  mag=     2.8836
  19 F= -.17070499E+04 E0= -.17070479E+04  d E =-.170705E+04  mag=     2.8637
  20 F= -.17070713E+04 E0= -.17070690E+04  d E =-.170707E+04  mag=     2.8518
  21 F= -.17070624E+04 E0= -.17070603E+04  d E =-.170706E+04  mag=     2.8483
  22 F= -.17071027E+04 E0= -.17071006E+04  d E =-.170710E+04  mag=     2.8653
  23 F= -.17071134E+04 E0= -.17071114E+04  d E =-.170711E+04  mag=     2.8488
  24 F= -.17071230E+04 E0= -.17071209E+04  d E =-.170712E+04  mag=     2.8550
  25 F= -.17071263E+04 E0= -.17071245E+04  d E =-.170713E+04  mag=     2.8556
  26 F= -.17071295E+04 E0= -.17071277E+04  d E =-.170713E+04  mag=     2.8592
  27 F= -.17071316E+04 E0= -.17071297E+04  d E =-.170713E+04  mag=     2.8568
   1 F= -.17072362E+04 E0= -.17072362E+04  d E =-.246816E-04  mag=     0.9992
   1 F= -.17072187E+04 E0= -.17072187E+04  d E =-.281345E-09  mag=     1.0120
   1 F= -.17072390E+04 E0= -.17072390E+04  d E =-.135424E-04  mag=     0.9998

       N       E                     dE             d eps       ncg     rms          rms(c)
...
DAV:   9    -0.170724310904E+04    0.81033E-02   -0.25999E-02  3472   0.889E-01    0.545E-01
DAV:  10    -0.170724043020E+04    0.26788E-02   -0.13279E-02  3240   0.413E-01    0.253E-01
DAV:  11    -0.170723947297E+04    0.95723E-03   -0.69489E-03  3160   0.262E-01    0.178E-01
DAV:  12    -0.170723920605E+04    0.26692E-03   -0.18135E-03  1888   0.218E-01    0.148E-01
DAV:  13    -0.170723897731E+04    0.22875E-03   -0.23011E-03  2136   0.207E-01    0.116E-01
DAV:  14    -0.170723896623E+04    0.11082E-04   -0.70122E-04  1272   0.110E-01
   1 F= -.17072390E+04 E0= -.17072390E+04  d E =-.135424E-04  mag=     0.9998

  free  energy   TOTEN  =     -1707.23896623 eV
  energy  without entropy=    -1707.23895268  energy(sigma->0) =    -1707.23895945
```

It has 1 hole more than the nominal charges would give. It started from the perfect crystal's positions, slightly shaken. In 31 steps F fell by 4.76 eV, E0 ended at −1707.2390 eV, and the largest force ended at 0.046 eV/Å. The cell's moment is 1.00 μB, against 0.00 without the defect. The relaxation and the second sampling of k took 339 min of wall time on 16 CPU cores.

Its atoms are Cr 1 to 16, Cu 17 to 24, Zn 25 to 32, Br 33 to 96 and I 97 to 113. These are the relaxed atoms nearest to the defect, and any others that moved far, with the moments that VASP found in their spheres.

| Atom | From the defect (Å) | Offset x, y, z (Å) | Moved (Å) | Moment (μB) |
|---|---|---|---|---|
| I113 (the defect's) | 0.00 | 0.00 0.00 0.00 |  | −0.01 |
| I100 | 2.70 | −0.22 −2.53 0.90 | 1.15 | −0.03 |
| Br39 | 2.82 | 0.29 2.44 −1.37 | 0.74 | −0.03 |
| Br48 | 3.53 | −1.91 1.55 2.53 | 0.30 | 0.06 |
| Br72 | 3.54 | 1.24 −0.84 −3.21 | 0.25 | −0.04 |
| Cu22 | 3.61 | −0.85 −2.05 −2.85 | 0.43 | −0.07 |
| Br37 | 3.69 | 3.58 −0.77 0.46 | 0.19 | −0.01 |
| Br78 | 3.91 | −2.08 0.44 −3.27 | 0.25 | −0.04 |
| Br38 | 4.00 | 2.42 2.28 2.23 | 0.06 | 0.06 |
| I99 | 4.00 | 1.42 −0.94 3.62 | 0.29 | 0.20 |
| Cr2 | 4.02 | 0.20 1.38 −3.77 | 0.30 | 2.91 |
| Br69 | 4.11 | −4.01 −0.77 0.47 | 0.22 | −0.01 |
| Cr1 | 4.28 | −2.90 −3.00 0.97 | 0.23 | 3.05 |
| Br59 | 4.29 | −3.18 2.82 −0.60 | 0.14 | 0.03 |
| Zn27 | 4.62 | 2.51 3.35 −1.95 | 0.40 | 0.00 |
| Br50 | 5.69 | −0.86 3.60 −4.33 | 0.36 | −0.10 |

These pairs are much closer than any of their kind in the perfect crystal: I–I at 2.70 Å and Br–I at 2.82 Å.

VASP's levels round the last filled one were these, in eV.

```
 spin component 1
 k-point     1 :       0.2300    0.1870    0.2080
  band No.  band energies     occupation
    483       1.6984      1.00000
    484       1.7379      1.00000
    485       1.7939      1.00000
    486       1.9605      1.00000
    487       1.9811      1.00000
    488       2.3902      0.99988
    489       2.5000      0.00002
    490       2.5431      0.00000
    491       2.5920      0.00000
    492       3.0194      0.00000
    493       3.0603      0.00000
    494       3.1127      0.00000
 spin component 2
 k-point     1 :       0.2300    0.1870    0.2080
  band No.  band energies     occupation
    482       1.6632      1.00000
    483       1.6755      1.00000
    484       1.7348      1.00000
    485       1.8235      1.00000
    486       1.8949      1.00000
    487       2.2613      1.00000
    488       2.4948      0.00010
    489       2.5431      0.00000
    490       2.5963      0.00000
    491       2.7424      0.00000
    492       3.1108      0.00000
    493       3.1384      0.00000
```

The mean potential at the atoms differs from the perfect cell's so that −0.131 eV is added to each, and the perfect cell's highest filled level, 1.559 eV, is taken away. The shares are from VASP's projections on the atoms.

| Spin | Band | Level (eV) | Filling | Atoms spanned | Largest shares |
|---|---|---|---|---|---|
| up | 485 | 0.10 | 1.00 | 10.1 | Cu22 25%, I113 9%, Br72 9% |
| up | 486 | 0.27 | 1.00 | 1.7 | Cu22 76%, Br78 7%, Br77 3% |
| up | 487 | 0.29 | 1.00 | 8.4 | Cu22 24%, Cu17 13%, I98 13% |
| up | 488 | 0.70 | 1.00 | 2.2 | Cu22 67%, Br77 6%, I105 5% |
| up | 489 | 0.81 | 0.00 | 3.9 | Cu23 46%, I103 14%, I110 12% |
| down | 485 | 0.13 | 1.00 | 4.8 | Cu22 41%, I113 13%, Br72 11% |
| down | 486 | 0.21 | 1.00 | 1.8 | Cu22 74%, Br78 8%, Br77 3% |
| down | 487 | 0.57 | 1.00 | 1.9 | Cu22 71%, Br77 9%, Br72 5% |
| down | 488 | 0.81 | 0.00 | 3.7 | Cu20 47%, I104 14%, I101 13% |

But the nominal charges don't describe this state. The highest filled orbital is led by Cu22, where an electron's potential energy has changed by +1.7 eV, so that ion has been reduced.

E_defect − E_perfect = −1707.2390 − (−1684.8980) = −22.341 eV.

With the second sampling of k the same atoms gave this.

```
   1 F= -.17072923E+04 E0= -.17072923E+04  d E =-.152074E-04  mag=     1.0000
```

There the difference is −1707.2923 − (−1684.9531) = −22.339 eV. The error bar is √(0.002² + 0.003²), which is rounded to 0.01 eV.

Against the pure elements, with E_F = 0, E_f = −22.341 − (−24.341) = 2.00 ± 0.01 eV. It becomes 2.00 − (0.05) = 1.95 eV when Br-rich and 2.00 − (0.05) = 1.95 eV when Br-poor.

Another start, started as an atom caged in void 1, ended at nearly the same energy, in 249 min of wall time on 16 CPU cores.

```
1 F= -.17072283E+04 E0= -.17072283E+04  d E =-.102563E-03  mag=    -1.0022
```

##### Charge 0, another start, from the atoms of charge +1

VASP printed this energy after each step of the relaxation, in eV, and then these last iterations.

```
   1 F= -.17072252E+04 E0= -.17072207E+04  d E =-.909592E-02  mag=     0.8157
   1 F= -.17073050E+04 E0= -.17073019E+04  d E =-.170731E+04  mag=     0.9003
   2 F= -.17073283E+04 E0= -.17073262E+04  d E =-.170733E+04  mag=     0.9538
   3 F= -.17073498E+04 E0= -.17073478E+04  d E =-.170735E+04  mag=     0.9621
   4 F= -.17073559E+04 E0= -.17073538E+04  d E =-.170736E+04  mag=     0.9615
   5 F= -.17073601E+04 E0= -.17073581E+04  d E =-.170736E+04  mag=     0.9611
   6 F= -.17073607E+04 E0= -.17073588E+04  d E =-.170736E+04  mag=     0.9627
   7 F= -.17073604E+04 E0= -.17073585E+04  d E =-.170736E+04  mag=     0.9693
   8 F= -.17073612E+04 E0= -.17073592E+04  d E =-.170736E+04  mag=     0.9658
   9 F= -.17073614E+04 E0= -.17073595E+04  d E =-.170736E+04  mag=     0.9723
   1 F= -.17073621E+04 E0= -.17073599E+04  d E =-.448739E-02  mag=     0.9707

       N       E                     dE             d eps       ncg     rms          rms(c)
...
DAV:   5    -0.170736178888E+04    0.54417E-01   -0.18521E-01  3192   0.185E+00    0.101E+00
DAV:   6    -0.170736333314E+04   -0.15443E-02   -0.96128E-02  3296   0.173E+00    0.874E-01
DAV:   7    -0.170736176535E+04    0.15678E-02   -0.20825E-02  3504   0.101E+00    0.628E-01
DAV:   8    -0.170736170548E+04    0.59871E-04   -0.74930E-03  3208   0.550E-01    0.350E-01
DAV:   9    -0.170736201875E+04   -0.31327E-03   -0.31356E-03  2664   0.263E-01    0.304E-01
DAV:  10    -0.170736214724E+04   -0.12849E-03   -0.13040E-03  1656   0.304E-01
   1 F= -.17073621E+04 E0= -.17073599E+04  d E =-.448739E-02  mag=     0.9707

  free  energy   TOTEN  =     -1707.36214724 eV
  energy  without entropy=    -1707.35765986  energy(sigma->0) =    -1707.35990355
```

It started from an earlier relaxed structure of charge +1, whose atoms had ended in other places. In 11 steps F fell by 0.14 eV, E0 ended at −1707.3599 eV, and the largest force ended at 0.032 eV/Å. The cell's moment is 0.98 μB, against 0.00 without the defect. The relaxation and the second sampling of k took 58 min of wall time on 16 CPU cores.

Its atoms are Cr 1 to 16, Cu 17 to 24, Zn 25 to 32, Br 33 to 96 and I 97 to 113. These are the relaxed atoms nearest to the defect, and any others that moved far, with the moments that VASP found in their spheres.

| Atom | From the defect (Å) | Offset x, y, z (Å) | Moved (Å) | Moment (μB) |
|---|---|---|---|---|
| I113 (the defect's) | 0.00 | 0.00 0.00 0.00 |  | 0.01 |
| Br40 | 2.70 | −2.26 1.07 −1.01 | 0.63 | −0.06 |
| I105 | 2.76 | 1.96 −1.72 0.91 | 0.66 | −0.09 |
| Br69 | 3.33 | 0.46 1.32 3.03 | 0.25 | −0.01 |
| Br78 | 3.48 | 2.48 2.38 −0.49 | 0.15 | −0.04 |
| I98 | 3.52 | −0.39 −2.19 −2.73 | 0.16 | 0.18 |
| Br41 | 3.57 | −2.37 −2.65 0.35 | 0.20 | 0.05 |
| Cu22 | 3.93 | 3.92 −0.05 0.15 | 0.30 | −0.17 |
| Cr1 | 4.03 | 1.78 −0.80 3.53 | 0.28 | 2.98 |
| Zn30 | 4.04 | 2.58 1.38 −2.79 | 0.04 | 0.00 |
| Br47 | 4.11 | 0.42 1.54 −3.79 | 0.05 | 0.04 |
| Br77 | 4.12 | 3.32 −0.83 −2.28 | 0.06 | −0.02 |
| Cu18 | 4.17 | −4.17 −0.22 −0.02 | 0.25 | −0.28 |
| Br74 | 4.37 | −0.42 −2.10 3.81 | 0.15 | −0.05 |
| Br51 | 5.74 | −3.41 2.86 −3.62 | 0.34 | −0.04 |

These pairs are much closer than any of their kind in the perfect crystal: Br–I at 2.70 Å and I–I at 2.76 Å.

VASP's levels round the last filled one were these, in eV.

```
 spin component 1
 k-point     1 :       0.2300    0.1870    0.2080
  band No.  band energies     occupation
    483       1.4918      1.00000
    484       1.6878      1.00000
    485       1.6993      1.00000
    486       1.7175      1.00000
    487       1.8615      1.00000
    488       2.4927      0.91788
    489       2.5332      0.07046
    490       2.5642      0.00013
    491       2.5804      0.00000
    492       3.0126      0.00000
    493       3.0537      0.00000
    494       3.0612      0.00000
 spin component 2
 k-point     1 :       0.2300    0.1870    0.2080
  band No.  band energies     occupation
    482       1.3711      1.00000
    483       1.4785      1.00000
    484       1.6833      1.00000
    485       1.7141      1.00000
    486       1.9204      1.00000
    487       2.0069      1.00000
    488       2.5446      0.01152
    489       2.5706      0.00002
    490       2.5802      0.00000
    491       2.7051      0.00000
    492       3.1424      0.00000
    493       3.1656      0.00000
```

The mean potential at the atoms differs from the perfect cell's so that −0.134 eV is added to each, and the perfect cell's highest filled level, 1.559 eV, is taken away. The shares are from VASP's projections on the atoms.

| Spin | Band | Level (eV) | Filling | Atoms spanned | Largest shares |
|---|---|---|---|---|---|
| up | 487 | 0.17 | 1.00 | 7.6 | Cu17 23%, I98 17%, I99 16% |
| up | 488 | 0.80 | 0.92 | 6.1 | Cu22 33%, Cu18 19%, I100 9% |
| up | 489 | 0.84 | 0.07 | 3.7 | Cu23 47%, I103 14%, I110 13% |
| down | 486 | 0.23 | 1.00 | 7.8 | Cu18 27%, Cu22 13%, I97 13% |
| down | 487 | 0.31 | 1.00 | 8 | Cu22 29%, Cu18 10%, I100 9% |
| down | 488 | 0.85 | 0.01 | 7.2 | Cu24 31%, Cu20 11%, I112 10% |

The defect, or an ion beside it, has given up one or more of the electrons that its nominal charge would keep. The orbital that holds the electron, or part of it, spans 6.1 atoms and lies near the conduction band's edge, so the electron has gone to the band. Another start for this charge left no carrier in a band, and that one counts as the defect's own state. Its cell's energy is 0.12 eV higher than this, so in this functional it is only metastable.

Another start ended at nearly the same energy, in 202 min of wall time on 16 CPU cores.

```
1 F= -.17073580E+04 E0= -.17073560E+04  d E =-.408870E-02  mag=     0.9638
```

##### Charge 0, another start, from the atoms of charge −1

VASP printed this energy after each step of the relaxation, in eV, and then these last iterations.

```
   1 F= -.17072970E+04 E0= -.17072932E+04  d E =-.765197E-02  mag=    -1.0006
   1 F= -.17073168E+04 E0= -.17073131E+04  d E =-.170732E+04  mag=    -1.0000
   2 F= -.17073256E+04 E0= -.17073217E+04  d E =-.170733E+04  mag=    -1.0001
   3 F= -.17073310E+04 E0= -.17073271E+04  d E =-.170733E+04  mag=    -1.0000
   4 F= -.17073326E+04 E0= -.17073287E+04  d E =-.170733E+04  mag=    -1.0000
   1 F= -.17073331E+04 E0= -.17073292E+04  d E =-.786329E-02  mag=    -1.0000

       N       E                     dE             d eps       ncg     rms          rms(c)
...
DAV:   8    -0.170732102348E+04   -0.17637E-01   -0.39677E-02  3472   0.591E-01    0.661E-01
DAV:   9    -0.170733186550E+04   -0.10842E-01   -0.59694E-03  2728   0.422E-01    0.902E-01
DAV:  10    -0.170733227739E+04   -0.41189E-03   -0.26228E-02  2320   0.499E-01    0.106E+00
DAV:  11    -0.170733225240E+04    0.24992E-04   -0.88890E-03  2504   0.389E-01    0.203E-01
DAV:  12    -0.170733322786E+04   -0.97546E-03   -0.75617E-04  1280   0.116E-01    0.308E-01
DAV:  13    -0.170733314505E+04    0.82808E-04   -0.96019E-04  1208   0.148E-01
   1 F= -.17073331E+04 E0= -.17073292E+04  d E =-.786329E-02  mag=    -1.0000

  free  energy   TOTEN  =     -1707.33314505 eV
  energy  without entropy=    -1707.32528176  energy(sigma->0) =    -1707.32921341
```

It started from an earlier relaxed structure of charge −1, whose atoms had ended in other places. In 6 steps F fell by 0.04 eV, E0 ended at −1707.3292 eV, and the largest force ended at 0.028 eV/Å. The cell's moment is −1.00 μB, against 0.00 without the defect. The relaxation and the second sampling of k took 86 min of wall time on 16 CPU cores.

Its atoms are Cr 1 to 16, Cu 17 to 24, Zn 25 to 32, Br 33 to 96 and I 97 to 113. These are the relaxed atoms nearest to the defect, and any others that moved far, with the moments that VASP found in their spheres.

| Atom | From the defect (Å) | Offset x, y, z (Å) | Moved (Å) | Moment (μB) |
|---|---|---|---|---|
| I113 (the defect's) | 0.00 | 0.00 0.00 0.00 |  | 0.00 |
| Br40 | 2.70 | −2.25 1.08 −1.01 | 0.63 | −0.06 |
| I105 | 2.76 | 1.96 −1.72 0.91 | 0.67 | −0.10 |
| Br69 | 3.34 | 0.46 1.32 3.03 | 0.25 | −0.01 |
| Br78 | 3.48 | 2.48 2.39 −0.49 | 0.16 | −0.04 |
| I98 | 3.52 | −0.39 −2.19 −2.73 | 0.17 | 0.18 |
| Br41 | 3.57 | −2.37 −2.65 0.34 | 0.19 | 0.06 |
| Cu22 | 3.97 | 3.97 −0.12 0.16 | 0.33 | −0.23 |
| Cr1 | 4.04 | 1.78 −0.80 3.54 | 0.28 | 2.99 |
| Zn30 | 4.05 | 2.60 1.39 −2.78 | 0.06 | 0.00 |
| Br47 | 4.10 | 0.43 1.54 −3.78 | 0.06 | 0.04 |
| Br77 | 4.12 | 3.34 −0.82 −2.26 | 0.08 | −0.03 |
| Cu18 | 4.17 | −4.17 −0.21 −0.02 | 0.25 | −0.28 |
| Br74 | 4.37 | −0.43 −2.10 3.81 | 0.15 | −0.05 |
| Br51 | 5.74 | −3.42 2.87 −3.61 | 0.34 | −0.04 |

These pairs are much closer than any of their kind in the perfect crystal: Br–I at 2.70 Å and I–I at 2.76 Å.

VASP's levels round the last filled one were these, in eV.

```
 spin component 1
 k-point     1 :       0.2300    0.1870    0.2080
  band No.  band energies     occupation
    482       1.4407      1.00000
    483       1.4525      1.00000
    484       1.6721      1.00000
    485       1.6865      1.00000
    486       1.8337      1.00000
    487       2.4608      0.81217
    488       2.4864      0.17820
    489       2.5065      0.00962
    490       2.5653      0.00000
    491       2.7192      0.00000
    492       2.9995      0.00000
    493       3.0479      0.00000
 spin component 2
 k-point     1 :       0.2300    0.1870    0.2080
  band No.  band energies     occupation
    483       1.4597      1.00000
    484       1.6444      1.00000
    485       1.6936      1.00000
    486       1.7727      1.00000
    487       1.8642      1.00000
    488       2.0870      1.00000
    489       2.5334      0.00001
    490       2.5555      0.00000
    491       2.6775      0.00000
    492       3.1392      0.00000
    493       3.1681      0.00000
    494       3.1966      0.00000
```

The mean potential at the atoms differs from the perfect cell's so that −0.133 eV is added to each, and the perfect cell's highest filled level, 1.559 eV, is taken away. The shares are from VASP's projections on the atoms.

| Spin | Band | Level (eV) | Filling | Atoms spanned | Largest shares |
|---|---|---|---|---|---|
| up | 486 | 0.14 | 1.00 | 7.5 | Cu17 23%, I98 18%, I99 16% |
| up | 487 | 0.77 | 0.81 | 8.8 | Cu18 23%, Cu22 19%, Cu21 12% |
| up | 488 | 0.79 | 0.18 | 7.4 | Cu22 30%, Cu21 12%, Cu18 11% |
| down | 487 | 0.17 | 1.00 | 7.7 | Cu22 30%, I100 12%, I105 10% |
| down | 488 | 0.40 | 1.00 | 9.4 | Cu18 19%, Cu21 12%, I108 12% |
| down | 489 | 0.84 | 0.00 | 6.4 | Cu24 30%, Cu20 19%, I112 9% |

The defect, or an ion beside it, has given up one or more of the electrons that its nominal charge would keep. The orbital that holds the electron, or part of it, spans 7.4 atoms and lies near the conduction band's edge, so the electron has gone to the band. Another start for this charge left no carrier in a band, and that one counts as the defect's own state. Its cell's energy is 0.09 eV higher than this, so in this functional it is only metastable.

##### Charge 0, another start, started as an atom caged in void 2

VASP printed this energy after each step of the relaxation, in eV, and then these last iterations.

```
   1 F= -.17038246E+04 E0= -.17038246E+04  d E =-.943814E-13  mag=    -0.9993
   1 F= -.17053694E+04 E0= -.17053694E+04  d E =-.170537E+04  mag=    -3.0035
   2 F= -.17061086E+04 E0= -.17061086E+04  d E =-.170611E+04  mag=    -3.0059
   3 F= -.17062843E+04 E0= -.17062843E+04  d E =-.170628E+04  mag=    -3.0027
   4 F= -.17064036E+04 E0= -.17064036E+04  d E =-.170640E+04  mag=    -3.0014
   5 F= -.17064613E+04 E0= -.17064613E+04  d E =-.170646E+04  mag=    -3.0006
   6 F= -.17065162E+04 E0= -.17065162E+04  d E =-.170652E+04  mag=    -3.0004
   7 F= -.17065587E+04 E0= -.17065587E+04  d E =-.170656E+04  mag=    -2.9997
   8 F= -.17065948E+04 E0= -.17065944E+04  d E =-.170659E+04  mag=    -2.9750
   9 F= -.17066172E+04 E0= -.17066157E+04  d E =-.170662E+04  mag=    -2.9227
  10 F= -.17066485E+04 E0= -.17066434E+04  d E =-.170665E+04  mag=    -2.4624
  11 F= -.17067415E+04 E0= -.17067401E+04  d E =-.170674E+04  mag=    -1.3627
  12 F= -.17068219E+04 E0= -.17068194E+04  d E =-.170682E+04  mag=    -0.9992
  13 F= -.17069480E+04 E0= -.17069459E+04  d E =-.170695E+04  mag=    -1.0032
  14 F= -.17070644E+04 E0= -.17070619E+04  d E =-.170706E+04  mag=    -1.0018
  15 F= -.17071673E+04 E0= -.17071640E+04  d E =-.170717E+04  mag=    -0.9977
  16 F= -.17072193E+04 E0= -.17072160E+04  d E =-.170722E+04  mag=    -1.0026
  17 F= -.17072464E+04 E0= -.17072431E+04  d E =-.170725E+04  mag=    -1.0002
  18 F= -.17072653E+04 E0= -.17072618E+04  d E =-.170727E+04  mag=    -1.0001
  19 F= -.17072809E+04 E0= -.17072773E+04  d E =-.170728E+04  mag=    -0.9991
  20 F= -.17072926E+04 E0= -.17072890E+04  d E =-.170729E+04  mag=    -1.0014
  21 F= -.17073005E+04 E0= -.17072968E+04  d E =-.170730E+04  mag=    -1.0003
  22 F= -.17073050E+04 E0= -.17073014E+04  d E =-.170731E+04  mag=    -0.9985
  23 F= -.17073060E+04 E0= -.17073024E+04  d E =-.170731E+04  mag=    -0.9997
   1 F= -.17073064E+04 E0= -.17073024E+04  d E =-.801462E-02  mag=    -1.0000

       N       E                     dE             d eps       ncg     rms          rms(c)
...
DAV:   5    -0.170732308033E+04    0.39440E-01   -0.49493E-01  3224   0.304E+00    0.451E+00
DAV:   6    -0.170728375989E+04    0.39320E-01   -0.45795E-01  3272   0.334E+00    0.145E+00
DAV:   7    -0.170730752297E+04   -0.23763E-01   -0.83573E-02  3360   0.141E+00    0.950E-01
DAV:   8    -0.170730704153E+04    0.48144E-03   -0.14458E-02  3232   0.340E-01    0.720E-01
DAV:   9    -0.170730662774E+04    0.41379E-03   -0.29072E-03  2592   0.170E-01    0.544E-01
DAV:  10    -0.170730640702E+04    0.22072E-03   -0.67269E-04  1272   0.208E-01
   1 F= -.17073064E+04 E0= -.17073024E+04  d E =-.801462E-02  mag=    -1.0000

  free  energy   TOTEN  =     -1707.30640702 eV
  energy  without entropy=    -1707.29839239  energy(sigma->0) =    -1707.30239971
```

It started from the perfect crystal's positions, slightly shaken. In 25 steps F fell by 3.48 eV, E0 ended at −1707.3024 eV, and the largest force ended at 0.033 eV/Å. The cell's moment is −1.00 μB, against 0.00 without the defect. The relaxation and the second sampling of k took 376 min of wall time on 16 CPU cores.

Its atoms are Cr 1 to 16, Cu 17 to 24, Zn 25 to 32, Br 33 to 96 and I 97 to 113. These are the relaxed atoms nearest to the defect, and any others that moved far, with the moments that VASP found in their spheres.

| Atom | From the defect (Å) | Offset x, y, z (Å) | Moved (Å) | Moment (μB) |
|---|---|---|---|---|
| I113 (the defect's) | 0.00 | 0.00 0.00 0.00 |  | 0.01 |
| Br40 | 2.70 | −2.26 1.10 −0.99 | 0.61 | −0.06 |
| I105 | 2.76 | 1.95 −1.73 0.90 | 0.68 | −0.10 |
| Br69 | 3.33 | 0.47 1.32 3.02 | 0.26 | −0.01 |
| Br78 | 3.48 | 2.48 2.40 −0.49 | 0.16 | −0.04 |
| I98 | 3.52 | −0.40 −2.18 −2.74 | 0.17 | 0.18 |
| Br41 | 3.57 | −2.37 −2.65 0.34 | 0.19 | 0.06 |
| Cu22 | 3.96 | 3.96 −0.09 0.14 | 0.33 | −0.23 |
| Zn30 | 4.03 | 2.57 1.39 −2.77 | 0.05 | 0.00 |
| Cr1 | 4.03 | 1.78 −0.81 3.52 | 0.28 | 2.98 |
| Br47 | 4.10 | 0.41 1.55 −3.77 | 0.07 | 0.04 |
| Br77 | 4.12 | 3.34 −0.82 −2.28 | 0.08 | −0.03 |
| Cu18 | 4.17 | −4.17 −0.21 −0.02 | 0.24 | −0.29 |
| Br74 | 4.36 | −0.42 −2.10 3.80 | 0.15 | −0.05 |
| Br51 | 5.74 | −3.43 2.91 −3.58 | 0.34 | −0.04 |

These pairs are much closer than any of their kind in the perfect crystal: Br–I at 2.70 Å and I–I at 2.76 Å.

VASP's levels round the last filled one were these, in eV.

```
 spin component 1
 k-point     1 :       0.2300    0.1870    0.2080
  band No.  band energies     occupation
    482       1.4129      1.00000
    483       1.4384      1.00000
    484       1.6723      1.00000
    485       1.7123      1.00000
    486       1.8186      1.00000
    487       2.4437      0.79595
    488       2.4671      0.20404
    489       2.5161      0.00001
    490       2.5974      0.00000
    491       2.7318      0.00000
    492       2.9788      0.00000
    493       3.0444      0.00000
 spin component 2
 k-point     1 :       0.2300    0.1870    0.2080
  band No.  band energies     occupation
    483       1.4341      1.00000
    484       1.6370      1.00000
    485       1.7339      1.00000
    486       1.8167      1.00000
    487       1.9098      1.00000
    488       1.9782      1.00000
    489       2.5317      0.00000
    490       2.5753      0.00000
    491       2.6562      0.00000
    492       3.1302      0.00000
    493       3.1659      0.00000
    494       3.1986      0.00000
```

The mean potential at the atoms differs from the perfect cell's so that −0.133 eV is added to each, and the perfect cell's highest filled level, 1.559 eV, is taken away. The shares are from VASP's projections on the atoms.

| Spin | Band | Level (eV) | Filling | Atoms spanned | Largest shares |
|---|---|---|---|---|---|
| up | 486 | 0.13 | 1.00 | 7.9 | Cu17 23%, I98 17%, I99 16% |
| up | 487 | 0.75 | 0.80 | 7.6 | Cu22 28%, Cu18 19%, I100 7% |
| up | 488 | 0.77 | 0.20 | 7.4 | Cu23 25%, Cu20 24%, I110 6% |
| down | 486 | 0.12 | 1.00 | 8.4 | Cu18 25%, I97 13%, Cu22 12% |
| down | 487 | 0.22 | 1.00 | 8.9 | Cu22 27%, I100 9%, I105 9% |
| down | 488 | 0.29 | 1.00 | 9.1 | Cu20 17%, I104 16%, I101 12% |
| down | 489 | 0.84 | 0.00 | 4.2 | Cu21 44%, I107 14%, I106 12% |

The defect, or an ion beside it, has given up one or more of the electrons that its nominal charge would keep. The orbital that holds the electron, or part of it, spans 7.4 atoms and lies near the conduction band's edge, so the electron has gone to the band. Another start for this charge left no carrier in a band, and that one counts as the defect's own state. Its cell's energy is 0.06 eV higher than this, so in this functional it is only metastable.

##### Charge 0, another start, started as an atom caged in void 3

VASP printed this energy after each step of the relaxation, in eV, and then these last iterations.

```
   1 F= -.17039424E+04 E0= -.17039391E+04  d E =-.664291E-02  mag=     0.7636
   1 F= -.17056150E+04 E0= -.17056132E+04  d E =-.170561E+04  mag=    -1.0620
   2 F= -.17062371E+04 E0= -.17062353E+04  d E =-.170624E+04  mag=    -1.0579
   3 F= -.17063585E+04 E0= -.17063563E+04  d E =-.170636E+04  mag=    -1.0701
   4 F= -.17064414E+04 E0= -.17064388E+04  d E =-.170644E+04  mag=    -1.0880
   5 F= -.17064734E+04 E0= -.17064695E+04  d E =-.170647E+04  mag=    -1.1435
   6 F= -.17065309E+04 E0= -.17065262E+04  d E =-.170653E+04  mag=    -1.1647
   7 F= -.17065825E+04 E0= -.17065768E+04  d E =-.170658E+04  mag=    -1.0900
   8 F= -.17066437E+04 E0= -.17066375E+04  d E =-.170664E+04  mag=    -1.0851
   9 F= -.17066789E+04 E0= -.17066729E+04  d E =-.170668E+04  mag=    -1.0444
  10 F= -.17067102E+04 E0= -.17067047E+04  d E =-.170671E+04  mag=    -0.9911
  11 F= -.17067316E+04 E0= -.17067262E+04  d E =-.170673E+04  mag=    -0.9941
  12 F= -.17067512E+04 E0= -.17067466E+04  d E =-.170675E+04  mag=    -0.9955
  13 F= -.17067717E+04 E0= -.17067678E+04  d E =-.170677E+04  mag=    -0.9951
  14 F= -.17067952E+04 E0= -.17067931E+04  d E =-.170680E+04  mag=    -0.9996
  15 F= -.17068163E+04 E0= -.17068148E+04  d E =-.170682E+04  mag=    -0.9987
  16 F= -.17068258E+04 E0= -.17068257E+04  d E =-.170683E+04  mag=    -0.9984
  17 F= -.17068385E+04 E0= -.17068375E+04  d E =-.170684E+04  mag=    -0.9996
  18 F= -.17068496E+04 E0= -.17068494E+04  d E =-.170685E+04  mag=    -0.9993
  19 F= -.17068600E+04 E0= -.17068600E+04  d E =-.170686E+04  mag=    -1.0007
  20 F= -.17068661E+04 E0= -.17068661E+04  d E =-.170687E+04  mag=    -1.0001
  21 F= -.17068702E+04 E0= -.17068702E+04  d E =-.170687E+04  mag=    -1.0000
  22 F= -.17068714E+04 E0= -.17068714E+04  d E =-.170687E+04  mag=    -1.0000
  23 F= -.17068735E+04 E0= -.17068735E+04  d E =-.170687E+04  mag=    -1.0000
  24 F= -.17068756E+04 E0= -.17068756E+04  d E =-.170688E+04  mag=    -1.0002
  25 F= -.17068750E+04 E0= -.17068750E+04  d E =-.170688E+04  mag=    -0.9999
  26 F= -.17068791E+04 E0= -.17068791E+04  d E =-.170688E+04  mag=    -1.0000
  27 F= -.17068807E+04 E0= -.17068807E+04  d E =-.170688E+04  mag=    -1.0000
  28 F= -.17068800E+04 E0= -.17068800E+04  d E =-.170688E+04  mag=    -0.9999
  29 F= -.17068827E+04 E0= -.17068827E+04  d E =-.170688E+04  mag=    -1.0003
   1 F= -.17068821E+04 E0= -.17068821E+04  d E =-.972959E-08  mag=    -1.0000

       N       E                     dE             d eps       ncg     rms          rms(c)
...
DAV:   5    -0.170688623220E+04   -0.23995E-01   -0.30926E-01  3288   0.165E+00    0.945E-01
DAV:   6    -0.170688723039E+04   -0.99820E-03   -0.37726E-02  3640   0.588E-01    0.699E-01
DAV:   7    -0.170688412424E+04    0.31062E-02   -0.88186E-03  3328   0.522E-01    0.398E-01
DAV:   8    -0.170688237098E+04    0.17533E-02   -0.92146E-03  3184   0.494E-01    0.182E-01
DAV:   9    -0.170688212207E+04    0.24892E-03   -0.49312E-03  3040   0.236E-01    0.173E-01
DAV:  10    -0.170688214788E+04   -0.25811E-04   -0.19472E-03  2136   0.126E-01
   1 F= -.17068821E+04 E0= -.17068821E+04  d E =-.972959E-08  mag=    -1.0000

  free  energy   TOTEN  =     -1706.88214788 eV
  energy  without entropy=    -1706.88214787  energy(sigma->0) =    -1706.88214787
```

It started from the perfect crystal's positions, slightly shaken. In 31 steps F fell by 2.94 eV, E0 ended at −1706.8821 eV, and the largest force ended at 0.040 eV/Å. The cell's moment is −1.00 μB, against 0.00 without the defect. The relaxation and the second sampling of k took 241 min of wall time on 16 CPU cores.

Its atoms are Cr 1 to 16, Cu 17 to 24, Zn 25 to 32, Br 33 to 96 and I 97 to 113. These are the relaxed atoms nearest to the defect, and any others that moved far, with the moments that VASP found in their spheres.

| Atom | From the defect (Å) | Offset x, y, z (Å) | Moved (Å) | Moment (μB) |
|---|---|---|---|---|
| I113 (the defect's) | 0.00 | 0.00 0.00 0.00 |  | 0.01 |
| I104 | 2.77 | −1.34 −0.62 −2.35 | 0.72 | 0.10 |
| I103 | 2.81 | 1.80 −0.41 2.11 | 1.24 | 0.05 |
| Br64 | 3.46 | −2.31 2.56 0.24 | 0.14 | −0.06 |
| Br49 | 3.57 | −3.23 −0.99 1.13 | 0.22 | −0.01 |
| Br53 | 3.66 | 3.32 0.32 −1.50 | 0.29 | 0.01 |
| Br54 | 3.84 | 2.17 3.15 0.36 | 0.27 | −0.06 |
| Br58 | 3.95 | 2.36 −3.10 −0.67 | 0.15 | 0.05 |
| Cr7 | 3.95 | 3.67 1.14 0.89 | 0.44 | 3.00 |
| Cr5 | 4.13 | −3.48 −1.84 −1.25 | 0.26 | −3.01 |
| Br55 | 4.14 | 0.04 2.81 −3.04 | 0.06 | 0.04 |
| Br51 | 4.42 | 0.00 −3.49 2.70 | 0.11 | −0.04 |
| Br60 | 4.46 | −2.06 −3.90 −0.66 | 0.12 | 0.05 |
| Br93 | 4.64 | −0.48 2.83 3.65 | 0.16 | −0.07 |
| Cu23 | 4.72 | 1.53 0.61 4.42 | 0.54 | 0.28 |
| Cu20 | 5.24 | −1.42 −1.17 −4.91 | 0.56 | 0.11 |
| Br81 | 5.29 | 5.07 −0.97 1.17 | 0.51 | −0.03 |
| I110 | 5.48 | 3.76 1.82 3.55 | 0.41 | 0.07 |
| Br84 | 6.00 | 2.60 −2.13 4.97 | 0.39 | −0.03 |
| Br61 | 7.59 | −1.45 −1.86 −7.21 | 0.40 | 0.03 |

On the way, 1 of the magnetic ions' moments turned over, so this energy also has that change of spin order in it.

These pairs are much closer than any of their kind in the perfect crystal: I–I at 2.77 Å and I–I at 2.81 Å.

VASP's levels round the last filled one were these, in eV.

```
 spin component 1
 k-point     1 :       0.2300    0.1870    0.2080
  band No.  band energies     occupation
    482       1.4595      1.00000
    483       1.5171      1.00000
    484       1.6709      1.00000
    485       1.6975      1.00000
    486       1.9251      1.00000
    487       2.2501      1.00000
    488       2.3995      0.00000
    489       2.5342      0.00000
    490       2.5847      0.00000
    491       2.6418      0.00000
    492       3.0838      0.00000
    493       3.1383      0.00000
 spin component 2
 k-point     1 :       0.2300    0.1870    0.2080
  band No.  band energies     occupation
    483       1.5546      1.00000
    484       1.6326      1.00000
    485       1.6671      1.00000
    486       1.7101      1.00000
    487       1.8147      1.00000
    488       2.2150      1.00000
    489       2.5410      0.00000
    490       2.5673      0.00000
    491       2.6996      0.00000
    492       3.1177      0.00000
    493       3.1416      0.00000
    494       3.1814      0.00000
```

The mean potential at the atoms differs from the perfect cell's so that −0.128 eV is added to each, and the perfect cell's highest filled level, 1.559 eV, is taken away. The shares are from VASP's projections on the atoms.

| Spin | Band | Level (eV) | Filling | Atoms spanned | Largest shares |
|---|---|---|---|---|---|
| up | 486 | 0.24 | 1.00 | 7.8 | Cu20 28%, Cu23 13%, I103 9% |
| up | 487 | 0.56 | 1.00 | 9 | Cu20 21%, I103 14%, Cu23 13% |
| up | 488 | 0.71 | 0.00 | 6 | Cu24 32%, Cu19 20%, I109 8% |
| down | 487 | 0.13 | 1.00 | 9.5 | I112 14%, I111 14%, Cu24 13% |
| down | 488 | 0.53 | 1.00 | 5.4 | Cu20 38%, Cu23 13%, I103 8% |
| down | 489 | 0.85 | 0.00 | 4.7 | Cu21 41%, I107 12%, I106 11% |

The defect, or an ion beside it, has given up one or more of the electrons that its nominal charge would keep. The orbital that holds the electron, or part of it, spans 9 atoms and lies near the conduction band's edge, so the electron has gone to the band. Another start for this charge left no carrier in a band, and that one counts as the defect's own state. Its cell's energy is 0.36 eV lower than this.

##### Charge −1

VASP printed this energy after each step of the relaxation, in eV, and then these last iterations.

```
   1 F= -.17038024E+04 E0= -.17037957E+04  d E =-.132386E-01  mag=     0.0000
   1 F= -.17044962E+04 E0= -.17044896E+04  d E =-.170450E+04  mag=    -0.0000
   2 F= -.17045747E+04 E0= -.17045682E+04  d E =-.170457E+04  mag=    -0.0000
   3 F= -.17047081E+04 E0= -.17047013E+04  d E =-.170471E+04  mag=    -0.0000
   4 F= -.17047299E+04 E0= -.17047230E+04  d E =-.170473E+04  mag=    -0.0000
   5 F= -.17047455E+04 E0= -.17047387E+04  d E =-.170475E+04  mag=    -0.0000
   6 F= -.17047490E+04 E0= -.17047421E+04  d E =-.170475E+04  mag=    -0.0000
   7 F= -.17047546E+04 E0= -.17047476E+04  d E =-.170475E+04  mag=    -0.0000
   8 F= -.17047557E+04 E0= -.17047487E+04  d E =-.170476E+04  mag=     0.0000
   9 F= -.17047574E+04 E0= -.17047504E+04  d E =-.170476E+04  mag=     0.0000
  10 F= -.17047580E+04 E0= -.17047509E+04  d E =-.170476E+04  mag=     0.0000
   1 F= -.17047588E+04 E0= -.17047516E+04  d E =-.142878E-01  mag=     0.0000

       N       E                     dE             d eps       ncg     rms          rms(c)
...
DAV:  10    -0.170475771956E+04   -0.21724E-02   -0.14657E-02  2984   0.756E-01    0.988E-01
DAV:  11    -0.170475704145E+04    0.67811E-03   -0.76226E-03  3048   0.634E-01    0.648E-01
DAV:  12    -0.170476020276E+04   -0.31613E-02   -0.71489E-03  2848   0.467E-01    0.157E+00
DAV:  13    -0.170475469861E+04    0.55042E-02   -0.36439E-03  2472   0.462E-01    0.347E-01
DAV:  14    -0.170475856310E+04   -0.38645E-02   -0.17487E-03  1792   0.182E-01    0.217E-01
DAV:  15    -0.170475875154E+04   -0.18844E-03   -0.70739E-04  1328   0.256E-01
   1 F= -.17047588E+04 E0= -.17047516E+04  d E =-.142878E-01  mag=     0.0000

  free  energy   TOTEN  =     -1704.75875154 eV
  energy  without entropy=    -1704.74446370  energy(sigma->0) =    -1704.75160762
```

At this charge every ion could keep its nominal one. It started from PET-MAD's structure, slightly shaken. In 12 steps F fell by 0.96 eV, E0 ended at −1704.7516 eV, and the largest force ended at 0.051 eV/Å. The cell's moment is 0.00 μB, against 0.00 without the defect. The relaxation and the second sampling of k took 132 min of wall time on 16 CPU cores.

Its atoms are Cr 1 to 16, Cu 17 to 24, Zn 25 to 32, Br 33 to 96 and I 97 to 113. These are the relaxed atoms nearest to the defect, and any others that moved far, with the moments that VASP found in their spheres.

| Atom | From the defect (Å) | Offset x, y, z (Å) | Moved (Å) | Moment (μB) |
|---|---|---|---|---|
| I113 (the defect's) | 0.00 | 0.00 0.00 0.00 |  | 0.01 |
| Br40 | 2.69 | −2.26 1.06 −0.99 | 0.64 | −0.01 |
| I105 | 2.77 | 1.95 −1.73 0.93 | 0.65 | −0.09 |
| Br69 | 3.34 | 0.47 1.30 3.04 | 0.25 | −0.01 |
| Br78 | 3.48 | 2.49 2.38 −0.48 | 0.16 | −0.03 |
| I98 | 3.52 | −0.37 −2.20 −2.72 | 0.16 | 0.18 |
| Br41 | 3.57 | −2.36 −2.66 0.37 | 0.18 | 0.05 |
| Cu22 | 3.99 | 3.98 −0.13 0.17 | 0.33 | −0.17 |
| Zn30 | 4.04 | 2.61 1.37 −2.76 | 0.06 | 0.00 |
| Cr1 | 4.05 | 1.78 −0.81 3.55 | 0.28 | 2.99 |
| Br47 | 4.09 | 0.44 1.52 −3.77 | 0.06 | 0.04 |
| Br77 | 4.12 | 3.34 −0.84 −2.26 | 0.07 | −0.02 |
| Cu18 | 4.18 | −4.17 −0.23 0.02 | 0.25 | 0.20 |
| Br74 | 4.39 | −0.42 −2.12 3.83 | 0.15 | −0.05 |
| Br51 | 5.73 | −3.41 2.86 −3.60 | 0.35 | −0.04 |

These pairs are much closer than any of their kind in the perfect crystal: Br–I at 2.69 Å and I–I at 2.77 Å.

VASP's levels round the last filled one were these, in eV.

```
 spin component 1
 k-point     1 :       0.2300    0.1870    0.2080
  band No.  band energies     occupation
    483       1.4916      1.00000
    484       1.7755      1.00000
    485       1.8258      1.00000
    486       1.9312      1.00000
    487       2.2594      1.00000
    488       2.4818      0.67233
    489       2.4944      0.32685
    490       2.5326      0.00082
    491       2.7662      0.00000
    492       2.9763      0.00000
    493       3.0242      0.00000
    494       3.0439      0.00000
 spin component 2
 k-point     1 :       0.2300    0.1870    0.2080
  band No.  band energies     occupation
    483       1.5454      1.00000
    484       1.7232      1.00000
    485       1.7816      1.00000
    486       1.9128      1.00000
    487       2.0774      1.00000
    488       2.5121      0.92413
    489       2.5526      0.07587
    490       2.6543      0.00000
    491       2.7863      0.00000
    492       3.0982      0.00000
    493       3.1537      0.00000
    494       3.1803      0.00000
```

The mean potential at the atoms differs from the perfect cell's so that −0.158 eV is added to each, and the perfect cell's highest filled level, 1.559 eV, is taken away. The shares are from VASP's projections on the atoms.

| Spin | Band | Level (eV) | Filling | Atoms spanned | Largest shares |
|---|---|---|---|---|---|
| up | 485 | 0.11 | 1.00 | 10.6 | Cu17 20%, I98 14%, I99 13% |
| up | 486 | 0.21 | 1.00 | 7.9 | Cu21 28%, I106 12%, Cu18 11% |
| up | 487 | 0.54 | 1.00 | 6.1 | Cu18 34%, I108 13%, I97 12% |
| up | 488 | 0.77 | 0.67 | 6.5 | Cu22 35%, I100 9%, Cu23 8% |
| up | 489 | 0.78 | 0.33 | 10.1 | Cu23 19%, Cu20 17%, Cu22 15% |
| down | 486 | 0.20 | 1.00 | 5.1 | Cu22 39%, I100 12%, I105 11% |
| down | 487 | 0.36 | 1.00 | 8.8 | Cu20 17%, I104 15%, Cu23 14% |
| down | 488 | 0.80 | 0.92 | 5 | Cu18 37%, Cu21 21%, I97 7% |
| down | 489 | 0.84 | 0.08 | 3.6 | Cu19 49%, I111 14%, I102 12% |

Some of these orbitals are only partly filled, so a further distortion or another spin state could lower the energy.

VASP's potentials at the atoms were these, in eV.

```
       1-160.0580       2-160.0193       3-159.7757       4-160.1932       5-159.7909
       6-160.1008       7-159.8282       8-160.2292       9-159.7623      10-160.1412
      11-159.7623      12-160.3171      13-159.8980      14-160.1405      15-159.8531
      16-160.1660      17 -74.1158      18 -73.2886      19 -74.1174      20 -73.8722
      21 -73.6401      22 -73.5125      23 -73.8452      24 -74.1866      25 -42.3442
      26 -42.2742      27 -42.2921      28 -42.2952      29 -42.2921      30 -42.2762
      31 -42.3041      32 -42.3213      33 -68.1773      34 -67.7550      35 -68.0047
      36 -68.1919      37 -68.0010      38 -68.1400      39 -67.9919      40 -68.7555
      41 -67.8451      42 -68.0418      43 -68.1167      44 -68.4012      45 -67.7063
      46 -68.1727      47 -68.1545      48 -68.0463      49 -68.0002      50 -67.7226
      51 -68.0627      52 -68.1593      53 -68.0378      54 -68.2182      55 -67.9940
      56 -67.6657      57 -67.8594      58 -68.1135      59 -68.1220      60 -68.1276
      61 -67.8119      62 -68.1670      63 -68.1348      64 -68.0911      65 -67.9825
      66 -67.7573      67 -68.0367      68 -68.1931      69 -68.1759      70 -68.1346
      71 -68.0565      72 -67.6878      73 -67.7971      74 -68.2173      75 -68.2548
      76 -68.1286      77 -67.7519      78 -68.1957      79 -68.0580      80 -68.0735
      81 -68.0614      82 -67.8263      83 -67.9684      84 -68.1932      85 -68.0197
      86 -68.1536      87 -68.0216      88 -67.7708      89 -67.8339      90 -68.0445
      91 -68.1379      92 -68.1793      93 -67.9130      94 -68.2114      95 -68.1803
      96 -68.1467      97 -97.9583      98 -98.2783      99 -98.3118     100 -98.1886
     101 -98.0844     102 -98.1892     103 -98.1333     104 -98.0788     105 -99.5232
     106 -98.0453     107 -98.0362     108 -97.9330     109 -98.2444     110 -98.0817
     111 -98.2242     112 -98.2790     113 -99.0054
```

The point-charge model gives +0.210 eV for the images. Beyond 6.68 Å the 63 far atoms' potentials differ from the model's by −0.254 V, with a scatter of 0.116 V. So E_corr = 0.210 − (−1)(−0.254) = −0.044 eV.

E_defect − E_perfect = −1704.7516 − (−1684.8980) = −19.854 eV.

With the second sampling of k the same atoms gave this.

```
   1 F= -.17047960E+04 E0= -.17047874E+04  d E =-.172471E-01  mag=     0.0000
```

There the difference is −1704.7874 − (−1684.9531) = −19.834 eV. The error bar is √(0.019² + 0.116² + 0.003²), which is rounded to 0.12 eV.

Against the pure elements, with E_F = 0, E_f = −19.854 + (−0.044) − (−24.341) + (−1)(1.574) = 2.87 ± 0.12 eV. It becomes 2.87 − (0.05) = 2.82 eV when Br-rich and 2.87 − (0.05) = 2.82 eV when Br-poor.

##### Charge −1, another start, from the atoms of charge 0

VASP printed this energy after each step of the relaxation, in eV, and then these last iterations.

```
   1 F= -.17046623E+04 E0= -.17046548E+04  d E =-.149420E-01  mag=     1.0000
   1 F= -.17046816E+04 E0= -.17046743E+04  d E =-.170468E+04  mag=     1.0000
   2 F= -.17046892E+04 E0= -.17046821E+04  d E =-.170469E+04  mag=     1.0000
   3 F= -.17046941E+04 E0= -.17046869E+04  d E =-.170469E+04  mag=     1.0000
   4 F= -.17046951E+04 E0= -.17046879E+04  d E =-.170470E+04  mag=     1.0000
   5 F= -.17046962E+04 E0= -.17046891E+04  d E =-.170470E+04  mag=     1.0000
   1 F= -.17046956E+04 E0= -.17046885E+04  d E =-.141913E-01  mag=     1.0000

       N       E                     dE             d eps       ncg     rms          rms(c)
...
DAV:  10    -0.170469768964E+04   -0.19874E-02   -0.13104E-02  3064   0.642E-01    0.148E+00
DAV:  11    -0.170469266026E+04    0.50294E-02   -0.13152E-02  2832   0.721E-01    0.517E-01
DAV:  12    -0.170469578079E+04   -0.31205E-02   -0.79963E-03  2480   0.464E-01    0.598E-01
DAV:  13    -0.170469522921E+04    0.55158E-03   -0.65342E-03  1504   0.332E-01    0.242E-01
DAV:  14    -0.170469580886E+04   -0.57965E-03   -0.76233E-04  1240   0.203E-01    0.296E-01
DAV:  15    -0.170469564525E+04    0.16361E-03   -0.61062E-04  1224   0.152E-01
   1 F= -.17046956E+04 E0= -.17046885E+04  d E =-.141913E-01  mag=     1.0000

  free  energy   TOTEN  =     -1704.69564525 eV
  energy  without entropy=    -1704.68145395  energy(sigma->0) =    -1704.68854960
```

It started from an earlier relaxed structure of charge 0, whose atoms had ended in other places. In 7 steps F fell by 0.03 eV, E0 ended at −1704.6886 eV, and the largest force ended at 0.038 eV/Å. The cell's moment is 1.00 μB, against 0.00 without the defect. The relaxation and the second sampling of k took 58 min of wall time on 16 CPU cores.

Its atoms are Cr 1 to 16, Cu 17 to 24, Zn 25 to 32, Br 33 to 96 and I 97 to 113. These are the relaxed atoms nearest to the defect, and any others that moved far, with the moments that VASP found in their spheres.

| Atom | From the defect (Å) | Offset x, y, z (Å) | Moved (Å) | Moment (μB) |
|---|---|---|---|---|
| I113 (the defect's) | 0.00 | 0.00 0.00 0.00 |  | −0.01 |
| I100 | 2.70 | −0.21 −2.53 0.91 | 1.15 | −0.03 |
| Br39 | 2.81 | 0.29 2.44 −1.36 | 0.74 | −0.03 |
| Br48 | 3.53 | −1.91 1.56 2.53 | 0.30 | 0.05 |
| Br72 | 3.54 | 1.23 −0.86 −3.21 | 0.25 | −0.04 |
| Cu22 | 3.68 | −0.83 −2.12 −2.89 | 0.45 | −0.07 |
| Br37 | 3.69 | 3.57 −0.77 0.47 | 0.19 | −0.01 |
| Br78 | 3.91 | −2.09 0.42 −3.28 | 0.25 | −0.03 |
| Br38 | 4.00 | 2.42 2.27 2.23 | 0.06 | 0.06 |
| I99 | 4.01 | 1.43 −0.95 3.62 | 0.29 | 0.20 |
| Cr2 | 4.02 | 0.20 1.38 −3.77 | 0.30 | 2.92 |
| Br69 | 4.10 | −4.00 −0.78 0.48 | 0.23 | −0.01 |
| Cr1 | 4.29 | −2.89 −3.01 0.98 | 0.24 | 3.07 |
| Br59 | 4.29 | −3.19 2.81 −0.59 | 0.14 | 0.03 |
| Zn27 | 4.63 | 2.52 3.36 −1.95 | 0.41 | 0.00 |
| Br50 | 5.67 | −0.87 3.59 −4.31 | 0.34 | −0.08 |
| Br77 | 6.07 | −1.15 −2.93 −5.19 | 0.32 | 0.00 |

These pairs are much closer than any of their kind in the perfect crystal: I–I at 2.70 Å and Br–I at 2.81 Å.

VASP's levels round the last filled one were these, in eV.

```
 spin component 1
 k-point     1 :       0.2300    0.1870    0.2080
  band No.  band energies     occupation
    483       1.8191      1.00000
    484       1.8281      1.00000
    485       1.8502      1.00000
    486       1.9117      1.00000
    487       1.9530      1.00000
    488       2.3253      1.00000
    489       2.5969      0.44819
    490       2.6182      0.05113
    491       2.6404      0.00067
    492       2.9766      0.00000
    493       3.0468      0.00000
    494       3.0818      0.00000
 spin component 2
 k-point     1 :       0.2300    0.1870    0.2080
  band No.  band energies     occupation
    483       1.7888      1.00000
    484       1.8330      1.00000
    485       1.8486      1.00000
    486       1.8960      1.00000
    487       2.2265      1.00000
    488       2.5987      0.45105
    489       2.6206      0.04676
    490       2.6372      0.00219
    491       2.6906      0.00000
    492       3.0870      0.00000
    493       3.1287      0.00000
    494       3.1529      0.00000
```

The mean potential at the atoms differs from the perfect cell's so that −0.156 eV is added to each, and the perfect cell's highest filled level, 1.559 eV, is taken away. The shares are from VASP's projections on the atoms.

| Spin | Band | Level (eV) | Filling | Atoms spanned | Largest shares |
|---|---|---|---|---|---|
| up | 483 | 0.10 | 1.00 | 15.7 | Cu24 17%, I109 9%, I112 9% |
| up | 484 | 0.11 | 1.00 | 19.1 | Cu21 13%, Cu20 7%, Cu24 7% |
| up | 485 | 0.14 | 1.00 | 13 | Cu20 19%, I104 10%, I101 10% |
| up | 486 | 0.20 | 1.00 | 1.9 | Cu22 72%, Br78 7% |
| up | 487 | 0.24 | 1.00 | 8.7 | Cu22 25%, Cu17 11%, I98 11% |
| up | 488 | 0.61 | 1.00 | 2.1 | Cu22 67%, Br77 6%, Cr1 6% |
| up | 489 | 0.88 | 0.45 | 9.3 | Cu23 22%, Cu19 16%, Cu18 13% |
| down | 484 | 0.12 | 1.00 | 14.7 | Cu18 16%, Cu22 11%, I108 9% |
| down | 485 | 0.13 | 1.00 | 8.4 | Cu23 26%, I110 14%, I103 13% |
| down | 486 | 0.18 | 1.00 | 5.4 | Cu22 40%, Cu19 12%, I111 6% |
| down | 487 | 0.51 | 1.00 | 1.9 | Cu22 71%, Br77 8%, Br72 5% |
| down | 488 | 0.88 | 0.45 | 10.3 | Cu20 18%, Cu24 17%, Cu21 14% |
| down | 489 | 0.91 | 0.05 | 7.1 | Cu20 26%, Cu21 23%, I104 7% |

The defect, or an ion beside it, has given up one or more of the electrons that its nominal charge would keep. The orbital that holds the electron, or part of it, spans 10.3 atoms and lies near the conduction band's edge, so the electron has gone to the band. Another start for this charge left no carrier in a band, and that one counts as the defect's own state. Its cell's energy is 0.06 eV lower than this.

##### Charge −1, another start, started in void 6, away from the host's anions

VASP printed this energy after each step of the relaxation, in eV, and then these last iterations.

```
   1 F= -.17003346E+04 E0= -.17003293E+04  d E =-.106506E-01  mag=     0.0000
   1 F= -.17024966E+04 E0= -.17024914E+04  d E =-.170250E+04  mag=     0.0000
   2 F= -.17030826E+04 E0= -.17030776E+04  d E =-.170308E+04  mag=     0.0000
   3 F= -.17032614E+04 E0= -.17032568E+04  d E =-.170326E+04  mag=    -0.0000
   4 F= -.17034011E+04 E0= -.17033966E+04  d E =-.170340E+04  mag=     0.0000
   5 F= -.17034160E+04 E0= -.17034113E+04  d E =-.170342E+04  mag=     0.0000
   6 F= -.17034633E+04 E0= -.17034587E+04  d E =-.170346E+04  mag=     0.0000
   7 F= -.17033971E+04 E0= -.17033925E+04  d E =-.170340E+04  mag=    -0.0000
   8 F= -.17035025E+04 E0= -.17034980E+04  d E =-.170350E+04  mag=     0.0000
   9 F= -.17034863E+04 E0= -.17034820E+04  d E =-.170349E+04  mag=     0.0000
  10 F= -.17034830E+04 E0= -.17034787E+04  d E =-.170348E+04  mag=     0.0000
  11 F= -.17035139E+04 E0= -.17035094E+04  d E =-.170351E+04  mag=     0.0000
  12 F= -.17032672E+04 E0= -.17032625E+04  d E =-.170327E+04  mag=    -0.0000
  13 F= -.17035378E+04 E0= -.17035334E+04  d E =-.170354E+04  mag=     0.0000
  14 F= -.17035263E+04 E0= -.17035218E+04  d E =-.170353E+04  mag=     0.0000
  15 F= -.17033361E+04 E0= -.17033315E+04  d E =-.170334E+04  mag=     0.0000
  16 F= -.17035494E+04 E0= -.17035449E+04  d E =-.170355E+04  mag=    -0.0000
  17 F= -.17035416E+04 E0= -.17035371E+04  d E =-.170354E+04  mag=    -0.0000
  18 F= -.17036106E+04 E0= -.17036059E+04  d E =-.170361E+04  mag=    -0.0000
  19 F= -.17030270E+04 E0= -.17030225E+04  d E =-.170303E+04  mag=     0.0000
  20 F= -.17036846E+04 E0= -.17036801E+04  d E =-.170368E+04  mag=     0.0000
  21 F= -.17033993E+04 E0= -.17033950E+04  d E =-.170340E+04  mag=     0.0000
  22 F= -.17037298E+04 E0= -.17037253E+04  d E =-.170373E+04  mag=     0.0000
  23 F= -.17038007E+04 E0= -.17037963E+04  d E =-.170380E+04  mag=     0.0000
  24 F= -.17038455E+04 E0= -.17038412E+04  d E =-.170385E+04  mag=    -0.0000
  25 F= -.17037533E+04 E0= -.17037493E+04  d E =-.170375E+04  mag=    -0.0000
  26 F= -.17038900E+04 E0= -.17038857E+04  d E =-.170389E+04  mag=     0.0000
  27 F= -.17038049E+04 E0= -.17038008E+04  d E =-.170380E+04  mag=     0.0000
   1 F= -.17039229E+04 E0= -.17039186E+04  d E =-.861424E-02  mag=     0.0000
   1 F= -.17039046E+04 E0= -.17038997E+04  d E =-.977334E-02  mag=     0.0000
   1 F= -.17040299E+04 E0= -.17040282E+04  d E =-.170403E+04  mag=     0.0000
   2 F= -.17040714E+04 E0= -.17040665E+04  d E =-.170407E+04  mag=     0.0000
   3 F= -.17042543E+04 E0= -.17042493E+04  d E =-.170425E+04  mag=    -0.0000
   4 F= -.17043367E+04 E0= -.17043325E+04  d E =-.170434E+04  mag=     0.0000
   5 F= -.17044135E+04 E0= -.17044093E+04  d E =-.170441E+04  mag=     0.0000
   6 F= -.17044465E+04 E0= -.17044422E+04  d E =-.170445E+04  mag=    -0.0000
   7 F= -.17044747E+04 E0= -.17044704E+04  d E =-.170447E+04  mag=     0.0000
   8 F= -.17044902E+04 E0= -.17044860E+04  d E =-.170449E+04  mag=     0.0000
   9 F= -.17045083E+04 E0= -.17045042E+04  d E =-.170451E+04  mag=     0.0000
  10 F= -.17045169E+04 E0= -.17045127E+04  d E =-.170452E+04  mag=     0.0000
  11 F= -.17045240E+04 E0= -.17045199E+04  d E =-.170452E+04  mag=     0.0000
  12 F= -.17045270E+04 E0= -.17045230E+04  d E =-.170453E+04  mag=    -0.0000
  13 F= -.17045303E+04 E0= -.17045262E+04  d E =-.170453E+04  mag=    -0.0000
  14 F= -.17045306E+04 E0= -.17045266E+04  d E =-.170453E+04  mag=    -0.0000
  15 F= -.17045321E+04 E0= -.17045281E+04  d E =-.170453E+04  mag=    -0.0000
  16 F= -.17045301E+04 E0= -.17045261E+04  d E =-.170453E+04  mag=    -0.0000
  17 F= -.17045329E+04 E0= -.17045290E+04  d E =-.170453E+04  mag=    -0.0000
  18 F= -.17045331E+04 E0= -.17045292E+04  d E =-.170453E+04  mag=    -0.0000
   1 F= -.17045097E+04 E0= -.17045051E+04  d E =-.930722E-02  mag=    -0.0000
   1 F= -.17045098E+04 E0= -.17045030E+04  d E =-.134354E-01  mag=     0.0000
   1 F= -.17045332E+04 E0= -.17045292E+04  d E =-.792600E-02  mag=    -0.0000

       N       E                     dE             d eps       ncg     rms          rms(c)
...
DAV:  21    -0.170453214479E+04   -0.10730E-02   -0.33110E-03  2424   0.386E-01    0.837E-01
DAV:  22    -0.170453208237E+04    0.62411E-04   -0.28398E-03  2128   0.514E-01    0.362E-01
DAV:  23    -0.170453323840E+04   -0.11560E-02   -0.31238E-03  2400   0.378E-01    0.532E-01
DAV:  24    -0.170453278848E+04    0.44992E-03   -0.11595E-03  1728   0.201E-01    0.138E-01
DAV:  25    -0.170453320135E+04   -0.41287E-03   -0.29043E-04  1152   0.935E-02    0.213E-01
DAV:  26    -0.170453316487E+04    0.36472E-04   -0.23079E-04  1096   0.147E-01
   1 F= -.17045332E+04 E0= -.17045292E+04  d E =-.792600E-02  mag=    -0.0000

  free  energy   TOTEN  =     -1704.53316487 eV
  energy  without entropy=    -1704.52523887  energy(sigma->0) =    -1704.52920187
```

It started from the perfect crystal's positions, slightly shaken. In 51 steps F fell by 4.20 eV, E0 ended at −1704.5292 eV, and the largest force ended at 0.055 eV/Å. The cell's moment is 0.00 μB, against 0.00 without the defect. The last 22 of those steps, a run of their own, and the second sampling of k took 232 min of wall time on 16 CPU cores.

Its atoms are Cr 1 to 16, Cu 17 to 24, Zn 25 to 32, Br 33 to 96 and I 97 to 113. These are the relaxed atoms nearest to the defect, and any others that moved far, with the moments that VASP found in their spheres.

| Atom | From the defect (Å) | Offset x, y, z (Å) | Moved (Å) | Moment (μB) |
|---|---|---|---|---|
| I113 (the defect's) | 0.00 | 0.00 0.00 0.00 |  | 0.02 |
| Br34 | 2.59 | 1.62 0.23 2.01 | 0.64 | 0.02 |
| Br33 | 2.66 | −1.76 −0.21 −1.99 | 0.88 | 0.01 |
| Br68 | 3.57 | −3.04 −1.09 1.53 | 0.09 | 0.03 |
| Br35 | 3.61 | 2.36 −2.72 −0.31 | 0.33 | 0.03 |
| I99 | 3.62 | 3.10 0.89 −1.65 | 0.08 | 0.01 |
| I106 | 3.75 | −2.48 2.82 0.14 | 0.50 | 0.17 |
| Br62 | 3.92 | 0.20 −2.98 2.54 | 0.22 | 0.03 |
| Zn28 | 3.94 | 0.33 −3.92 0.23 | 0.16 | 0.00 |
| Cu17 | 3.99 | 3.61 1.47 0.88 | 0.30 | −0.19 |
| Cr6 | 4.02 | 2.58 −2.18 2.18 | 0.36 | −2.91 |
| Br45 | 4.03 | 1.56 3.67 0.53 | 0.14 | −0.03 |
| Br95 | 4.19 | −1.81 −3.70 −0.80 | 0.14 | −0.03 |
| Cr11 | 4.20 | −2.62 2.16 −2.48 | 0.47 | −2.99 |
| I107 | 5.41 | −5.00 1.07 −1.77 | 0.47 | 0.20 |
| Br55 | 5.64 | 2.81 −1.56 4.63 | 0.34 | 0.04 |
| Br70 | 6.45 | −3.66 4.37 −3.03 | 0.33 | 0.06 |

These pairs are much closer than any of their kind in the perfect crystal: Br–I at 2.59 Å and Br–I at 2.66 Å.

VASP's levels round the last filled one were these, in eV.

```
 spin component 1
 k-point     1 :       0.2300    0.1870    0.2080
  band No.  band energies     occupation
    483       1.6007      1.00000
    484       1.7051      1.00000
    485       1.7288      1.00000
    486       1.7621      1.00000
    487       2.5195      1.00000
    488       2.6179      0.82566
    489       2.6468      0.13318
    490       2.6557      0.04116
    491       2.7467      0.00000
    492       3.0134      0.00000
    493       3.0509      0.00000
    494       3.0974      0.00000
 spin component 2
 k-point     1 :       0.2300    0.1870    0.2080
  band No.  band energies     occupation
    483       1.5256      1.00000
    484       1.9187      1.00000
    485       1.9537      1.00000
    486       1.9699      1.00000
    487       2.0366      1.00000
    488       2.2655      1.00000
    489       2.5435      0.00000
    490       2.5828      0.00000
    491       2.6054      0.00000
    492       3.0201      0.00000
    493       3.0439      0.00000
    494       3.0767      0.00000
```

The mean potential at the atoms differs from the perfect cell's so that −0.158 eV is added to each, and the perfect cell's highest filled level, 1.559 eV, is taken away. The shares are from VASP's projections on the atoms.

| Spin | Band | Level (eV) | Filling | Atoms spanned | Largest shares |
|---|---|---|---|---|---|
| up | 488 | 0.90 | 0.83 | 9.2 | Cu18 20%, Cu23 20%, Cu19 11% |
| up | 489 | 0.93 | 0.13 | 5.3 | Cu19 39%, Cu18 11%, I111 10% |
| down | 484 | 0.20 | 1.00 | 8.7 | Cu19 27%, I102 12%, I111 12% |
| down | 485 | 0.24 | 1.00 | 9.6 | Cu22 26%, Cu17 10%, I105 9% |
| down | 486 | 0.25 | 1.00 | 6.9 | Cu23 31%, I103 13%, I110 13% |
| down | 487 | 0.32 | 1.00 | 6.8 | Cu18 32%, I97 12%, I108 11% |
| down | 488 | 0.55 | 1.00 | 5.7 | Cu17 36%, I99 13%, I98 13% |
| down | 489 | 0.83 | 0.00 | 5.1 | Cu20 39%, I104 12%, I101 11% |

The defect, or an ion beside it, has given up one or more of the electrons that its nominal charge would keep. The orbital that holds the electron, or part of it, spans 9.2 atoms and lies near the conduction band's edge, so the electron has gone to the band. Another start for this charge left no carrier in a band, and that one counts as the defect's own state. Its cell's energy is 0.22 eV lower than this.

##### Its transition levels

Its lowest states cross where E_F = (2.00 − (1.64))/1 = 0.36 eV, from +1 to 0.

#### The I-on-Br antisite, on site Br1

##### Charge +1

VASP printed this energy after each step of the relaxation, in eV, and then these last iterations.

```
   1 F= -.16966374E+04 E0= -.16966289E+04  d E =-.171371E-01  mag=     0.3483
   1 F= -.16971009E+04 E0= -.16970949E+04  d E =-.169710E+04  mag=     0.8443
   2 F= -.16971431E+04 E0= -.16971391E+04  d E =-.169714E+04  mag=     0.8247
   3 F= -.16971645E+04 E0= -.16971609E+04  d E =-.169716E+04  mag=     0.8641
   4 F= -.16971694E+04 E0= -.16971659E+04  d E =-.169717E+04  mag=     0.8688
   5 F= -.16971738E+04 E0= -.16971705E+04  d E =-.169717E+04  mag=     0.8761
   6 F= -.16971753E+04 E0= -.16971721E+04  d E =-.169718E+04  mag=     0.8829
   1 F= -.16971926E+04 E0= -.16971891E+04  d E =-.704092E-02  mag=     1.2613
   1 F= -.16971902E+04 E0= -.16971856E+04  d E =-.922361E-02  mag=     1.2804
   1 F= -.16971961E+04 E0= -.16971920E+04  d E =-.833947E-02  mag=     1.3168
   1 F= -.16971909E+04 E0= -.16971858E+04  d E =-.102447E-01  mag=     1.2447
   1 F= -.16971979E+04 E0= -.16971930E+04  d E =-.979902E-02  mag=     1.2729
   1 F= -.16971872E+04 E0= -.16971831E+04  d E =-.824705E-02  mag=     1.3159
   1 F= -.16971984E+04 E0= -.16971937E+04  d E =-.931047E-02  mag=     1.2872
   1 F= -.16969700E+04 E0= -.16969646E+04  d E =-.107813E-01  mag=     1.1847
   1 F= -.16971756E+04 E0= -.16971686E+04  d E =-.140344E-01  mag=     0.6794

       N       E                     dE             d eps       ncg     rms          rms(c)
...
DAV:  21    -0.169717469779E+04   -0.20063E-02   -0.20985E-02  3192   0.678E-01    0.720E-01
DAV:  22    -0.169717407914E+04    0.61865E-03   -0.58239E-03  2688   0.310E-01    0.481E-01
DAV:  23    -0.169717445809E+04   -0.37895E-03   -0.47669E-04  1144   0.881E-02    0.443E-01
DAV:  24    -0.169717491351E+04   -0.45542E-03   -0.34376E-03  2168   0.288E-01    0.199E-01
DAV:  25    -0.169717547948E+04   -0.56597E-03   -0.23983E-03  1816   0.162E-01    0.217E-01
DAV:  26    -0.169717557968E+04   -0.10020E-03   -0.89590E-04  1480   0.126E-01
   1 F= -.16971756E+04 E0= -.16971686E+04  d E =-.140344E-01  mag=     0.6794

  free  energy   TOTEN  =     -1697.17557968 eV
  energy  without entropy=    -1697.16154525  energy(sigma->0) =    -1697.16856246
```

It started from the perfect crystal's positions, with the bonds round one or two ions bent to hold the extra charge, slightly shaken. In 16 steps F fell by 0.54 eV, E0 ended at −1697.1686 eV, and the largest force ended at 0.117 eV/Å. The cell's moment is 0.62 μB, against 0.00 without the defect. The relaxation and the second sampling of k took 207 min of wall time on 16 CPU cores.

Its atoms are Cr 1 to 16, Cu 17 to 24, Zn 25 to 32, Br 33 to 95 and I 96 to 112. These are the relaxed atoms nearest to the defect, and any others that moved far, with the moments that VASP found in their spheres.

| Atom | From the defect (Å) | Offset x, y, z (Å) | Moved (Å) | Moment (μB) |
|---|---|---|---|---|
| I96 (the defect's) | 0.00 | 0.00 0.00 0.00 | 0.19 | 0.01 |
| Cr1 | 2.71 | −0.30 −0.87 −2.54 | 0.06 | 2.97 |
| Cr11 | 2.74 | −1.44 2.25 −0.60 | 0.08 | −2.98 |
| Br68 | 3.59 | −1.60 1.29 −2.95 | 0.05 | −0.01 |
| I106 | 3.75 | −1.35 2.84 2.04 | 0.12 | 0.17 |
| Br47 | 3.78 | 0.71 3.56 −1.06 | 0.04 | 0.05 |
| Br43 | 3.79 | 0.95 −3.04 −2.05 | 0.06 | −0.06 |
| I100 | 3.87 | 2.07 0.28 −3.25 | 0.06 | −0.12 |
| Br33 | 3.87 | 2.11 0.37 3.23 | 0.05 | 0.09 |
| Br73 | 3.90 | −2.43 −2.20 −2.12 | 0.04 | −0.05 |
| Br94 | 3.91 | −1.14 −3.64 0.85 | 0.06 | −0.04 |
| I107 | 3.97 | −3.81 1.10 0.08 | 0.06 | 0.18 |
| I99 | 3.99 | 3.85 1.06 0.06 | 0.05 | 0.16 |
| Br34 | 4.01 | 2.90 −2.49 1.22 | 0.02 | 0.04 |

VASP's levels round the last filled one were these, in eV.

```
 spin component 1
 k-point     1 :       0.2300    0.1870    0.2080
  band No.  band energies     occupation
    479       1.1695      1.00000
    480       1.2118      1.00000
    481       1.5234      1.00000
    482       1.5921      0.99818
    483       1.6042      0.98020
    484       1.6198      0.82981
    485       1.9650      0.00000
    486       2.3667      0.00000
    487       2.4332      0.00000
    488       2.4370      0.00000
    489       3.0665      0.00000
    490       3.0780      0.00000
 spin component 2
 k-point     1 :       0.2300    0.1870    0.2080
  band No.  band energies     occupation
    478       1.1622      1.00000
    479       1.1986      1.00000
    480       1.2234      1.00000
    481       1.5906      0.99873
    482       1.6049      0.97771
    483       1.6194      0.83578
    484       1.6376      0.37957
    485       2.3584      0.00000
    486       2.4156      0.00000
    487       2.4508      0.00000
    488       2.4626      0.00000
    489       3.0950      0.00000
```

The mean potential at the atoms differs from the perfect cell's so that −0.032 eV is added to each, and the perfect cell's highest filled level, 1.559 eV, is taken away. The shares are from VASP's projections on the atoms.

| Spin | Band | Level (eV) | Filling | Atoms spanned | Largest shares |
|---|---|---|---|---|---|
| up | 484 | 0.03 | 0.83 | 14 | Cu24 16%, I109 11%, I112 10% |
| up | 485 | 0.37 | 0.00 | 5.3 | Cu22 35%, I100 17%, I105 15% |
| down | 483 | 0.03 | 0.84 | 15.1 | Cu23 16%, I110 11%, I103 9% |
| down | 484 | 0.05 | 0.38 | 6.8 | Cu22 30%, I105 15%, I100 14% |

The orbital that holds the hole, or part of it, spans 15.1 atoms and lies near the valence band's edge, so the hole has gone to the band. From this start the defect doesn't localise that carrier, so this isn't counted as a charge state of its own. The carrier is taken as free, which leaves out any weaker binding.

##### Charge 0

VASP printed this energy after each step of the relaxation, in eV, and then these last iterations.

```
   1 F= -.16939966E+04 E0= -.16939966E+04  d E =-.273293E-30  mag=    -0.0000
   1 F= -.16950619E+04 E0= -.16950619E+04  d E =-.169506E+04  mag=     0.0000
   2 F= -.16951089E+04 E0= -.16951089E+04  d E =-.169511E+04  mag=    -0.0000
   3 F= -.16953170E+04 E0= -.16953170E+04  d E =-.169532E+04  mag=    -0.0000
   4 F= -.16953271E+04 E0= -.16953271E+04  d E =-.169533E+04  mag=     0.0000
   5 F= -.16953539E+04 E0= -.16953539E+04  d E =-.169535E+04  mag=    -0.0000
   6 F= -.16953548E+04 E0= -.16953548E+04  d E =-.169535E+04  mag=    -0.0000
   7 F= -.16953591E+04 E0= -.16953591E+04  d E =-.169536E+04  mag=    -0.0000
   8 F= -.16953563E+04 E0= -.16953563E+04  d E =-.169536E+04  mag=    -0.0000
   9 F= -.16953601E+04 E0= -.16953601E+04  d E =-.169536E+04  mag=    -0.0000
  10 F= -.16953602E+04 E0= -.16953602E+04  d E =-.169536E+04  mag=    -0.0000
   1 F= -.16953589E+04 E0= -.16953589E+04  d E =-.136840E-33  mag=    -0.0000
   1 F= -.16953583E+04 E0= -.16953583E+04  d E =-.370954E-36  mag=    -0.0000

       N       E                     dE             d eps       ncg     rms          rms(c)
...
DAV:  14    -0.169536004693E+04   -0.57031E-04   -0.11703E-02  3112   0.265E-01    0.249E-01
DAV:  15    -0.169535988358E+04    0.16335E-03   -0.32011E-03  2056   0.169E-01    0.221E-01
DAV:  16    -0.169535900831E+04    0.87527E-03   -0.92372E-04  1360   0.375E-01    0.144E-01
DAV:  17    -0.169535775328E+04    0.12550E-02   -0.25179E-03  1768   0.400E-01    0.160E-01
DAV:  18    -0.169535823578E+04   -0.48250E-03   -0.86360E-03  2712   0.167E-01    0.155E-01
DAV:  19    -0.169535832487E+04   -0.89090E-04   -0.14038E-03  1784   0.122E-01
   1 F= -.16953583E+04 E0= -.16953583E+04  d E =-.370954E-36  mag=    -0.0000

  free  energy   TOTEN  =     -1695.35832487 eV
  energy  without entropy=    -1695.35832487  energy(sigma->0) =    -1695.35832487
```

At this charge every ion could keep its nominal one. It started from PET-MAD's structure, slightly shaken. In 13 steps F fell by 1.36 eV, E0 ended at −1695.3583 eV, and the largest force ended at 0.052 eV/Å. The cell's moment is 0.00 μB, against 0.00 without the defect. The relaxation and the second sampling of k took 129 min of wall time on 16 CPU cores.

Its atoms are Cr 1 to 16, Cu 17 to 24, Zn 25 to 32, Br 33 to 95 and I 96 to 112. These are the relaxed atoms nearest to the defect, and any others that moved far, with the moments that VASP found in their spheres.

| Atom | From the defect (Å) | Offset x, y, z (Å) | Moved (Å) | Moment (μB) |
|---|---|---|---|---|
| I96 (the defect's) | 0.00 | 0.00 0.00 0.00 | 0.17 | 0.01 |
| Cr1 | 2.72 | −0.24 −0.87 −2.57 | 0.08 | 2.99 |
| Cr11 | 2.73 | −1.42 2.24 −0.65 | 0.09 | −2.97 |
| Br68 | 3.60 | −1.53 1.29 −2.99 | 0.04 | −0.01 |
| I106 | 3.72 | −1.37 2.82 2.00 | 0.16 | 0.04 |
| Br47 | 3.79 | 0.74 3.56 −1.06 | 0.05 | 0.06 |
| Br43 | 3.80 | 1.00 −3.05 −2.05 | 0.08 | −0.06 |
| Br73 | 3.86 | −2.38 −2.20 −2.09 | 0.05 | −0.05 |
| I100 | 3.88 | 2.14 0.28 −3.22 | 0.05 | −0.19 |
| Br94 | 3.89 | −1.08 −3.64 0.88 | 0.06 | −0.04 |
| Br33 | 3.92 | 2.12 0.37 3.27 | 0.04 | 0.09 |
| I107 | 4.00 | −3.85 1.10 −0.04 | 0.16 | 0.05 |
| Br67 | 4.01 | −2.13 −0.94 3.26 | 0.01 | 0.03 |
| I99 | 4.02 | 3.87 1.08 0.09 | 0.02 | 0.19 |

VASP's levels round the last filled one were these, in eV.

```
 spin component 1
 k-point     1 :       0.2300    0.1870    0.2080
  band No.  band energies     occupation
    479       1.2378      1.00000
    480       1.2481      1.00000
    481       1.5754      1.00000
    482       1.5924      1.00000
    483       1.6020      1.00000
    484       1.8791      1.00000
    485       2.2933      0.00000
    486       2.4531      0.00000
    487       2.4719      0.00000
    488       2.4922      0.00000
    489       3.0473      0.00000
    490       3.0534      0.00000
 spin component 2
 k-point     1 :       0.2300    0.1870    0.2080
  band No.  band energies     occupation
    479       1.2273      1.00000
    480       1.2402      1.00000
    481       1.5815      1.00000
    482       1.5989      1.00000
    483       1.6200      1.00000
    484       1.8797      1.00000
    485       2.2935      0.00000
    486       2.4466      0.00000
    487       2.4651      0.00000
    488       2.4785      0.00000
    489       3.0572      0.00000
    490       3.0661      0.00000
```

The mean potential at the atoms differs from the perfect cell's so that −0.055 eV is added to each, and the perfect cell's highest filled level, 1.559 eV, is taken away. The shares are from VASP's projections on the atoms.

| Spin | Band | Level (eV) | Filling | Atoms spanned | Largest shares |
|---|---|---|---|---|---|
| up | 484 | 0.27 | 1.00 | 6.4 | Cu18 26%, Cu21 26%, I97 7% |
| up | 485 | 0.68 | 0.00 | 7.8 | Cu21 22%, Cu18 19%, I107 12% |
| down | 484 | 0.27 | 1.00 | 6.5 | Cu21 26%, Cu18 25%, I106 7% |
| down | 485 | 0.68 | 0.00 | 7.8 | Cu18 21%, Cu21 19%, I108 12% |

E_defect − E_perfect = −1695.3583 − (−1684.8980) = −10.460 eV.

With the second sampling of k the same atoms gave this.

```
   1 F= -.16955627E+04 E0= -.16955627E+04  d E =-.222492E-30  mag=     0.0000
```

There the difference is −1695.5627 − (−1684.9531) = −10.610 eV. The error bar is √(0.149² + 0.005²), which is rounded to 0.15 eV.

Against the pure elements, with E_F = 0, E_f = −10.460 − (−24.341) + (−13.062) = 0.82 ± 0.15 eV. It becomes 0.82 − (0.05) + (−0.31) = 0.46 eV when Br-rich and 0.82 − (0.05) + (−0.46) = 0.31 eV when Br-poor.

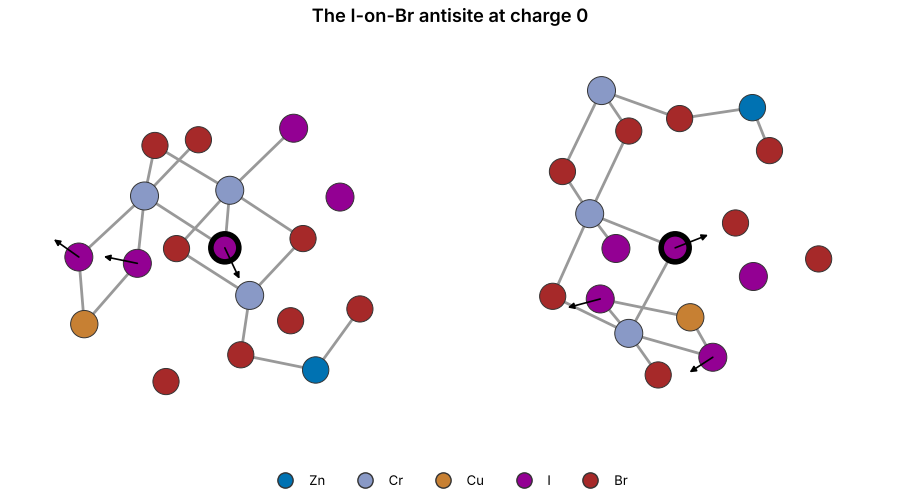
The relaxed atoms within 4.8 Å of the I-on-Br antisite at charge 0, in two views. The defect's own atom has a thick black ring. An arrow starts at an atom's new place and shows the move that brought it there, 6 times enlarged, where that is over 0.1 Å.

##### Charge −1

VASP printed this energy after each step of the relaxation, in eV, and then these last iterations.

```
   1 F= -.16926021E+04 E0= -.16925955E+04  d E =-.131560E-01  mag=    -1.3911
   1 F= -.16930463E+04 E0= -.16930386E+04  d E =-.169305E+04  mag=    -0.1401
   2 F= -.16930785E+04 E0= -.16930710E+04  d E =-.169308E+04  mag=    -0.0592
   3 F= -.16931018E+04 E0= -.16930944E+04  d E =-.169310E+04  mag=    -0.0698
   4 F= -.16931042E+04 E0= -.16930969E+04  d E =-.169310E+04  mag=    -0.0757
   5 F= -.16931079E+04 E0= -.16931007E+04  d E =-.169311E+04  mag=    -0.0718
   6 F= -.16931058E+04 E0= -.16930986E+04  d E =-.169311E+04  mag=    -0.0660
   7 F= -.16931088E+04 E0= -.16931015E+04  d E =-.169311E+04  mag=    -0.0744
   8 F= -.16931086E+04 E0= -.16931013E+04  d E =-.169311E+04  mag=    -0.0869
   9 F= -.16931077E+04 E0= -.16931004E+04  d E =-.169311E+04  mag=    -0.0877
  10 F= -.16931074E+04 E0= -.16931002E+04  d E =-.169311E+04  mag=    -0.0756
  11 F= -.16931067E+04 E0= -.16930994E+04  d E =-.169311E+04  mag=    -0.0500
  12 F= -.16931078E+04 E0= -.16931005E+04  d E =-.169311E+04  mag=    -0.0502
   1 F= -.16931081E+04 E0= -.16931009E+04  d E =-.144503E-01  mag=    -0.0687

       N       E                     dE             d eps       ncg     rms          rms(c)
...
DAV:  13    -0.169310870479E+04   -0.90513E-03   -0.14776E-02  2360   0.662E-01    0.730E-01
DAV:  14    -0.169310777202E+04    0.93277E-03   -0.64941E-03  2296   0.457E-01    0.467E-01
DAV:  15    -0.169310808227E+04   -0.31025E-03   -0.47825E-03  1648   0.306E-01    0.440E-01
DAV:  16    -0.169310805092E+04    0.31349E-04   -0.29380E-03  1576   0.344E-01    0.293E-01
DAV:  17    -0.169310808408E+04   -0.33164E-04   -0.38954E-03  1336   0.322E-01    0.273E-01
DAV:  18    -0.169310810827E+04   -0.24186E-04   -0.71010E-04  1072   0.133E-01
   1 F= -.16931081E+04 E0= -.16931009E+04  d E =-.144503E-01  mag=    -0.0687

  free  energy   TOTEN  =     -1693.10810827 eV
  energy  without entropy=    -1693.09365793  energy(sigma->0) =    -1693.10088310
```

It started from the perfect crystal's positions, with the bonds round one or two ions bent to hold the extra charge, slightly shaken. In 14 steps F fell by 0.51 eV, E0 ended at −1693.1009 eV, and the largest force ended at 0.044 eV/Å. The cell's moment is −0.10 μB, against 0.00 without the defect. The relaxation and the second sampling of k took 153 min of wall time on 16 CPU cores.

Its atoms are Cr 1 to 16, Cu 17 to 24, Zn 25 to 32, Br 33 to 95 and I 96 to 112. These are the relaxed atoms nearest to the defect, and any others that moved far, with the moments that VASP found in their spheres.

| Atom | From the defect (Å) | Offset x, y, z (Å) | Moved (Å) | Moment (μB) |
|---|---|---|---|---|
| I96 (the defect's) | 0.00 | 0.00 0.00 0.00 | 0.20 | 0.01 |
| Cr1 | 2.72 | −0.27 −0.86 −2.57 | 0.06 | 2.99 |
| Cr11 | 2.73 | −1.43 2.25 −0.60 | 0.08 | −2.99 |
| Br68 | 3.60 | −1.57 1.30 −2.97 | 0.05 | −0.01 |
| I106 | 3.74 | −1.31 2.85 2.03 | 0.10 | 0.15 |
| Br47 | 3.80 | 0.72 3.57 −1.08 | 0.04 | 0.05 |
| Br43 | 3.80 | 0.97 −3.04 −2.07 | 0.07 | −0.06 |
| I100 | 3.87 | 2.10 0.30 −3.23 | 0.02 | −0.18 |
| Br33 | 3.88 | 2.08 0.36 3.25 | 0.04 | 0.08 |
| Br73 | 3.88 | −2.42 −2.19 −2.10 | 0.03 | −0.05 |
| Br94 | 3.88 | −1.11 −3.62 0.85 | 0.04 | −0.04 |
| I107 | 3.96 | −3.81 1.09 0.04 | 0.04 | 0.16 |
| I99 | 3.98 | 3.83 1.08 0.05 | 0.02 | 0.17 |
| Br34 | 4.00 | 2.91 −2.46 1.21 | 0.00 | 0.04 |

VASP's levels round the last filled one were these, in eV.

```
 spin component 1
 k-point     1 :       0.2300    0.1870    0.2080
  band No.  band energies     occupation
    479       1.2976      1.00000
    480       1.3077      1.00000
    481       1.6825      1.00000
    482       1.7016      1.00000
    483       1.7109      1.00000
    484       1.7292      1.00000
    485       2.4885      0.41101
    486       2.5120      0.02947
    487       2.5194      0.00788
    488       2.5376      0.00011
    489       3.0308      0.00000
    490       3.0556      0.00000
 spin component 2
 k-point     1 :       0.2300    0.1870    0.2080
  band No.  band energies     occupation
    480       1.3050      1.00000
    481       1.6813      1.00000
    482       1.7027      1.00000
    483       1.7053      1.00000
    484       1.7204      1.00000
    485       2.4858      0.48496
    486       2.5086      0.04986
    487       2.5155      0.01629
    488       2.5325      0.00042
    489       3.0400      0.00000
    490       3.0639      0.00000
    491       3.0911      0.00000
```

The mean potential at the atoms differs from the perfect cell's so that −0.076 eV is added to each, and the perfect cell's highest filled level, 1.559 eV, is taken away. The shares are from VASP's projections on the atoms.

| Spin | Band | Level (eV) | Filling | Atoms spanned | Largest shares |
|---|---|---|---|---|---|
| up | 484 | 0.09 | 1.00 | 10.6 | Cu17 22%, I98 13%, I99 12% |
| up | 485 | 0.85 | 0.41 | 12.3 | Cu19 15%, Cu23 14%, Cu18 12% |
| down | 485 | 0.85 | 0.48 | 12.4 | Cu21 15%, Cu17 14%, Cu24 12% |
| down | 486 | 0.87 | 0.05 | 12.9 | Cu21 16%, Cu17 14%, Cu20 12% |

The orbital that holds the electron, or part of it, spans 12.3 atoms and lies near the conduction band's edge, so the electron has gone to the band. From this start the defect doesn't localise that carrier, so this isn't counted as a charge state of its own. The carrier is taken as free, which leaves out any weaker binding.

##### Its transition levels

Only charge 0 counts as a state of its own, so no level is found.

#### The Br vacancy, on site Br1

##### Charge +1

VASP printed this energy after each step of the relaxation, in eV, and then these last iterations.

```
   1 F= -.16711065E+04 E0= -.16711037E+04  d E =-.551292E-02  mag=    -0.0000
   1 F= -.16714717E+04 E0= -.16714717E+04  d E =-.167147E+04  mag=     0.0000
   2 F= -.16715022E+04 E0= -.16715022E+04  d E =-.167150E+04  mag=     0.0000
   3 F= -.16715590E+04 E0= -.16715590E+04  d E =-.167156E+04  mag=     0.0000
   4 F= -.16715568E+04 E0= -.16715568E+04  d E =-.167156E+04  mag=     0.0000
   5 F= -.16715650E+04 E0= -.16715650E+04  d E =-.167156E+04  mag=     0.0000
   6 F= -.16715653E+04 E0= -.16715653E+04  d E =-.167157E+04  mag=     0.0000
   7 F= -.16715671E+04 E0= -.16715671E+04  d E =-.167157E+04  mag=     0.0000
   8 F= -.16715668E+04 E0= -.16715668E+04  d E =-.167157E+04  mag=    -0.0000
   9 F= -.16715681E+04 E0= -.16715681E+04  d E =-.167157E+04  mag=     0.0000
  10 F= -.16715676E+04 E0= -.16715676E+04  d E =-.167157E+04  mag=     0.0000
  11 F= -.16715650E+04 E0= -.16715650E+04  d E =-.167156E+04  mag=     0.0000
  12 F= -.16715680E+04 E0= -.16715680E+04  d E =-.167157E+04  mag=    -0.0000
   1 F= -.16715682E+04 E0= -.16715682E+04  d E =-.426390E-23  mag=    -0.0000

       N       E                     dE             d eps       ncg     rms          rms(c)
...
DAV:   3    -0.167161327940E+04    0.14395E+00   -0.15625E-01  2728   0.162E+00    0.144E+00
DAV:   4    -0.167156110544E+04    0.52174E-01   -0.24772E-01  2760   0.160E+00    0.553E-01
DAV:   5    -0.167156827403E+04   -0.71686E-02   -0.66837E-02  3024   0.607E-01    0.512E-01
DAV:   6    -0.167156822368E+04    0.50350E-04   -0.80068E-03  3000   0.278E-01    0.302E-01
DAV:   7    -0.167156827848E+04   -0.54800E-04   -0.43776E-03  2768   0.187E-01    0.233E-01
DAV:   8    -0.167156821648E+04    0.61997E-04   -0.98040E-04  1560   0.130E-01
   1 F= -.16715682E+04 E0= -.16715682E+04  d E =-.426390E-23  mag=    -0.0000

  free  energy   TOTEN  =     -1671.56821648 eV
  energy  without entropy=    -1671.56821648  energy(sigma->0) =    -1671.56821648
```

At this charge every ion could keep its nominal one. It started from the perfect crystal's positions, slightly shaken. In 14 steps F fell by 0.46 eV, E0 ended at −1671.5682 eV, and the largest force ended at 0.036 eV/Å. The cell's moment is 0.00 μB, against 0.00 without the defect. The relaxation and the second sampling of k took 135 min of wall time on 16 CPU cores.

Its atoms are Cr 1 to 16, Cu 17 to 24, Zn 25 to 32, Br 33 to 95 and I 96 to 111. These are the relaxed atoms nearest to the defect, and any others that moved far, with the moments that VASP found in their spheres.

| Atom | From the defect (Å) | Offset x, y, z (Å) | Moved (Å) | Moment (μB) |
|---|---|---|---|---|
| Cr1 | 2.78 | −0.18 −1.03 −2.57 | 0.27 | 3.10 |
| Cr11 | 2.83 | −1.48 2.37 −0.47 | 0.29 | −3.01 |
| Br68 | 3.28 | −1.44 1.18 −2.71 | 0.17 | −0.01 |
| I105 | 3.59 | −1.14 2.64 2.15 | 0.08 | 0.20 |
| Br47 | 3.67 | 0.75 3.48 −0.88 | 0.08 | 0.05 |
| I99 | 3.73 | 2.18 0.21 −3.02 | 0.07 | −0.18 |
| Br73 | 3.75 | −2.30 −2.23 −1.95 | 0.05 | −0.06 |
| I106 | 3.80 | −3.66 0.98 0.21 | 0.04 | 0.19 |
| Br43 | 3.80 | 1.06 −3.09 −1.93 | 0.09 | −0.07 |
| Br94 | 3.86 | −1.00 −3.60 0.99 | 0.06 | −0.04 |
| Br33 | 4.01 | 2.14 0.30 3.38 | 0.02 | 0.10 |
| I98 | 4.03 | 3.89 1.01 0.25 | 0.02 | 0.17 |
| Br67 | 4.11 | −2.06 −0.99 3.42 | 0.01 | 0.03 |
| Br34 | 4.15 | 2.98 −2.53 1.38 | 0.02 | 0.04 |

VASP's levels round the last filled one were these, in eV.

```
 spin component 1
 k-point     1 :       0.2300    0.1870    0.2080
  band No.  band energies     occupation
    475       1.1448      1.00000
    476       1.1692      1.00000
    477       1.3315      1.00000
    478       1.4329      1.00000
    479       1.5723      1.00000
    480       1.5884      1.00000
    481       1.9555      0.00000
    482       2.1837      0.00000
    483       2.3526      0.00000
    484       2.4550      0.00000
    485       2.4729      0.00000
    486       2.9004      0.00000
 spin component 2
 k-point     1 :       0.2300    0.1870    0.2080
  band No.  band energies     occupation
    475       1.1402      1.00000
    476       1.1658      1.00000
    477       1.2471      1.00000
    478       1.4768      1.00000
    479       1.5762      1.00000
    480       1.5913      1.00000
    481       1.9727      0.00000
    482       2.1937      0.00000
    483       2.3089      0.00000
    484       2.4502      0.00000
    485       2.4698      0.00000
    486       2.8352      0.00000
```

The mean potential at the atoms differs from the perfect cell's so that +0.060 eV is added to each, and the perfect cell's highest filled level, 1.559 eV, is taken away. The shares are from VASP's projections on the atoms.

| Spin | Band | Level (eV) | Filling | Atoms spanned | Largest shares |
|---|---|---|---|---|---|
| up | 480 | 0.09 | 1.00 | 9.8 | Cu24 20%, I108 14%, I111 13% |
| up | 481 | 0.46 | 0.00 | 4.5 | Cr1 38%, Cu22 20%, I104 18% |
| up | 482 | 0.68 | 0.00 | 5.4 | Cu22 32%, Cr1 18%, I104 15% |
| down | 480 | 0.09 | 1.00 | 11.7 | Cu23 15%, Cu19 13%, I109 11% |
| down | 481 | 0.47 | 0.00 | 2 | Cr11 69%, Br69 12%, I105 7% |
| down | 482 | 0.69 | 0.00 | 3.6 | Cu21 48%, I106 14%, I105 12% |

VASP's potentials at the atoms were these, in eV.

```
       1-160.1401       2-160.2824       3-160.0692       4-160.3130       5-159.9652
       6-160.2692       7-159.9512       8-160.3309       9-160.0344      10-160.2543
      11-160.3705      12-160.4479      13-159.9440      14-160.2884      15-159.9414
      16-160.5007      17 -74.5741      18 -74.5283      19 -74.3955      20 -74.4054
      21 -74.6492      22 -74.7139      23 -74.4008      24 -74.3949      25 -42.4261
      26 -42.4322      27 -42.3740      28 -42.4032      29 -42.4621      30 -42.4642
      31 -42.3841      32 -42.3837      33 -67.9897      34 -68.1141      35 -68.3040
      36 -68.1989      37 -68.2792      38 -68.1041      39 -67.9524      40 -68.1038
      41 -68.2261      42 -68.2487      43 -68.6342      44 -68.0931      45 -68.3033
      46 -68.2471      47 -68.5115      48 -68.1172      49 -67.9036      50 -68.1124
      51 -68.2738      52 -68.1110      53 -68.3089      54 -68.1150      55 -67.9059
      56 -68.0118      57 -68.1772      58 -68.2830      59 -68.3401      60 -68.0318
      61 -68.2944      62 -68.2018      63 -68.1686      64 -68.1956      65 -68.0249
      66 -68.1364      67 -68.3786      68 -68.5294      69 -68.8301      70 -68.1007
      71 -68.0431      72 -68.1798      73 -68.5673      74 -68.3066      75 -68.2580
      76 -68.2319      77 -68.3743      78 -68.3135      79 -68.2523      80 -68.1126
      81 -67.8937      82 -68.1521      83 -68.2724      84 -68.1240      85 -68.2298
      86 -68.1420      87 -67.9025      88 -68.0149      89 -68.3117      90 -68.2043
      91 -68.2408      92 -68.0118      93 -68.2797      94 -68.2934      95 -68.2626
      96 -98.4531      97 -98.5301      98 -98.5585      99 -98.6631     100 -98.3538
     101 -98.3410     102 -98.4032     103 -98.4185     104 -98.9983     105 -98.8757
     106 -98.8353     107 -98.4976     108 -98.3423     109 -98.3466     110 -98.3962
     111 -98.4032
```

The point-charge model gives +0.210 eV for the images. Beyond 6.68 Å the 69 far atoms' potentials differ from the model's by +0.078 V, with a scatter of 0.035 V. So E_corr = 0.210 − (+1)(0.078) = +0.132 eV.

E_defect − E_perfect = −1671.5682 − (−1684.8980) = 13.330 eV.

With the second sampling of k the same atoms gave this.

```
   1 F= -.16715669E+04 E0= -.16715669E+04  d E =-.980371E-17  mag=     0.0000
```

There the difference is −1671.5669 − (−1684.9531) = 13.386 eV. The error bar is √(0.056² + 0.035² + 0.001²), which is rounded to 0.07 eV.

Against the pure elements, with E_F = 0, E_f = 13.330 + (0.132) + (−13.062) + (+1)(1.574) = 1.97 ± 0.07 eV. It becomes 1.97 + (−0.31) = 1.66 eV when Br-rich and 1.97 + (−0.46) = 1.52 eV when Br-poor.

##### Charge 0

VASP printed this energy after each step of the relaxation, in eV, and then these last iterations.

```
   1 F= -.16662823E+04 E0= -.16662801E+04  d E =-.433358E-02  mag=     0.8303
   1 F= -.16688692E+04 E0= -.16688692E+04  d E =-.166887E+04  mag=     0.9987
   2 F= -.16693474E+04 E0= -.16693474E+04  d E =-.166935E+04  mag=     1.0008
   3 F= -.16694857E+04 E0= -.16694857E+04  d E =-.166949E+04  mag=     1.0001
   4 F= -.16695295E+04 E0= -.16695286E+04  d E =-.166953E+04  mag=     0.9536
   5 F= -.16695524E+04 E0= -.16695501E+04  d E =-.166955E+04  mag=     0.8351
   6 F= -.16695604E+04 E0= -.16695569E+04  d E =-.166956E+04  mag=     0.7210
   1 F= -.16695688E+04 E0= -.16695649E+04  d E =-.772853E-02  mag=     0.5029
   1 F= -.16695738E+04 E0= -.16695681E+04  d E =-.112613E-01  mag=     0.1623
   1 F= -.16695836E+04 E0= -.16695780E+04  d E =-.112083E-01  mag=    -0.1677
   1 F= -.16695815E+04 E0= -.16695803E+04  d E =-.245305E-02  mag=    -0.9148
   1 F= -.16696250E+04 E0= -.16696215E+04  d E =-.695066E-02  mag=    -0.6760
   1 F= -.16696445E+04 E0= -.16696436E+04  d E =-.174182E-02  mag=    -0.9471
   1 F= -.16696502E+04 E0= -.16696502E+04  d E =-.248385E-08  mag=    -1.0015
   1 F= -.16696625E+04 E0= -.16696625E+04  d E =-.100676E-05  mag=    -0.9948
   1 F= -.16696597E+04 E0= -.16696596E+04  d E =-.300090E-04  mag=    -0.9989
   1 F= -.16696671E+04 E0= -.16696671E+04  d E =-.252667E-05  mag=    -0.9968
   1 F= -.16696643E+04 E0= -.16696643E+04  d E =-.984663E-11  mag=    -1.0075
   1 F= -.16696611E+04 E0= -.16696611E+04  d E =-.478192E-06  mag=    -1.0003
   1 F= -.16696660E+04 E0= -.16696660E+04  d E =-.789445E-05  mag=    -1.0011
   1 F= -.16696708E+04 E0= -.16696708E+04  d E =-.189251E-05  mag=    -0.9985
   1 F= -.16696701E+04 E0= -.16696701E+04  d E =-.757547E-10  mag=    -0.9962

       N       E                     dE             d eps       ncg     rms          rms(c)
...
DAV:  11    -0.166967234249E+04    0.20515E-02   -0.22773E-02  3352   0.458E-01    0.337E-01
DAV:  12    -0.166967156485E+04    0.77764E-03   -0.56741E-03  2880   0.235E-01    0.266E-01
DAV:  13    -0.166967072881E+04    0.83604E-03   -0.14130E-03  1528   0.302E-01    0.176E-01
DAV:  14    -0.166966996248E+04    0.76633E-03   -0.55216E-03  2768   0.243E-01    0.136E-01
DAV:  15    -0.166967024988E+04   -0.28740E-03   -0.42863E-03  2880   0.190E-01    0.119E-01
DAV:  16    -0.166967012165E+04    0.12823E-03   -0.25664E-04  1080   0.126E-01
   1 F= -.16696701E+04 E0= -.16696701E+04  d E =-.757547E-10  mag=    -0.9962

  free  energy   TOTEN  =     -1669.67012165 eV
  energy  without entropy=    -1669.67012165  energy(sigma->0) =    -1669.67012165
```

It has 1 electron more than the nominal charges would give. It started from PET-MAD's structure, with the bonds round one or two ions bent to hold the extra charge, slightly shaken. In 22 steps F fell by 3.39 eV, E0 ended at −1669.6701 eV, and the largest force ended at 0.053 eV/Å. The cell's moment is −1.00 μB, against 0.00 without the defect. The relaxation and the second sampling of k took 349 min of wall time on 16 CPU cores.

Its atoms are Cr 1 to 16, Cu 17 to 24, Zn 25 to 32, Br 33 to 95 and I 96 to 111. These are the relaxed atoms nearest to the defect, and any others that moved far, with the moments that VASP found in their spheres.

| Atom | From the defect (Å) | Offset x, y, z (Å) | Moved (Å) | Moment (μB) |
|---|---|---|---|---|
| Cr11 | 2.73 | −1.41 2.28 −0.50 | 0.19 | −3.52 |
| Cr1 | 2.80 | −0.19 −1.02 −2.60 | 0.28 | 3.06 |
| Br68 | 3.35 | −1.43 1.11 −2.82 | 0.18 | −0.02 |
| I105 | 3.48 | −1.06 2.49 2.19 | 0.24 | 0.15 |
| Br47 | 3.74 | 0.78 3.53 −0.94 | 0.08 | 0.05 |
| I99 | 3.74 | 2.17 0.20 −3.04 | 0.07 | −0.18 |
| Br73 | 3.75 | −2.30 −2.23 −1.96 | 0.06 | −0.06 |
| Br43 | 3.78 | 1.06 −3.08 −1.91 | 0.08 | −0.06 |
| I106 | 3.83 | −3.70 0.97 0.21 | 0.04 | 0.15 |
| Br94 | 3.86 | −1.00 −3.59 1.00 | 0.06 | −0.04 |
| Br33 | 4.03 | 2.16 0.30 3.39 | 0.02 | 0.10 |
| I98 | 4.04 | 3.90 1.01 0.24 | 0.01 | 0.18 |
| Br67 | 4.15 | −2.05 −1.05 3.45 | 0.06 | 0.03 |
| Br34 | 4.16 | 3.00 −2.52 1.39 | 0.02 | 0.04 |
| Br69 | 5.44 | −2.71 4.59 −1.07 | 0.34 | 0.01 |

VASP's levels round the last filled one were these, in eV.

```
 spin component 1
 k-point     1 :       0.2300    0.1870    0.2080
  band No.  band energies     occupation
    475       1.0974      1.00000
    476       1.1438      1.00000
    477       1.4000      1.00000
    478       1.4896      1.00000
    479       1.5064      1.00000
    480       1.6206      1.00000
    481       2.0598      0.00000
    482       2.2702      0.00000
    483       2.3534      0.00000
    484       2.3724      0.00000
    485       2.4101      0.00000
    486       2.8540      0.00000
 spin component 2
 k-point     1 :       0.2300    0.1870    0.2080
  band No.  band energies     occupation
    476       1.2802      1.00000
    477       1.4387      1.00000
    478       1.4805      1.00000
    479       1.4951      1.00000
    480       1.5430      1.00000
    481       1.8863      1.00000
    482       2.2736      0.00000
    483       2.3611      0.00000
    484       2.3794      0.00000
    485       2.4766      0.00000
    486       2.9701      0.00000
    487       2.9736      0.00000
```

The mean potential at the atoms differs from the perfect cell's so that +0.036 eV is added to each, and the perfect cell's highest filled level, 1.559 eV, is taken away. The shares are from VASP's projections on the atoms.

| Spin | Band | Level (eV) | Filling | Atoms spanned | Largest shares |
|---|---|---|---|---|---|
| up | 480 | 0.10 | 1.00 | 6.4 | Cu21 27%, I105 19%, I106 17% |
| up | 481 | 0.54 | 0.00 | 5.1 | Cu22 34%, Cr1 21%, I104 15% |
| down | 481 | 0.36 | 1.00 | 2.2 | Cr11 65%, Br69 16%, I105 8% |
| down | 482 | 0.75 | 0.00 | 3.5 | Cu17 48%, I98 15%, I97 13% |

E_defect − E_perfect = −1669.6701 − (−1684.8980) = 15.228 eV.

With the second sampling of k the same atoms gave this.

```
   1 F= -.16697279E+04 E0= -.16697279E+04  d E =-.457162E-10  mag=    -1.0006
```

There the difference is −1669.7279 − (−1684.9531) = 15.225 eV. The error bar is √(0.003² + 0.004²), which is rounded to 0.01 eV.

Against the pure elements, with E_F = 0, E_f = 15.228 + (−13.062) = 2.17 ± 0.01 eV. It becomes 2.17 + (−0.31) = 1.85 eV when Br-rich and 2.17 + (−0.46) = 1.71 eV when Br-poor.

##### Charge −1

VASP printed this energy after each step of the relaxation, in eV, and then these last iterations.

```
   1 F= -.16667378E+04 E0= -.16667325E+04  d E =-.106421E-01  mag=    -0.4755
   1 F= -.16674222E+04 E0= -.16674197E+04  d E =-.166742E+04  mag=    -0.1050
   2 F= -.16674799E+04 E0= -.16674777E+04  d E =-.166748E+04  mag=    -0.0884
   3 F= -.16675300E+04 E0= -.16675286E+04  d E =-.166753E+04  mag=    -0.0415
   4 F= -.16675365E+04 E0= -.16675356E+04  d E =-.166754E+04  mag=    -0.0298
   5 F= -.16675466E+04 E0= -.16675460E+04  d E =-.166755E+04  mag=    -0.0205
   6 F= -.16675491E+04 E0= -.16675488E+04  d E =-.166755E+04  mag=    -0.0068
   7 F= -.16675526E+04 E0= -.16675525E+04  d E =-.166755E+04  mag=    -0.0018
   8 F= -.16675555E+04 E0= -.16675555E+04  d E =-.166756E+04  mag=    -0.0003
   9 F= -.16675572E+04 E0= -.16675572E+04  d E =-.166756E+04  mag=     0.0000
  10 F= -.16675561E+04 E0= -.16675561E+04  d E =-.166756E+04  mag=    -0.0004
  11 F= -.16675591E+04 E0= -.16675591E+04  d E =-.166756E+04  mag=     0.0009
  12 F= -.16675597E+04 E0= -.16675597E+04  d E =-.166756E+04  mag=     0.0007
  13 F= -.16675620E+04 E0= -.16675620E+04  d E =-.166756E+04  mag=     0.0005
  14 F= -.16675609E+04 E0= -.16675609E+04  d E =-.166756E+04  mag=     0.0000
  15 F= -.16675647E+04 E0= -.16675647E+04  d E =-.166756E+04  mag=     0.0002
  16 F= -.16675674E+04 E0= -.16675674E+04  d E =-.166757E+04  mag=     0.0001
  17 F= -.16675680E+04 E0= -.16675680E+04  d E =-.166757E+04  mag=     0.0004
  18 F= -.16675785E+04 E0= -.16675785E+04  d E =-.166758E+04  mag=    -0.0000
  19 F= -.16675845E+04 E0= -.16675845E+04  d E =-.166758E+04  mag=     0.0001
  20 F= -.16675861E+04 E0= -.16675861E+04  d E =-.166759E+04  mag=     0.0002
  21 F= -.16675893E+04 E0= -.16675893E+04  d E =-.166759E+04  mag=    -0.0002
  22 F= -.16675885E+04 E0= -.16675885E+04  d E =-.166759E+04  mag=     0.0001
   1 F= -.16675899E+04 E0= -.16675899E+04  d E =-.114983E-21  mag=     0.0000

       N       E                     dE             d eps       ncg     rms          rms(c)
...
DAV:   4    -0.166758251233E+04    0.60115E-01   -0.27400E-01  2864   0.178E+00    0.607E-01
DAV:   5    -0.166758997233E+04   -0.74600E-02   -0.81533E-02  3144   0.688E-01    0.588E-01
DAV:   6    -0.166759039509E+04   -0.42276E-03   -0.10628E-02  3296   0.337E-01    0.383E-01
DAV:   7    -0.166759024459E+04    0.15050E-03   -0.29709E-03  2280   0.203E-01    0.266E-01
DAV:   8    -0.166758998501E+04    0.25958E-03   -0.12105E-03  1576   0.187E-01    0.157E-01
DAV:   9    -0.166758992313E+04    0.61878E-04   -0.95512E-04  1528   0.125E-01
   1 F= -.16675899E+04 E0= -.16675899E+04  d E =-.114983E-21  mag=     0.0000

  free  energy   TOTEN  =     -1667.58992313 eV
  energy  without entropy=    -1667.58992313  energy(sigma->0) =    -1667.58992313
```

It has 2 electrons more than the nominal charges would give. It started from the perfect crystal's positions, with the bonds round one or two ions bent to hold the extra charge, slightly shaken. In 24 steps F fell by 0.85 eV, E0 ended at −1667.5899 eV, and the largest force ended at 0.045 eV/Å. The cell's moment is 0.00 μB, against 0.00 without the defect. The relaxation and the second sampling of k took 93 min of wall time on 16 CPU cores.

Its atoms are Cr 1 to 16, Cu 17 to 24, Zn 25 to 32, Br 33 to 95 and I 96 to 111. These are the relaxed atoms nearest to the defect, and any others that moved far, with the moments that VASP found in their spheres.

| Atom | From the defect (Å) | Offset x, y, z (Å) | Moved (Å) | Moment (μB) |
|---|---|---|---|---|
| Cr11 | 2.68 | −1.36 2.25 −0.54 | 0.15 | −3.52 |
| Cr1 | 2.79 | −0.16 −1.02 −2.59 | 0.28 | 3.30 |
| Br68 | 3.39 | −1.41 1.15 −2.86 | 0.15 | −0.01 |
| I99 | 3.47 | 2.22 0.24 −2.66 | 0.39 | −0.10 |
| I105 | 3.51 | −1.08 2.54 2.16 | 0.19 | 0.15 |
| I106 | 3.69 | −3.58 0.84 0.19 | 0.20 | 0.16 |
| Br47 | 3.78 | 0.81 3.57 −0.96 | 0.10 | 0.05 |
| Br73 | 3.79 | −2.32 −2.27 −1.95 | 0.07 | −0.04 |
| Br43 | 3.83 | 1.07 −3.15 −1.91 | 0.12 | −0.06 |
| Br94 | 3.87 | −1.00 −3.60 1.01 | 0.05 | −0.04 |
| Br33 | 4.07 | 2.18 0.33 3.42 | 0.05 | 0.09 |
| I98 | 4.08 | 3.93 1.05 0.32 | 0.10 | 0.18 |
| Br34 | 4.13 | 2.99 −2.48 1.39 | 0.04 | 0.04 |
| Br67 | 4.16 | −2.06 −1.06 3.46 | 0.07 | 0.03 |
| Br69 | 5.42 | −2.68 4.59 −1.10 | 0.34 | 0.01 |
| I104 | 5.48 | −0.17 −1.45 −5.28 | 0.31 | −0.10 |
| Cu22 | 5.54 | 1.94 −0.11 −5.19 | 0.45 | −0.19 |
| Br76 | 6.57 | −5.01 3.73 2.04 | 0.53 | 0.02 |

VASP's levels round the last filled one were these, in eV.

```
 spin component 1
 k-point     1 :       0.2300    0.1870    0.2080
  band No.  band energies     occupation
    476       1.3321      1.00000
    477       1.4020      1.00000
    478       1.4189      1.00000
    479       1.5861      1.00000
    480       1.6700      1.00000
    481       1.9028      1.00000
    482       2.2670      0.00000
    483       2.2870      0.00000
    484       2.3951      0.00000
    485       2.5154      0.00000
    486       2.8915      0.00000
    487       2.9103      0.00000
 spin component 2
 k-point     1 :       0.2300    0.1870    0.2080
  band No.  band energies     occupation
    476       1.3966      1.00000
    477       1.4176      1.00000
    478       1.4641      1.00000
    479       1.5648      1.00000
    480       1.6664      1.00000
    481       1.9529      1.00000
    482       2.2648      0.00000
    483       2.2883      0.00000
    484       2.4276      0.00000
    485       2.5237      0.00000
    486       2.9566      0.00000
    487       2.9835      0.00000
```

The mean potential at the atoms differs from the perfect cell's so that +0.012 eV is added to each, and the perfect cell's highest filled level, 1.559 eV, is taken away. The shares are from VASP's projections on the atoms.

| Spin | Band | Level (eV) | Filling | Atoms spanned | Largest shares |
|---|---|---|---|---|---|
| up | 480 | 0.12 | 1.00 | 7.1 | Cu21 25%, I105 18%, I106 17% |
| up | 481 | 0.36 | 1.00 | 5.6 | Cu22 31%, Cr1 23%, I104 15% |
| up | 482 | 0.72 | 0.00 | 6.4 | Cu23 31%, Cu19 19%, I102 9% |
| down | 480 | 0.12 | 1.00 | 6.6 | Cu22 35%, I104 9%, I99 7% |
| down | 481 | 0.41 | 1.00 | 2.2 | Cr11 66%, Br69 15%, I105 6% |
| down | 482 | 0.72 | 0.00 | 5.1 | Cu20 39%, I103 12%, I100 11% |

VASP's potentials at the atoms were these, in eV.

```
       1-158.9056       2-160.2413       3-160.0484       4-160.4509       5-160.0538
       6-160.3836       7-160.1201       8-160.3785       9-160.0528      10-160.3264
      11-157.6993      12-160.4078      13-160.1053      14-160.3039      15-160.1271
      16-160.2197      17 -74.4074      18 -74.4475      19 -74.5768      20 -74.5864
      21 -74.2687      22 -73.5675      23 -74.5877      24 -74.5837      25 -42.5328
      26 -42.4734      27 -42.5071      28 -42.5734      29 -42.4396      30 -42.1934
      31 -42.4841      32 -42.5392      33 -68.0168      34 -68.2730      35 -68.4133
      36 -68.2576      37 -68.3575      38 -68.1569      39 -67.9866      40 -68.1445
      41 -68.3347      42 -68.3243      43 -68.3070      44 -68.0880      45 -68.3801
      46 -68.1400      47 -67.9996      48 -68.2938      49 -68.0017      50 -68.1819
      51 -68.3711      52 -68.3056      53 -68.3982      54 -68.2559      55 -68.0823
      56 -68.1708      57 -68.3274      58 -68.2629      59 -68.2698      60 -68.2088
      61 -68.4426      62 -68.3752      63 -68.3671      64 -68.2376      65 -67.8834
      66 -68.2079      67 -68.2725      68 -67.8125      69 -67.6248      70 -68.2114
      71 -67.8533      72 -67.9607      73 -68.2287      74 -68.3562      75 -68.3903
      76 -67.2312      77 -68.2566      78 -68.2251      79 -68.2443      80 -68.2930
      81 -68.0521      82 -68.0201      83 -68.3627      84 -68.2828      85 -68.4123
      86 -68.1824      87 -68.0406      88 -68.1427      89 -68.2359      90 -68.3144
      91 -68.3540      92 -68.1748      93 -68.4162      94 -68.3846      95 -68.3506
      96 -98.4433      97 -98.5136      98 -98.5981      99 -98.3188     100 -98.5372
     101 -98.5485     102 -98.5947     103 -98.5561     104 -98.1859     105 -98.0772
     106 -98.1341     107 -98.5088     108 -98.5447     109 -98.5482     110 -98.5914
     111 -98.5820
```

The point-charge model gives +0.210 eV for the images. Beyond 6.68 Å the 68 far atoms' potentials differ from the model's by +0.017 V, with a scatter of 0.070 V. So E_corr = 0.210 − (−1)(0.017) = +0.227 eV.

E_defect − E_perfect = −1667.5899 − (−1684.8980) = 17.308 eV.

With the second sampling of k the same atoms gave this.

```
   1 F= -.16676752E+04 E0= -.16676752E+04  d E =-.137076E-19  mag=    -0.0000
```

There the difference is −1667.6752 − (−1684.9531) = 17.278 eV. The error bar is √(0.030² + 0.070² + 0.003²), which is rounded to 0.08 eV.

Against the pure elements, with E_F = 0, E_f = 17.308 + (0.227) + (−13.062) + (−1)(1.574) = 2.90 ± 0.08 eV. It becomes 2.90 + (−0.31) = 2.59 eV when Br-rich and 2.90 + (−0.46) = 2.44 eV when Br-poor.

##### Its transition levels

Its lowest states cross where E_F = (2.17 − (1.97))/1 = 0.19 eV, from +1 to 0 and E_F = (2.90 − (2.17))/1 = 0.73 eV, from 0 to −1.

#### The Br interstitial, from void 8

##### Charge +1

VASP printed this energy after each step of the relaxation, in eV, and then these last iterations.

```
   1 F= -.16976728E+04 E0= -.16976728E+04  d E =-.654285E-27  mag=    -0.0006
   1 F= -.16986036E+04 E0= -.16986036E+04  d E =-.169860E+04  mag=     0.0001
   2 F= -.16987343E+04 E0= -.16987343E+04  d E =-.169873E+04  mag=    -0.0001
   3 F= -.16988331E+04 E0= -.16988331E+04  d E =-.169883E+04  mag=    -0.0000
   4 F= -.16988519E+04 E0= -.16988519E+04  d E =-.169885E+04  mag=    -0.0000
   5 F= -.16988635E+04 E0= -.16988635E+04  d E =-.169886E+04  mag=    -0.0000
   6 F= -.16988693E+04 E0= -.16988693E+04  d E =-.169887E+04  mag=     0.0000
   7 F= -.16988734E+04 E0= -.16988734E+04  d E =-.169887E+04  mag=    -0.0000
   8 F= -.16988749E+04 E0= -.16988749E+04  d E =-.169887E+04  mag=    -0.0000
   9 F= -.16988766E+04 E0= -.16988766E+04  d E =-.169888E+04  mag=    -0.0000
  10 F= -.16988776E+04 E0= -.16988776E+04  d E =-.169888E+04  mag=    -0.0000
  11 F= -.16988763E+04 E0= -.16988763E+04  d E =-.169888E+04  mag=     0.0000
  12 F= -.16988699E+04 E0= -.16988699E+04  d E =-.169887E+04  mag=     0.0001
  13 F= -.16988781E+04 E0= -.16988781E+04  d E =-.169888E+04  mag=    -0.0000
  14 F= -.16988784E+04 E0= -.16988784E+04  d E =-.169888E+04  mag=    -0.0000
   1 F= -.16988758E+04 E0= -.16988758E+04  d E =-.103592E-35  mag=    -0.0000

       N       E                     dE             d eps       ncg     rms          rms(c)
...
DAV:   5    -0.169887816195E+04   -0.25585E-01   -0.27571E-01  3176   0.134E+00    0.890E-01
DAV:   6    -0.169887935514E+04   -0.11932E-02   -0.33124E-02  3592   0.470E-01    0.669E-01
DAV:   7    -0.169887701248E+04    0.23427E-02   -0.10090E-02  3368   0.525E-01    0.375E-01
DAV:   8    -0.169887617377E+04    0.83871E-03   -0.74774E-03  3312   0.450E-01    0.184E-01
DAV:   9    -0.169887591505E+04    0.25872E-03   -0.22383E-03  2464   0.158E-01    0.140E-01
DAV:  10    -0.169887577250E+04    0.14255E-03   -0.61245E-04  1200   0.109E-01
   1 F= -.16988758E+04 E0= -.16988758E+04  d E =-.103592E-35  mag=    -0.0000

  free  energy   TOTEN  =     -1698.87577250 eV
  energy  without entropy=    -1698.87577250  energy(sigma->0) =    -1698.87577250
```

It has 2 holes more than the nominal charges would give. It started from PET-MAD's structure, with the bonds round one or two ions bent to hold the extra charge, slightly shaken. In 16 steps F fell by 1.20 eV, E0 ended at −1698.8758 eV, and the largest force ended at 0.048 eV/Å. The cell's moment is 0.00 μB, against 0.00 without the defect. The relaxation and the second sampling of k took 148 min of wall time on 16 CPU cores.

Its atoms are Cr 1 to 16, Cu 17 to 24, Zn 25 to 32, Br 33 to 97 and I 98 to 113. These are the relaxed atoms nearest to the defect, and any others that moved far, with the moments that VASP found in their spheres.

| Atom | From the defect (Å) | Offset x, y, z (Å) | Moved (Å) | Moment (μB) |
|---|---|---|---|---|
| Br97 (the defect's) | 0.00 | 0.00 0.00 0.00 |  | 0.00 |
| I106 | 2.57 | 1.85 −1.55 0.86 | 0.56 | −0.14 |
| Br40 | 2.63 | −2.19 1.11 −0.95 | 0.49 | −0.07 |
| Br69 | 3.29 | 0.39 1.41 2.95 | 0.19 | −0.01 |
| Br78 | 3.45 | 2.40 2.44 −0.48 | 0.13 | −0.03 |
| I99 | 3.48 | −0.45 −2.07 −2.76 | 0.13 | 0.16 |
| Br41 | 3.48 | −2.36 −2.55 0.28 | 0.14 | 0.06 |
| Cu22 | 3.80 | 3.80 0.04 0.11 | 0.23 | −0.33 |
| Cr1 | 3.95 | 1.69 −0.69 3.50 | 0.25 | 2.97 |
| Zn30 | 4.04 | 2.49 1.49 −2.80 | 0.06 | 0.00 |
| Br77 | 4.04 | 3.26 −0.73 −2.27 | 0.09 | −0.05 |
| Cu18 | 4.15 | −4.14 −0.13 −0.06 | 0.20 | −0.36 |
| Br47 | 4.16 | 0.35 1.62 −3.81 | 0.06 | 0.04 |
| Br74 | 4.29 | −0.48 −2.00 3.77 | 0.13 | −0.05 |

These pairs are much closer than any of their kind in the perfect crystal: I–Br at 2.57 Å and Br–Br at 2.63 Å.

VASP's levels round the last filled one were these, in eV.

```
 spin component 1
 k-point     1 :       0.2300    0.1870    0.2080
  band No.  band energies     occupation
    482       1.2482      1.00000
    483       1.3293      1.00000
    484       1.5538      1.00000
    485       1.6137      1.00000
    486       1.7200      1.00000
    487       1.7331      1.00000
    488       2.1974      0.00000
    489       2.3241      0.00000
    490       2.5540      0.00000
    491       2.6117      0.00000
    492       2.8302      0.00000
    493       2.8797      0.00000
 spin component 2
 k-point     1 :       0.2300    0.1870    0.2080
  band No.  band energies     occupation
    482       1.2852      1.00000
    483       1.3056      1.00000
    484       1.3937      1.00000
    485       1.5072      1.00000
    486       1.6802      1.00000
    487       1.7304      1.00000
    488       2.4199      0.00000
    489       2.4460      0.00000
    490       2.5943      0.00000
    491       2.6146      0.00000
    492       2.9501      0.00000
    493       3.1124      0.00000
```

The mean potential at the atoms differs from the perfect cell's so that −0.058 eV is added to each, and the perfect cell's highest filled level, 1.559 eV, is taken away. The shares are from VASP's projections on the atoms.

| Spin | Band | Level (eV) | Filling | Atoms spanned | Largest shares |
|---|---|---|---|---|---|
| up | 486 | 0.10 | 1.00 | 13 | Cu24 14%, Cu20 13%, I110 9% |
| up | 487 | 0.12 | 1.00 | 12 | Cu20 14%, Cu24 13%, I102 10% |
| up | 488 | 0.58 | 0.00 | 4.9 | Cu22 40%, I101 15%, I106 9% |
| up | 489 | 0.71 | 0.00 | 4.6 | Cu18 41%, I98 13%, I109 13% |
| down | 487 | 0.11 | 1.00 | 6.3 | Cu19 27%, I103 19%, I112 18% |
| down | 488 | 0.80 | 0.00 | 4.9 | Cu21 40%, I108 12%, I107 11% |

VASP's potentials at the atoms were these, in eV.

```
       1-160.2467       2-160.1192       3-159.9237       4-160.1925       5-159.7834
       6-160.1304       7-159.8399       8-160.2202       9-159.9464      10-160.2729
      11-159.9496      12-160.3287      13-159.8146      14-160.1557      15-159.7827
      16-160.1938      17 -74.4394      18 -74.5263      19 -74.2421      20 -74.2605
      21 -74.4294      22 -74.4336      23 -74.3046      24 -74.2562      25 -42.3492
      26 -42.3586      27 -42.2471      28 -42.2507      29 -42.3213      30 -42.3293
      31 -42.2983      32 -42.2545      33 -68.2915      34 -67.8681      35 -67.9822
      36 -68.2163      37 -68.0905      38 -68.1473      39 -67.9652      40 -68.8133
      41 -67.9732      42 -68.1405      43 -68.1221      44 -68.4658      45 -68.0658
      46 -68.2780      47 -68.1547      48 -68.1320      49 -67.9573      50 -67.7553
      51 -68.1105      52 -68.1728      53 -67.9906      54 -68.1847      55 -67.9896
      56 -67.7645      57 -67.8479      58 -68.0570      59 -68.1009      60 -68.1016
      61 -67.8675      62 -68.1506      63 -68.0892      64 -68.0439      65 -68.0888
      66 -67.9218      67 -67.9873      68 -68.2086      69 -68.2774      70 -68.1759
      71 -68.0703      72 -67.9293      73 -68.0824      74 -68.2998      75 -68.2604
      76 -68.1540      77 -68.0001      78 -68.2975      79 -68.1106      80 -68.1190
      81 -67.9954      82 -67.9440      83 -67.9737      84 -68.2267      85 -67.9513
      86 -68.0960      87 -68.0116      88 -67.7790      89 -67.9110      90 -68.0407
      91 -68.1031      92 -68.1109      93 -67.8933      94 -68.1567      95 -68.1594
      96 -68.1222      97 -69.0604      98 -98.4193      99 -98.4549     100 -98.5338
     101 -98.5909     102 -98.2099     103 -98.1964     104 -98.3065     105 -98.2494
     106-100.1619     107 -98.3904     108 -98.3720     109 -98.3971     110 -98.2200
     111 -98.2410     112 -98.2400     113 -98.2684
```

The point-charge model gives +0.210 eV for the images. Beyond 6.68 Å the 63 far atoms' potentials differ from the model's by −0.050 V, with a scatter of 0.034 V. So E_corr = 0.210 − (+1)(−0.050) = +0.260 eV.

E_defect − E_perfect = −1698.8758 − (−1684.8980) = −13.978 eV.

With the second sampling of k the same atoms gave this.

```
   1 F= -.16988528E+04 E0= -.16988528E+04  d E =-.795959E-18  mag=     0.0000
```

There the difference is −1698.8528 − (−1684.9531) = −13.900 eV. The error bar is √(0.078² + 0.034² + 0.005²), which is rounded to 0.09 eV.

Against the pure elements, with E_F = 0, E_f = −13.978 + (0.260) − (−13.062) + (+1)(1.574) = 0.92 ± 0.09 eV. It becomes 0.92 − (−0.31) = 1.23 eV when Br-rich and 0.92 − (−0.46) = 1.37 eV when Br-poor.

##### Charge 0

VASP printed this energy after each step of the relaxation, in eV, and then these last iterations.

```
   1 F= -.16956422E+04 E0= -.16956421E+04  d E =-.266332E-04  mag=     1.0087
   1 F= -.16962359E+04 E0= -.16962359E+04  d E =-.169624E+04  mag=     1.0890
   2 F= -.16962829E+04 E0= -.16962827E+04  d E =-.169628E+04  mag=     1.0646
   3 F= -.16964509E+04 E0= -.16964508E+04  d E =-.169645E+04  mag=     1.0200
   4 F= -.16964738E+04 E0= -.16964737E+04  d E =-.169647E+04  mag=     1.0203
   5 F= -.16964893E+04 E0= -.16964892E+04  d E =-.169649E+04  mag=     1.0100
   6 F= -.16964931E+04 E0= -.16964930E+04  d E =-.169649E+04  mag=     1.0070
   7 F= -.16964973E+04 E0= -.16964972E+04  d E =-.169650E+04  mag=     1.0021
   8 F= -.16964996E+04 E0= -.16964995E+04  d E =-.169650E+04  mag=     1.0034
   9 F= -.16965006E+04 E0= -.16965005E+04  d E =-.169650E+04  mag=     1.0010
  10 F= -.16965005E+04 E0= -.16965004E+04  d E =-.169650E+04  mag=     1.0001
  11 F= -.16964990E+04 E0= -.16964989E+04  d E =-.169650E+04  mag=     1.0001
  12 F= -.16964973E+04 E0= -.16964971E+04  d E =-.169650E+04  mag=     0.9992
  13 F= -.16965015E+04 E0= -.16965013E+04  d E =-.169650E+04  mag=     1.0021
  14 F= -.16965015E+04 E0= -.16965014E+04  d E =-.169650E+04  mag=     1.0016
   1 F= -.16964992E+04 E0= -.16964991E+04  d E =-.213916E-03  mag=     1.0003

       N       E                     dE             d eps       ncg     rms          rms(c)
...
DAV:   7    -0.169650203976E+04   -0.13045E-01   -0.60232E-02  3384   0.108E+00    0.112E+00
DAV:   8    -0.169649943326E+04    0.26065E-02   -0.18183E-02  3392   0.461E-01    0.510E-01
DAV:   9    -0.169649926893E+04    0.16433E-03   -0.75194E-03  3272   0.475E-01    0.296E-01
DAV:  10    -0.169649959479E+04   -0.32586E-03   -0.95808E-03  2688   0.360E-01    0.545E-01
DAV:  11    -0.169649897928E+04    0.61551E-03   -0.31489E-03  1816   0.268E-01    0.139E-01
DAV:  12    -0.169649918899E+04   -0.20971E-03   -0.52701E-04  1232   0.908E-02
   1 F= -.16964992E+04 E0= -.16964991E+04  d E =-.213916E-03  mag=     1.0003

  free  energy   TOTEN  =     -1696.49918899 eV
  energy  without entropy=    -1696.49897508  energy(sigma->0) =    -1696.49908204
```

It has 1 hole more than the nominal charges would give. It started from PET-MAD's structure, slightly shaken. In 16 steps F fell by 0.86 eV, E0 ended at −1696.4991 eV, and the largest force ended at 0.059 eV/Å. The cell's moment is 1.00 μB, against 0.00 without the defect. The relaxation and the second sampling of k took 81 min of wall time on 16 CPU cores.

Its atoms are Cr 1 to 16, Cu 17 to 24, Zn 25 to 32, Br 33 to 97 and I 98 to 113. These are the relaxed atoms nearest to the defect, and any others that moved far, with the moments that VASP found in their spheres.

| Atom | From the defect (Å) | Offset x, y, z (Å) | Moved (Å) | Moment (μB) |
|---|---|---|---|---|
| Br97 (the defect's) | 0.00 | 0.00 0.00 0.00 |  | 0.01 |
| I106 | 2.55 | 1.74 −1.67 0.84 | 0.58 | −0.02 |
| Br40 | 2.67 | −2.26 1.13 −0.87 | 0.45 | 0.00 |
| Br69 | 3.27 | 0.28 1.37 2.96 | 0.16 | −0.01 |
| Br78 | 3.42 | 2.36 2.42 −0.50 | 0.14 | −0.03 |
| I99 | 3.45 | −0.44 −2.06 −2.73 | 0.12 | 0.17 |
| Br41 | 3.50 | −2.39 −2.54 0.34 | 0.10 | 0.05 |
| Cu22 | 3.78 | 3.78 0.04 0.11 | 0.26 | 0.20 |
| Cr1 | 3.89 | 1.62 −0.73 3.46 | 0.20 | 2.97 |
| Zn30 | 4.01 | 2.47 1.45 −2.81 | 0.03 | 0.00 |
| Br77 | 4.02 | 3.21 −0.76 −2.30 | 0.05 | 0.03 |
| Br47 | 4.15 | 0.32 1.62 −3.81 | 0.04 | 0.04 |
| Cu18 | 4.23 | −4.23 −0.13 −0.02 | 0.20 | 0.30 |
| Br74 | 4.35 | −0.57 −2.05 3.79 | 0.11 | −0.05 |

These pairs are much closer than any of their kind in the perfect crystal: I–Br at 2.55 Å and Br–Br at 2.67 Å.

VASP's levels round the last filled one were these, in eV.

```
 spin component 1
 k-point     1 :       0.2300    0.1870    0.2080
  band No.  band energies     occupation
    483       1.4446      1.00000
    484       1.6216      1.00000
    485       1.6350      1.00000
    486       1.7384      1.00000
    487       1.8251      1.00000
    488       2.1448      1.00000
    489       2.4592      0.00012
    490       2.4673      0.00001
    491       2.5170      0.00000
    492       2.9385      0.00000
    493       2.9805      0.00000
    494       3.0099      0.00000
 spin component 2
 k-point     1 :       0.2300    0.1870    0.2080
  band No.  band energies     occupation
    482       1.3713      1.00000
    483       1.5361      1.00000
    484       1.5932      1.00000
    485       1.6526      1.00000
    486       1.6809      1.00000
    487       2.3674      0.99760
    488       2.4475      0.00227
    489       2.4821      0.00000
    490       2.5094      0.00000
    491       2.7481      0.00000
    492       3.0987      0.00000
    493       3.1078      0.00000
```

The mean potential at the atoms differs from the perfect cell's so that −0.080 eV is added to each, and the perfect cell's highest filled level, 1.559 eV, is taken away. The shares are from VASP's projections on the atoms.

| Spin | Band | Level (eV) | Filling | Atoms spanned | Largest shares |
|---|---|---|---|---|---|
| up | 487 | 0.19 | 1.00 | 13.3 | Cu22 13%, Cu18 13%, Cu17 12% |
| up | 488 | 0.51 | 1.00 | 6.6 | Cu22 31%, I101 14%, I100 10% |
| up | 489 | 0.82 | 0.00 | 4.2 | Cu23 44%, I104 14%, I111 12% |
| down | 487 | 0.73 | 1.00 | 5.2 | Cu22 40%, Cu18 12%, Cu17 8% |
| down | 488 | 0.81 | 0.00 | 5.8 | Cu18 36%, Cu22 14%, I98 9% |

E_defect − E_perfect = −1696.4991 − (−1684.8980) = −11.601 eV.

With the second sampling of k the same atoms gave this.

```
   1 F= -.16965329E+04 E0= -.16965317E+04  d E =-.240368E-02  mag=     1.0000
```

There the difference is −1696.5317 − (−1684.9531) = −11.579 eV. The error bar is √(0.023² + 0.005²), which is rounded to 0.03 eV.

Against the pure elements, with E_F = 0, E_f = −11.601 − (−13.062) = 1.46 ± 0.03 eV. It becomes 1.46 − (−0.31) = 1.77 eV when Br-rich and 1.46 − (−0.46) = 1.92 eV when Br-poor.

##### Charge −1

VASP printed this energy after each step of the relaxation, in eV, and then these last iterations.

```
   1 F= -.16930954E+04 E0= -.16930895E+04  d E =-.117829E-01  mag=     0.0000
   1 F= -.16937032E+04 E0= -.16936974E+04  d E =-.169370E+04  mag=     0.0000
   2 F= -.16937875E+04 E0= -.16937818E+04  d E =-.169379E+04  mag=     0.0000
   3 F= -.16939215E+04 E0= -.16939159E+04  d E =-.169392E+04  mag=    -0.0000
   4 F= -.16939445E+04 E0= -.16939390E+04  d E =-.169394E+04  mag=    -0.0000
   5 F= -.16939605E+04 E0= -.16939549E+04  d E =-.169396E+04  mag=    -0.0000
   6 F= -.16939621E+04 E0= -.16939566E+04  d E =-.169396E+04  mag=    -0.0000
   7 F= -.16939685E+04 E0= -.16939630E+04  d E =-.169397E+04  mag=    -0.0000
   8 F= -.16939700E+04 E0= -.16939645E+04  d E =-.169397E+04  mag=    -0.0000
   9 F= -.16939713E+04 E0= -.16939658E+04  d E =-.169397E+04  mag=    -0.0000
  10 F= -.16939716E+04 E0= -.16939661E+04  d E =-.169397E+04  mag=    -0.0000
  11 F= -.16939726E+04 E0= -.16939671E+04  d E =-.169397E+04  mag=    -0.0000
  12 F= -.16939674E+04 E0= -.16939620E+04  d E =-.169397E+04  mag=    -0.0000
  13 F= -.16939729E+04 E0= -.16939674E+04  d E =-.169397E+04  mag=    -0.0000
   1 F= -.16939734E+04 E0= -.16939679E+04  d E =-.109678E-01  mag=    -0.0000

       N       E                     dE             d eps       ncg     rms          rms(c)
...
DAV:  10    -0.169397327218E+04   -0.27654E-02   -0.15642E-02  3488   0.592E-01    0.494E-01
DAV:  11    -0.169397423588E+04   -0.96370E-03   -0.97015E-03  2448   0.411E-01    0.670E-01
DAV:  12    -0.169397443856E+04   -0.20268E-03   -0.21496E-02  2128   0.706E-01    0.144E+00
DAV:  13    -0.169397128585E+04    0.31527E-02   -0.61383E-03  2544   0.434E-01    0.281E-01
DAV:  14    -0.169397346401E+04   -0.21782E-02   -0.11382E-03  1656   0.124E-01    0.245E-01
DAV:  15    -0.169397341352E+04    0.50492E-04   -0.23982E-04  1104   0.961E-02
   1 F= -.16939734E+04 E0= -.16939679E+04  d E =-.109678E-01  mag=    -0.0000

  free  energy   TOTEN  =     -1693.97341352 eV
  energy  without entropy=    -1693.96244572  energy(sigma->0) =    -1693.96792962
```

It started from PET-MAD's structure, slightly shaken. In 15 steps F fell by 0.88 eV, E0 ended at −1693.9679 eV, and the largest force ended at 0.025 eV/Å. The cell's moment is 0.00 μB, against 0.00 without the defect. The relaxation and the second sampling of k took 297 min of wall time on 16 CPU cores.

Its atoms are Cr 1 to 16, Cu 17 to 24, Zn 25 to 32, Br 33 to 97 and I 98 to 113. These are the relaxed atoms nearest to the defect, and any others that moved far, with the moments that VASP found in their spheres.

| Atom | From the defect (Å) | Offset x, y, z (Å) | Moved (Å) | Moment (μB) |
|---|---|---|---|---|
| Br97 (the defect's) | 0.00 | 0.00 0.00 0.00 |  | 0.02 |
| I106 | 2.57 | 1.73 −1.69 0.86 | 0.59 | −0.05 |
| Br40 | 2.67 | −2.27 1.14 −0.84 | 0.43 | −0.06 |
| Br69 | 3.28 | 0.27 1.37 2.97 | 0.16 | −0.01 |
| Br78 | 3.41 | 2.35 2.42 −0.48 | 0.14 | −0.03 |
| I99 | 3.46 | −0.48 −2.07 −2.73 | 0.12 | 0.18 |
| Br41 | 3.51 | −2.41 −2.53 0.35 | 0.10 | 0.06 |
| Cu22 | 3.79 | 3.79 0.01 0.13 | 0.28 | −0.10 |
| Cr1 | 3.90 | 1.59 −0.74 3.48 | 0.20 | 2.99 |
| Zn30 | 3.97 | 2.45 1.42 −2.78 | 0.05 | 0.00 |
| Br77 | 4.01 | 3.20 −0.78 −2.29 | 0.05 | −0.01 |
| Br47 | 4.14 | 0.31 1.62 −3.79 | 0.05 | 0.04 |
| Cu18 | 4.26 | −4.26 −0.13 −0.01 | 0.21 | −0.23 |
| Br74 | 4.37 | −0.59 −2.07 3.81 | 0.09 | −0.05 |

These pairs are much closer than any of their kind in the perfect crystal: I–Br at 2.57 Å and Br–Br at 2.67 Å.

VASP's levels round the last filled one were these, in eV.

```
 spin component 1
 k-point     1 :       0.2300    0.1870    0.2080
  band No.  band energies     occupation
    483       1.6118      1.00000
    484       1.6523      1.00000
    485       1.7102      1.00000
    486       1.8275      1.00000
    487       2.4382      0.99953
    488       2.4801      0.63632
    489       2.4903      0.35426
    490       2.5179      0.00990
    491       2.7108      0.00000
    492       2.9480      0.00000
    493       2.9638      0.00000
    494       3.0050      0.00000
 spin component 2
 k-point     1 :       0.2300    0.1870    0.2080
  band No.  band energies     occupation
    483       1.5851      1.00000
    484       1.7803      1.00000
    485       1.8148      1.00000
    486       1.8475      1.00000
    487       2.1174      1.00000
    488       2.1820      1.00000
    489       2.4388      0.00000
    490       2.4956      0.00000
    491       2.6581      0.00000
    492       3.0623      0.00000
    493       3.1034      0.00000
    494       3.1300      0.00000
```

The mean potential at the atoms differs from the perfect cell's so that −0.105 eV is added to each, and the perfect cell's highest filled level, 1.559 eV, is taken away. The shares are from VASP's projections on the atoms.

| Spin | Band | Level (eV) | Filling | Atoms spanned | Largest shares |
|---|---|---|---|---|---|
| up | 486 | 0.16 | 1.00 | 7.8 | Cu17 21%, Cu22 19%, I100 14% |
| up | 488 | 0.82 | 0.64 | 7.8 | Cu22 30%, Cu21 13%, Cu18 10% |
| up | 489 | 0.83 | 0.35 | 7.5 | Cu20 28%, Cu24 18%, I105 7% |
| down | 484 | 0.12 | 1.00 | 13 | Cu24 19%, I110 10%, I113 10% |
| down | 485 | 0.15 | 1.00 | 10.3 | Cu20 22%, I102 12%, I105 11% |
| down | 486 | 0.18 | 1.00 | 11.3 | Cu21 19%, Cu18 16%, I107 8% |
| down | 487 | 0.45 | 1.00 | 8.1 | Cu22 30%, Cu18 10%, Cu21 7% |
| down | 488 | 0.52 | 1.00 | 10.2 | Cu22 24%, Cu18 12%, Cu21 7% |
| down | 489 | 0.78 | 0.00 | 4.5 | Cu23 42%, I104 13%, I111 12% |

The defect, or an ion beside it, has given up one or more of the electrons that its nominal charge would keep. The orbital that holds the electron, or part of it, spans 7.5 atoms and lies near the conduction band's edge, so the electron has gone to the band. From this start the defect doesn't localise that carrier, so this isn't counted as a charge state of its own. The carrier is taken as free, which leaves out any weaker binding.

##### Charge −1, another start, started in void 6, away from the host's anions

VASP printed this energy after each step of the relaxation, in eV, and then these last iterations.

```
   1 F= -.16911650E+04 E0= -.16911602E+04  d E =-.960610E-02  mag=     0.0000
   1 F= -.16926314E+04 E0= -.16926290E+04  d E =-.169263E+04  mag=     0.0000
   2 F= -.16929942E+04 E0= -.16929942E+04  d E =-.169299E+04  mag=    -0.0000
   3 F= -.16931465E+04 E0= -.16931465E+04  d E =-.169315E+04  mag=    -0.0000
   4 F= -.16932593E+04 E0= -.16932593E+04  d E =-.169326E+04  mag=     0.0000
   5 F= -.16933198E+04 E0= -.16933198E+04  d E =-.169332E+04  mag=     0.0000
   6 F= -.16933515E+04 E0= -.16933515E+04  d E =-.169335E+04  mag=     0.0000
   7 F= -.16933616E+04 E0= -.16933616E+04  d E =-.169336E+04  mag=     0.0000
   8 F= -.16933722E+04 E0= -.16933722E+04  d E =-.169337E+04  mag=     0.0000
   9 F= -.16933783E+04 E0= -.16933783E+04  d E =-.169338E+04  mag=     0.0000
  10 F= -.16933823E+04 E0= -.16933823E+04  d E =-.169338E+04  mag=     0.0000
  11 F= -.16933902E+04 E0= -.16933902E+04  d E =-.169339E+04  mag=     0.0000
  12 F= -.16933925E+04 E0= -.16933925E+04  d E =-.169339E+04  mag=     0.0000
  13 F= -.16933950E+04 E0= -.16933950E+04  d E =-.169340E+04  mag=     0.0000
  14 F= -.16933972E+04 E0= -.16933972E+04  d E =-.169340E+04  mag=     0.0000
  15 F= -.16933984E+04 E0= -.16933984E+04  d E =-.169340E+04  mag=     0.0000
  16 F= -.16933992E+04 E0= -.16933992E+04  d E =-.169340E+04  mag=     0.0000
  17 F= -.16934006E+04 E0= -.16934006E+04  d E =-.169340E+04  mag=     0.0000
  18 F= -.16934014E+04 E0= -.16934014E+04  d E =-.169340E+04  mag=     0.0000
   1 F= -.16934027E+04 E0= -.16934027E+04  d E =-.131232E-13  mag=     0.0000

       N       E                     dE             d eps       ncg     rms          rms(c)
...
DAV:   4    -0.169339055888E+04    0.74560E-01   -0.34545E-01  3008   0.225E+00    0.663E-01
DAV:   5    -0.169340278360E+04   -0.12225E-01   -0.11575E-01  3200   0.848E-01    0.642E-01
DAV:   6    -0.169340365214E+04   -0.86854E-03   -0.13613E-02  3568   0.295E-01    0.448E-01
DAV:   7    -0.169340304718E+04    0.60497E-03   -0.47782E-03  3048   0.328E-01    0.245E-01
DAV:   8    -0.169340278390E+04    0.26328E-03   -0.10335E-03  1504   0.247E-01    0.134E-01
DAV:   9    -0.169340272606E+04    0.57834E-04   -0.17602E-03  1944   0.102E-01
   1 F= -.16934027E+04 E0= -.16934027E+04  d E =-.131232E-13  mag=     0.0000

  free  energy   TOTEN  =     -1693.40272606 eV
  energy  without entropy=    -1693.40272606  energy(sigma->0) =    -1693.40272606
```

It started from the perfect crystal's positions, slightly shaken. In 20 steps F fell by 2.24 eV, E0 ended at −1693.4027 eV, and the largest force ended at 0.033 eV/Å. The cell's moment is 0.00 μB, against 0.00 without the defect. The relaxation and the second sampling of k took 150 min of wall time on 16 CPU cores.

Its atoms are Cr 1 to 16, Cu 17 to 24, Zn 25 to 32, Br 33 to 97 and I 98 to 113. These are the relaxed atoms nearest to the defect, and any others that moved far, with the moments that VASP found in their spheres.

| Atom | From the defect (Å) | Offset x, y, z (Å) | Moved (Å) | Moment (μB) |
|---|---|---|---|---|
| Br97 (the defect's) | 0.00 | 0.00 0.00 0.00 |  | −0.04 |
| Zn28 | 2.44 | 0.70 −2.34 −0.07 | 0.58 | 0.00 |
| Br33 | 2.96 | −0.35 1.19 −2.69 | 0.44 | 0.01 |
| Br68 | 2.98 | −2.69 −0.15 1.26 | 0.32 | 0.06 |
| Br34 | 3.02 | 2.26 1.37 1.48 | 0.62 | −0.07 |
| Br62 | 3.29 | 0.91 −1.94 2.49 | 0.62 | 0.03 |
| Br95 | 3.43 | −1.42 −2.89 −1.19 | 0.24 | −0.04 |
| Br35 | 3.46 | 2.99 −1.64 −0.62 | 0.47 | 0.03 |
| Cr6 | 3.79 | 3.17 −0.99 1.82 | 0.41 | −2.90 |
| I107 | 3.94 | −1.62 3.58 −0.27 | 0.18 | −0.07 |
| Cu21 | 4.46 | −3.78 2.33 0.43 | 0.15 | −0.37 |
| Br43 | 4.49 | −0.55 0.75 4.40 | 0.05 | −0.03 |
| I100 | 4.53 | 3.59 1.95 −1.97 | 0.12 | −0.01 |
| Zn29 | 4.55 | −2.76 0.92 3.50 | 0.15 | 0.00 |
| Cu17 | 4.91 | 4.18 2.50 0.66 | 0.37 | −0.36 |
| Br55 | 5.49 | 3.42 −0.37 4.29 | 0.42 | 0.04 |
| Br36 | 5.57 | 5.43 0.04 1.26 | 0.31 | 0.02 |
| Br56 | 5.76 | 4.18 −3.24 2.28 | 0.36 | 0.10 |
| Br41 | 6.37 | 4.49 3.34 3.04 | 0.34 | −0.06 |

VASP's levels round the last filled one were these, in eV.

```
 spin component 1
 k-point     1 :       0.2300    0.1870    0.2080
  band No.  band energies     occupation
    483       1.5857      1.00000
    484       1.6175      1.00000
    485       1.6514      1.00000
    486       1.7090      1.00000
    487       1.9181      1.00000
    488       2.1709      1.00000
    489       2.4182      0.00000
    490       2.4409      0.00000
    491       2.4927      0.00000
    492       2.6279      0.00000
    493       3.0566      0.00000
    494       3.0750      0.00000
 spin component 2
 k-point     1 :       0.2300    0.1870    0.2080
  band No.  band energies     occupation
    483       1.5752      1.00000
    484       1.6173      1.00000
    485       1.6334      1.00000
    486       1.7711      1.00000
    487       1.9305      1.00000
    488       2.1372      1.00000
    489       2.4240      0.00000
    490       2.4548      0.00000
    491       2.5342      0.00000
    492       2.5549      0.00000
    493       3.0167      0.00000
    494       3.0455      0.00000
```

The mean potential at the atoms differs from the perfect cell's so that −0.076 eV is added to each, and the perfect cell's highest filled level, 1.559 eV, is taken away. The shares are from VASP's projections on the atoms.

| Spin | Band | Level (eV) | Filling | Atoms spanned | Largest shares |
|---|---|---|---|---|---|
| up | 487 | 0.28 | 1.00 | 3.7 | Br97 50%, Br33 8%, Br62 7% |
| up | 488 | 0.54 | 1.00 | 5.7 | Br97 37%, Br34 13%, Cu17 8% |
| up | 489 | 0.78 | 0.00 | 3.7 | Cu21 47%, I108 15%, I107 14% |
| down | 486 | 0.14 | 1.00 | 8.8 | Cu17 22%, I100 17%, I99 13% |
| down | 487 | 0.30 | 1.00 | 5.8 | Br97 37%, Br62 11%, Cu20 11% |
| down | 488 | 0.50 | 1.00 | 5 | Br97 40%, Br34 17%, Cu17 8% |
| down | 489 | 0.79 | 0.00 | 3.8 | Cu18 47%, I109 14%, I98 13% |

The defect, or an ion beside it, has given up one or more of the electrons that its nominal charge would keep. The orbital that holds the electron, or part of it, spans 5.7 atoms and lies near the conduction band's edge, so the electron has gone to the band. From this start the defect doesn't localise that carrier, so this isn't counted as a charge state of its own. The carrier is taken as free, which leaves out any weaker binding.

##### Its transition levels

Its lowest states cross where E_F = (1.46 − (0.92))/1 = 0.54 eV, from +1 to 0.

#### The Br-on-I antisite, on site I1

##### Charge +1

VASP printed this energy after each step of the relaxation, in eV, and then these last iterations.

```
   1 F= -.16750898E+04 E0= -.16750806E+04  d E =-.183156E-01  mag=     0.0061
   1 F= -.16755884E+04 E0= -.16755828E+04  d E =-.167559E+04  mag=     1.2075
   2 F= -.16756351E+04 E0= -.16756289E+04  d E =-.167564E+04  mag=     1.1217
   3 F= -.16756487E+04 E0= -.16756434E+04  d E =-.167565E+04  mag=     1.1144
   4 F= -.16756553E+04 E0= -.16756496E+04  d E =-.167566E+04  mag=     1.1219
   5 F= -.16756580E+04 E0= -.16756525E+04  d E =-.167566E+04  mag=     1.0864
   6 F= -.16756601E+04 E0= -.16756546E+04  d E =-.167566E+04  mag=     1.0528
   7 F= -.16756604E+04 E0= -.16756556E+04  d E =-.167566E+04  mag=     1.0205
   8 F= -.16756586E+04 E0= -.16756536E+04  d E =-.167566E+04  mag=     1.0343
   9 F= -.16756614E+04 E0= -.16756562E+04  d E =-.167566E+04  mag=     1.0322
   1 F= -.16756610E+04 E0= -.16756555E+04  d E =-.109458E-01  mag=     1.0291

       N       E                     dE             d eps       ncg     rms          rms(c)
...
DAV:  11    -0.167566090416E+04    0.68165E-03   -0.99596E-04  1504   0.127E-01    0.107E+00
DAV:  12    -0.167565950691E+04    0.13972E-02   -0.24249E-03  2112   0.202E-01    0.793E-01
DAV:  13    -0.167565956259E+04   -0.55683E-04   -0.56905E-03  2648   0.285E-01    0.437E-01
DAV:  14    -0.167566046151E+04   -0.89891E-03   -0.68861E-03  2512   0.263E-01    0.258E-01
DAV:  15    -0.167566104798E+04   -0.58648E-03   -0.29099E-03  2448   0.134E-01    0.218E-01
DAV:  16    -0.167566100993E+04    0.38056E-04   -0.18121E-04  1072   0.743E-02
   1 F= -.16756610E+04 E0= -.16756555E+04  d E =-.109458E-01  mag=     1.0291

  free  energy   TOTEN  =     -1675.66100993 eV
  energy  without entropy=    -1675.65006414  energy(sigma->0) =    -1675.65553703
```

It has 1 hole more than the nominal charges would give. It started from the perfect crystal's positions, with the bonds round one or two ions bent to hold the extra charge, slightly shaken. In 11 steps F fell by 0.57 eV, E0 ended at −1675.6555 eV, and the largest force ended at 0.032 eV/Å. The cell's moment is 1.03 μB, against 0.00 without the defect. The relaxation and the second sampling of k took 161 min of wall time on 16 CPU cores.

Its atoms are Cr 1 to 16, Cu 17 to 24, Zn 25 to 32, Br 33 to 97 and I 98 to 112. These are the relaxed atoms nearest to the defect, and any others that moved far, with the moments that VASP found in their spheres.

| Atom | From the defect (Å) | Offset x, y, z (Å) | Moved (Å) | Moment (μB) |
|---|---|---|---|---|
| Br49 (the defect's) | 0.00 | 0.00 0.00 0.00 | 0.18 | −0.13 |
| Cu18 | 2.42 | 2.04 1.13 −0.66 | 0.11 | −0.41 |
| Cr9 | 2.51 | 0.06 0.52 2.46 | 0.05 | 2.93 |
| Br45 | 3.49 | 1.63 0.42 −3.05 | 0.16 | −0.06 |
| I108 | 3.50 | 2.45 1.66 1.87 | 0.06 | −0.19 |
| Br37 | 3.55 | −1.26 2.64 2.01 | 0.03 | −0.01 |
| Br77 | 3.66 | 1.30 −1.65 2.99 | 0.03 | −0.06 |
| Br42 | 3.66 | −2.08 −0.83 2.90 | 0.05 | −0.05 |
| Br43 | 3.86 | −0.84 −3.64 0.98 | 0.06 | −0.04 |
| Br74 | 3.95 | −3.71 −1.23 −0.52 | 0.05 | 0.06 |
| Br46 | 3.97 | 0.77 3.66 −1.34 | 0.05 | −0.02 |
| Br41 | 4.05 | 3.83 −1.23 −0.49 | 0.01 | 0.06 |
| I106 | 4.05 | −1.90 −0.75 −3.50 | 0.02 | 0.15 |
| Br34 | 4.14 | 1.41 −3.14 −2.31 | 0.01 | 0.09 |

VASP's levels round the last filled one were these, in eV.

```
 spin component 1
 k-point     1 :       0.2300    0.1870    0.2080
  band No.  band energies     occupation
    479       1.0711      1.00000
    480       1.1385      1.00000
    481       1.2457      1.00000
    482       1.4951      1.00000
    483       1.5462      0.95415
    484       1.5595      0.77339
    485       1.5780      0.28668
    486       2.2816      0.00000
    487       2.3722      0.00000
    488       2.4157      0.00000
    489       2.9419      0.00000
    490       2.9754      0.00000
 spin component 2
 k-point     1 :       0.2300    0.1870    0.2080
  band No.  band energies     occupation
    478       1.0280      1.00000
    479       1.0701      1.00000
    480       1.1059      1.00000
    481       1.3226      1.00000
    482       1.4950      1.00000
    483       1.5391      0.98577
    484       1.8491      0.00000
    485       2.1306      0.00000
    486       2.2677      0.00000
    487       2.3334      0.00000
    488       2.3707      0.00000
    489       2.9512      0.00000
```

The mean potential at the atoms differs from the perfect cell's so that +0.072 eV is added to each, and the perfect cell's highest filled level, 1.559 eV, is taken away. The shares are from VASP's projections on the atoms.

| Spin | Band | Level (eV) | Filling | Atoms spanned | Largest shares |
|---|---|---|---|---|---|
| up | 484 | 0.07 | 0.77 | 8.6 | Cu21 24%, I106 16%, I107 14% |
| up | 485 | 0.09 | 0.29 | 11.7 | I103 14%, Cu23 13%, I104 12% |
| down | 483 | 0.05 | 0.99 | 6.7 | Cu22 27%, I105 18%, I100 17% |
| down | 484 | 0.36 | 0.00 | 6.2 | Cu23 32%, Cu20 17%, I110 9% |
| down | 485 | 0.64 | 0.00 | 6.7 | Cu20 30%, Cu23 14%, I104 12% |

Some of these orbitals are only partly filled, so a further distortion or another spin state could lower the energy.

VASP's potentials at the atoms were these, in eV.

```
       1-159.9921       2-160.2532       3-159.9969       4-160.3248       5-160.1403
       6-160.3086       7-160.1742       8-160.3377       9-160.1008      10-160.3391
      11-160.0343      12-160.3789      13-160.0473      14-160.2823      15-160.0227
      16-160.3808      17 -74.4878      18 -74.6235      19 -74.4968      20 -74.8663
      21 -74.6210      22 -74.4479      23 -74.9429      24 -74.5319      25 -42.4121
      26 -42.4186      27 -42.3996      28 -42.4810      29 -42.3985      30 -42.3791
      31 -42.4842      32 -42.4235      33 -68.1648      34 -67.9698      35 -68.1665
      36 -68.3042      37 -68.1298      38 -68.2530      39 -68.1024      40 -68.0350
      41 -68.0759      42 -68.1906      43 -68.2043      44 -68.2759      45 -68.0867
      46 -68.3367      47 -68.2174      48 -68.2546      49 -68.1058      50 -68.2467
      51 -67.9458      52 -68.1536      53 -68.2926      54 -68.2854      55 -68.3302
      56 -68.1312      57 -68.1373      58 -68.0831      59 -68.2485      60 -68.2934
      61 -68.3174      62 -68.2888      63 -68.3657      64 -68.2222      65 -68.2320
      66 -68.1609      67 -67.9952      68 -68.1137      69 -68.2768      70 -68.1852
      71 -68.2831      72 -68.1691      73 -67.9067      74 -68.1103      75 -68.2281
      76 -68.2487      77 -68.2402      78 -68.0428      79 -68.2751      80 -68.2473
      81 -68.2081      82 -68.2394      83 -68.1749      84 -68.0900      85 -68.3800
      86 -68.2134      87 -68.2730      88 -68.1148      89 -67.9925      90 -68.3249
      91 -68.3083      92 -68.2214      93 -68.2825      94 -68.1362      95 -68.3313
      96 -68.2909      97 -68.3338      98 -98.4569      99 -98.5008     100 -98.4609
     101 -98.7327     102 -98.4480     103 -98.8393     104 -98.7843     105 -98.4035
     106 -98.5350     107 -98.5940     108 -98.4688     109 -98.5034     110 -98.7958
     111 -98.4835     112 -98.5488
```

The point-charge model gives +0.210 eV for the images. Beyond 6.68 Å the 66 far atoms' potentials differ from the model's by +0.174 V, with a scatter of 0.140 V. So E_corr = 0.210 − (+1)(0.174) = +0.036 eV.

E_defect − E_perfect = −1675.6555 − (−1684.8980) = 9.242 eV.

With the second sampling of k the same atoms gave this.

```
   1 F= -.16757115E+04 E0= -.16757065E+04  d E =-.100298E-01  mag=     1.0000
```

There the difference is −1675.7065 − (−1684.9531) = 9.247 eV. The error bar is √(0.004² + 0.140² + 0.001²), which is rounded to 0.14 eV.

Against the pure elements, with E_F = 0, E_f = 9.242 + (0.036) + (−24.341) − (−13.062) + (+1)(1.574) = −0.43 ± 0.14 eV. It becomes −0.43 + (0.05) − (−0.31) = −0.07 eV when Br-rich and −0.43 + (0.05) − (−0.46) = 0.08 eV when Br-poor.

##### Charge 0

VASP printed this energy after each step of the relaxation, in eV, and then these last iterations.

```
   1 F= -.16741013E+04 E0= -.16741013E+04  d E =-.357075E-57  mag=     0.0000
   1 F= -.16741226E+04 E0= -.16741226E+04  d E =-.167412E+04  mag=    -0.0000
   2 F= -.16741257E+04 E0= -.16741257E+04  d E =-.167413E+04  mag=    -0.0000
   3 F= -.16741302E+04 E0= -.16741302E+04  d E =-.167413E+04  mag=    -0.0000
   4 F= -.16741310E+04 E0= -.16741310E+04  d E =-.167413E+04  mag=    -0.0000
   1 F= -.16741317E+04 E0= -.16741317E+04  d E =-.173877E-26  mag=    -0.0000

       N       E                     dE             d eps       ncg     rms          rms(c)
...
DAV:   4    -0.167412578006E+04    0.41809E-01   -0.20664E-01  2840   0.146E+00    0.442E-01
DAV:   5    -0.167413248230E+04   -0.67022E-02   -0.68662E-02  2960   0.602E-01    0.489E-01
DAV:   6    -0.167413251179E+04   -0.29488E-04   -0.72699E-03  3400   0.296E-01    0.337E-01
DAV:   7    -0.167413209002E+04    0.42177E-03   -0.17574E-03  2024   0.195E-01    0.231E-01
DAV:   8    -0.167413173961E+04    0.35042E-03   -0.15443E-03  1840   0.142E-01    0.961E-02
DAV:   9    -0.167413168895E+04    0.50658E-04   -0.10977E-03  1592   0.984E-02
   1 F= -.16741317E+04 E0= -.16741317E+04  d E =-.173877E-26  mag=    -0.0000

  free  energy   TOTEN  =     -1674.13168895 eV
  energy  without entropy=    -1674.13168895  energy(sigma->0) =    -1674.13168895
```

At this charge every ion could keep its nominal one. It started from PET-MAD's structure, slightly shaken. In 6 steps F fell by 0.03 eV, E0 ended at −1674.1317 eV, and the largest force ended at 0.026 eV/Å. The cell's moment is 0.00 μB, against 0.00 without the defect. The relaxation and the second sampling of k took 71 min of wall time on 16 CPU cores.

Its atoms are Cr 1 to 16, Cu 17 to 24, Zn 25 to 32, Br 33 to 97 and I 98 to 112. These are the relaxed atoms nearest to the defect, and any others that moved far, with the moments that VASP found in their spheres.

| Atom | From the defect (Å) | Offset x, y, z (Å) | Moved (Å) | Moment (μB) |
|---|---|---|---|---|
| Br49 (the defect's) | 0.00 | 0.00 0.00 0.00 | 0.17 | −0.13 |
| Cu18 | 2.43 | 2.05 1.13 −0.66 | 0.10 | −0.41 |
| Cr9 | 2.51 | 0.06 0.51 2.46 | 0.06 | 2.94 |
| Br45 | 3.50 | 1.66 0.42 −3.05 | 0.14 | −0.05 |
| I108 | 3.50 | 2.45 1.66 1.87 | 0.05 | −0.19 |
| Br37 | 3.55 | −1.26 2.64 2.02 | 0.03 | −0.01 |
| Br77 | 3.66 | 1.30 −1.66 2.99 | 0.03 | −0.06 |
| Br42 | 3.67 | −2.07 −0.83 2.91 | 0.05 | −0.05 |
| Br43 | 3.88 | −0.85 −3.65 0.99 | 0.05 | −0.04 |
| Br74 | 3.94 | −3.71 −1.23 −0.50 | 0.04 | 0.07 |
| Br46 | 3.95 | 0.78 3.64 −1.33 | 0.05 | −0.03 |
| I106 | 4.04 | −1.89 −0.75 −3.49 | 0.03 | 0.18 |
| Br41 | 4.05 | 3.83 −1.23 −0.47 | 0.02 | 0.06 |
| Br34 | 4.14 | 1.42 −3.14 −2.30 | 0.01 | 0.10 |

VASP's levels round the last filled one were these, in eV.

```
 spin component 1
 k-point     1 :       0.2300    0.1870    0.2080
  band No.  band energies     occupation
    479       1.0928      1.00000
    480       1.1216      1.00000
    481       1.4802      1.00000
    482       1.4953      1.00000
    483       1.5055      1.00000
    484       1.5224      1.00000
    485       2.2576      0.00000
    486       2.3567      0.00000
    487       2.3716      0.00000
    488       2.3887      0.00000
    489       2.9520      0.00000
    490       2.9702      0.00000
 spin component 2
 k-point     1 :       0.2300    0.1870    0.2080
  band No.  band energies     occupation
    479       1.1147      1.00000
    480       1.1331      1.00000
    481       1.3103      1.00000
    482       1.4817      1.00000
    483       1.4963      1.00000
    484       1.5067      1.00000
    485       2.3496      0.00000
    486       2.3724      0.00000
    487       2.3803      0.00000
    488       2.4001      0.00000
    489       2.9551      0.00000
    490       2.9570      0.00000
```

The mean potential at the atoms differs from the perfect cell's so that +0.051 eV is added to each, and the perfect cell's highest filled level, 1.559 eV, is taken away. The shares are from VASP's projections on the atoms.

| Spin | Band | Level (eV) | Filling | Atoms spanned | Largest shares |
|---|---|---|---|---|---|
| up | 484 | 0.01 | 1.00 | 9.8 | Cu21 22%, I106 15%, I107 13% |
| up | 485 | 0.75 | 0.00 | 3.3 | Cu18 51%, I108 15%, Br49 10% |
| down | 484 | 0.00 | 1.00 | 16.8 | Cu22 12%, Cu19 11%, I105 8% |
| down | 485 | 0.84 | 0.00 | 10.9 | Cu20 19%, Cu17 17%, Cu24 9% |

E_defect − E_perfect = −1674.1317 − (−1684.8980) = 10.766 eV.

With the second sampling of k the same atoms gave this.

```
   1 F= -.16741792E+04 E0= -.16741792E+04  d E =-.281559E-55  mag=     0.0000
```

There the difference is −1674.1792 − (−1684.9531) = 10.774 eV. The error bar is √(0.008² + 0.002²), which is rounded to 0.01 eV.

Against the pure elements, with E_F = 0, E_f = 10.766 + (−24.341) − (−13.062) = −0.51 ± 0.01 eV. It becomes −0.51 + (0.05) − (−0.31) = −0.15 eV when Br-rich and −0.51 + (0.05) − (−0.46) = −0.01 eV when Br-poor.

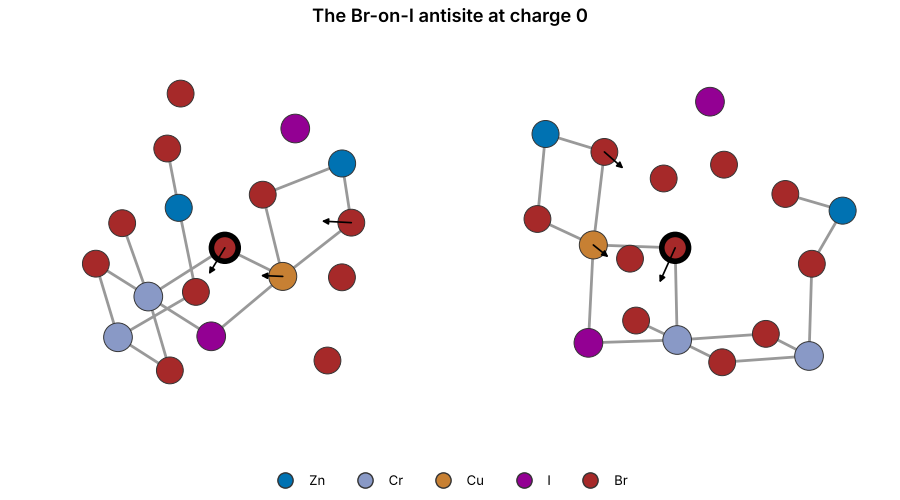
The relaxed atoms within 4.7 Å of the Br-on-I antisite at charge 0, in two views. The defect's own atom has a thick black ring. An arrow starts at an atom's new place and shows the move that brought it there, 6 times enlarged, where that is over 0.1 Å.

##### Charge −1

VASP printed this energy after each step of the relaxation, in eV, and then these last iterations.

```
   1 F= -.16713993E+04 E0= -.16713924E+04  d E =-.137774E-01  mag=     0.4838
   1 F= -.16717181E+04 E0= -.16717181E+04  d E =-.167172E+04  mag=    -0.3873
   2 F= -.16716910E+04 E0= -.16716832E+04  d E =-.167169E+04  mag=     1.8454
   3 F= -.16717337E+04 E0= -.16717258E+04  d E =-.167173E+04  mag=     1.8068
   4 F= -.16717339E+04 E0= -.16717264E+04  d E =-.167173E+04  mag=     1.6874
   5 F= -.16717560E+04 E0= -.16717485E+04  d E =-.167176E+04  mag=     1.7337
   6 F= -.16717585E+04 E0= -.16717510E+04  d E =-.167176E+04  mag=     1.7416
   7 F= -.16717632E+04 E0= -.16717557E+04  d E =-.167176E+04  mag=     1.7167
   8 F= -.16717637E+04 E0= -.16717562E+04  d E =-.167176E+04  mag=     1.7040
   9 F= -.16717641E+04 E0= -.16717567E+04  d E =-.167176E+04  mag=     1.6750
  10 F= -.16717652E+04 E0= -.16717578E+04  d E =-.167177E+04  mag=     1.6707
  11 F= -.16717657E+04 E0= -.16717582E+04  d E =-.167177E+04  mag=     1.6771
   1 F= -.16717658E+04 E0= -.16717585E+04  d E =-.147615E-01  mag=     1.6831

       N       E                     dE             d eps       ncg     rms          rms(c)
...
DAV:  11    -0.167176220562E+04    0.19716E-02   -0.17343E-02  2560   0.520E-01    0.508E-01
DAV:  12    -0.167176609818E+04   -0.38926E-02   -0.41439E-03  2152   0.348E-01    0.532E-01
DAV:  13    -0.167176561647E+04    0.48171E-03   -0.12431E-03  1200   0.200E-01    0.283E-01
DAV:  14    -0.167176597503E+04   -0.35857E-03   -0.62794E-04  1120   0.111E-01    0.437E-01
DAV:  15    -0.167176566562E+04    0.30942E-03   -0.13934E-03  1200   0.166E-01    0.229E-01
DAV:  16    -0.167176584559E+04   -0.17997E-03   -0.37516E-04  1048   0.130E-01
   1 F= -.16717658E+04 E0= -.16717585E+04  d E =-.147615E-01  mag=     1.6831

  free  energy   TOTEN  =     -1671.76584559 eV
  energy  without entropy=    -1671.75108413  energy(sigma->0) =    -1671.75846486
```

It started from the perfect crystal's positions, with the bonds round one or two ions bent to hold the extra charge, slightly shaken. In 13 steps F fell by 0.37 eV, E0 ended at −1671.7585 eV, and the largest force ended at 0.022 eV/Å. The cell's moment is 1.66 μB, against 0.00 without the defect. The relaxation and the second sampling of k took 285 min of wall time on 16 CPU cores.

Its atoms are Cr 1 to 16, Cu 17 to 24, Zn 25 to 32, Br 33 to 97 and I 98 to 112. These are the relaxed atoms nearest to the defect, and any others that moved far, with the moments that VASP found in their spheres.

| Atom | From the defect (Å) | Offset x, y, z (Å) | Moved (Å) | Moment (μB) |
|---|---|---|---|---|
| Br49 (the defect's) | 0.00 | 0.00 0.00 0.00 | 0.16 | −0.11 |
| Cu18 | 2.45 | 2.08 1.11 −0.66 | 0.10 | −0.36 |
| Cr9 | 2.51 | 0.08 0.52 2.45 | 0.06 | 2.94 |
| Br45 | 3.53 | 1.70 0.39 −3.07 | 0.12 | −0.04 |
| I108 | 3.53 | 2.47 1.66 1.89 | 0.06 | −0.16 |
| Br37 | 3.56 | −1.24 2.64 2.03 | 0.02 | −0.01 |
| Br77 | 3.66 | 1.32 −1.66 2.99 | 0.04 | −0.06 |
| Br42 | 3.67 | −2.06 −0.83 2.92 | 0.04 | −0.05 |
| Br43 | 3.88 | −0.84 −3.65 0.99 | 0.04 | −0.04 |
| Br74 | 3.94 | −3.71 −1.22 −0.48 | 0.02 | 0.06 |
| Br46 | 3.95 | 0.81 3.63 −1.33 | 0.05 | −0.03 |
| I106 | 4.01 | −1.86 −0.75 −3.48 | 0.04 | 0.18 |
| Br41 | 4.05 | 3.84 −1.22 −0.43 | 0.05 | 0.06 |
| Br34 | 4.14 | 1.43 −3.15 −2.28 | 0.03 | 0.09 |

VASP's levels round the last filled one were these, in eV.

```
 spin component 1
 k-point     1 :       0.2300    0.1870    0.2080
  band No.  band energies     occupation
    480       1.1828      1.00000
    481       1.5199      1.00000
    482       1.5451      1.00000
    483       1.5553      1.00000
    484       1.6029      1.00000
    485       1.9251      1.00000
    486       2.3455      0.27426
    487       2.3600      0.05159
    488       2.3768      0.00242
    489       2.9390      0.00000
    490       2.9423      0.00000
    491       2.9743      0.00000
 spin component 2
 k-point     1 :       0.2300    0.1870    0.2080
  band No.  band energies     occupation
    479       1.2390      1.00000
    480       1.2584      1.00000
    481       1.4856      1.00000
    482       1.5302      1.00000
    483       1.5429      1.00000
    484       2.3351      0.55300
    485       2.3538      0.11709
    486       2.3786      0.00163
    487       2.4246      0.00000
    488       2.6233      0.00000
    489       2.9282      0.00000
    490       2.9441      0.00000
```

The mean potential at the atoms differs from the perfect cell's so that +0.028 eV is added to each, and the perfect cell's highest filled level, 1.559 eV, is taken away. The shares are from VASP's projections on the atoms.

| Spin | Band | Level (eV) | Filling | Atoms spanned | Largest shares |
|---|---|---|---|---|---|
| up | 485 | 0.39 | 1.00 | 8.6 | Cu22 19%, I100 16%, Cu17 12% |
| up | 486 | 0.81 | 0.27 | 7 | Cu18 31%, Cu23 15%, I108 8% |
| down | 484 | 0.80 | 0.55 | 7.4 | Cu22 27%, Cu17 22%, Cu20 6% |
| down | 485 | 0.82 | 0.12 | 6.2 | Cu24 35%, Cu20 12%, I112 10% |

The orbital that holds the electron, or part of it, spans 7 atoms and lies near the conduction band's edge, so the electron has gone to the band. From this start the defect doesn't localise that carrier, so this isn't counted as a charge state of its own. The carrier is taken as free, which leaves out any weaker binding.

##### Its transition levels

Of these states, that at 0 is lowest for every Fermi level in the gap.

### All the formation energies

| Defect | Charge | Br-rich (eV) | Br-poor (eV) | Error bar (eV) |
|---|---|---|---|---|
| Zn vacancy | −2 | 2.44 | 2.73 | 0.16 |
| Zn interstitial | +2 | 1.10 | 0.81 | 0.10 |
| Zn interstitial | +1 | 1.16 | 0.87 | 0.22 |
| Zn interstitial | 0 | 1.69 | 1.40 | 0.03 |
| Zn interstitial | −1 | 2.58 | 2.29 | 0.14 |
| Zn-on-Cr antisite | −1 | 0.87 | 1.02 | 0.03 |
| Zn-on-Cu antisite | +1 | 0.60 | 0.32 | 0.10 |
| Zn-on-Cu antisite | 0 | 0.61 | 0.32 | 0.01 |
| Cr vacancy | 0 | 1.72 | 2.15 | 0.02 |
| Cr vacancy | −1 | 1.94 | 2.38 | 0.07 |
| Cr-on-Zn antisite | +1 | 1.34 | 1.20 | 0.25 |
| Cr-on-Zn antisite | 0 | 1.25 | 1.11 | 0.05 |
| Cr-on-Cu antisite | +1 | 0.70 | 0.27 | 0.04 |
| Cr-on-Cu antisite | 0 | 1.06 | 0.63 | 0.25 |
| Cu vacancy | −1 | 1.62 | 1.62 | 0.14 |
| Cu interstitial | +1 | 0.60 | 0.60 | 0.16 |
| Cu-on-Zn antisite | 0 | 0.18 | 0.47 | 0.01 |
| Cu-on-Zn antisite | −1 | 0.81 | 1.10 | 0.05 |
| Cu-on-Cr antisite | −1 | 0.59 | 1.02 | 0.25 |
| I vacancy | 0 | 1.09 | 1.09 | 0.01 |
| I vacancy | −1 | 1.93 | 1.93 | 0.06 |
| I interstitial | +1 | 1.59 | 1.59 | 0.21 |
| I interstitial | 0 | 1.95 | 1.95 | 0.01 |
| I interstitial | −1 | 2.82 | 2.82 | 0.12 |
| I-on-Br antisite | 0 | 0.46 | 0.31 | 0.15 |
| Br vacancy | +1 | 1.66 | 1.52 | 0.07 |
| Br vacancy | 0 | 1.85 | 1.71 | 0.01 |
| Br vacancy | −1 | 2.59 | 2.44 | 0.08 |
| Br interstitial | +1 | 1.23 | 1.37 | 0.09 |
| Br interstitial | 0 | 1.77 | 1.92 | 0.03 |
| Br-on-I antisite | +1 | −0.07 | 0.08 | 0.14 |
| Br-on-I antisite | 0 | −0.15 | −0.01 | 0.01 |

These are for a Fermi level at the valence band's top, and each grows by its charge times the Fermi level.

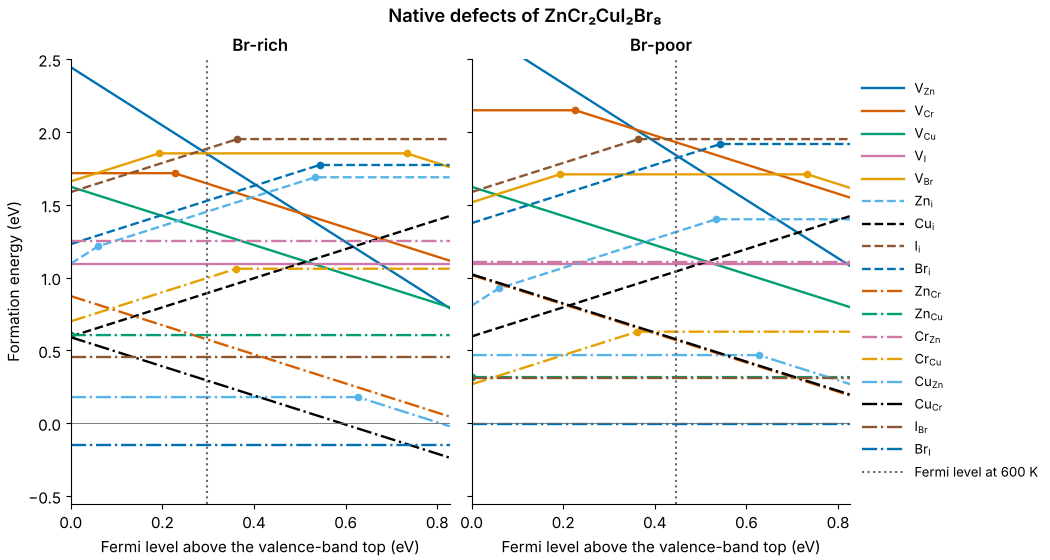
Each defect's formation energy against the Fermi level, in the lowest of the charge states that gave an energy, under Br-rich and Br-poor conditions. A line's slope is the charge, and a dot is a transition level. Vacancies (V) are solid, interstitials (i) dashed and antisites dash-dotted. The dotted line is the Fermi level at which the undoped crystal is neutral at 600 K. Lines above 2.5 eV or below −0.6 eV are cut off.

| Defect | Transition levels (eV above the valence band's top) |
|---|---|
| Zn vacancy | −2 throughout, of the charges tried |
| Zn interstitial | (+2/+1) at 0.06 ± 0.24; (+1/0) at 0.53 ± 0.23 (doubtful: partly filled orbitals at 0) (at +1 the electron is on a host Cu 4.0 Å away) (at 0 an electron is on a host Cu 3.8 Å away) |
| Zn-on-Cr antisite | −1 throughout, of the charges tried |
| Zn-on-Cu antisite | (+1/0) at 0.00 ± 0.10 (at +1 the hole is on a host Cu 7.3 Å away) |
| Cr vacancy | (0/−1) at 0.23 ± 0.07 (at 0 a hole is on a host Cu 6.5 Å away) |
| Cr-on-Zn antisite | 0 throughout, of the charges tried |
| Cr-on-Cu antisite | (+1/0) at 0.36 ± 0.27 |
| Cu vacancy | −1 throughout, of the charges tried |
| Cu interstitial | +1 throughout, of the charges tried |
| Cu-on-Zn antisite | (0/−1) at 0.63 ± 0.05 |
| Cu-on-Cr antisite | −1 throughout, of the charges tried |
| I vacancy | 0 throughout, of the charges tried |
| I interstitial | (+1/0) at 0.36 ± 0.21 (at 0 an electron is on a host Cu 3.6 Å away) |
| I-on-Br antisite | 0 throughout, of the charges tried |
| Br vacancy | (+1/0) at 0.19 ± 0.07; (0/−1) at 0.73 ± 0.08 |
| Br interstitial | (+1/0) at 0.54 ± 0.07 |
| Br-on-I antisite | 0 throughout, of the charges tried |

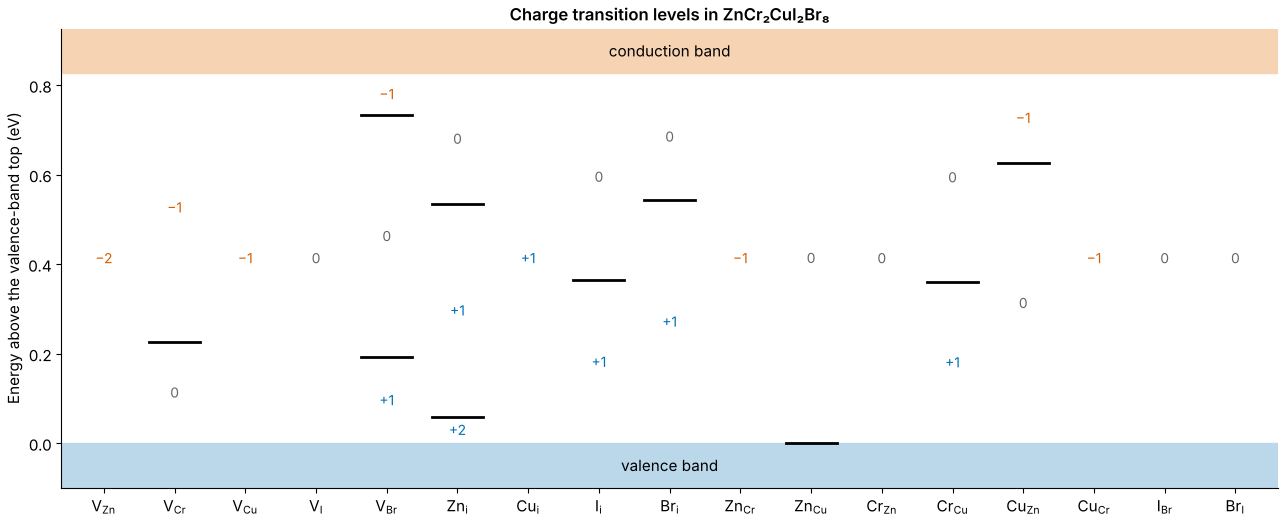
Each defect's transition levels in the gap, as black bars, with the charge that it takes for a Fermi level between them. Only some charges were tried, so a level can be missing, most of all for a dear defect. A defect without a bar keeps one of those charges across the gap, and a range too narrow for a label has none.

### Disorder that keeps the composition

A set of defects that changes neither the composition nor the charge has an energy that depends on no chemical potential or band edge. Its members are far apart, and take the cheapest of their calculated charges that cancel, one for each kind. Where a charge gave no energy, that can force unlikely ones, and the sum is only an upper bound. In its error bar their changes with k add with their signs.

| Set | Defects | Their E_f against the pure elements (eV) | Sum (eV) | For each defect (eV) |
|---|---|---|---|---|
| I–Br exchange | I-on-Br antisite at 0, Br-on-I antisite at 0 | (0.82) + (−0.51) | 0.31 ± 0.15 | 0.15 |
| Zn–Cu exchange | Zn-on-Cu antisite at 0, Cu-on-Zn antisite at 0 | (−1.21) + (2.00) | 0.79 ± 0.02 | 0.39 |
| Cr–Cu exchange | Cr-on-Cu antisite at +1, Cu-on-Cr antisite at −1 | (−3.52) + (4.81) | 1.29 ± 0.24 | 0.65 |
| Zn–Cr exchange | Zn-on-Cr antisite at −1, Cr-on-Zn antisite at +1 | (3.28) + (−1.07) | 2.21 ± 0.26 | 1.11 |
| Cu Frenkel pair | Cu vacancy at −1, Cu interstitial at +1 | (2.06) + (0.16) | 2.22 ± 0.08 | 1.11 |
| I Frenkel pair | I vacancy at 0, I interstitial at 0 | (1.04) + (2.00) | 3.04 ± 0.01 | 1.52 |
| Zn Frenkel pair | Zn vacancy at −2, Zn interstitial at +2 | (4.70) + (−1.15) | 3.54 ± 0.19 | 1.77 |
| Br Frenkel pair | Br vacancy at 0, Br interstitial at 0 | (2.17) + (1.46) | 3.63 ± 0.03 | 1.81 |

### A larger supercell

The error bars leave out the supercell's size, so the leading defects were relaxed again in 224 atoms, a cell with edges of 18.33, 18.42 and 19.92 Å. Only the directions in which it grew are tested. Each started from the smaller cell's displacements, with the k-point (0.230, 0.270, −0.250).

The perfect supercell's runs took 66 min of wall time on 60 CPU cores. VASP's last iterations for it, and its energy in eV, were these.

```
       N       E                     dE             d eps       ncg     rms          rms(c)
...
DAV:   3    -0.336978489915E+04    0.13796E+00   -0.13600E-01  5760   0.104E+00    0.165E+00
DAV:   4    -0.336972082327E+04    0.64076E-01   -0.30982E-01  4950   0.115E+00    0.540E-01
DAV:   5    -0.336973018358E+04   -0.93603E-02   -0.97354E-02  6285   0.518E-01    0.714E-01
DAV:   6    -0.336972999806E+04    0.18552E-03   -0.10249E-02  6195   0.221E-01    0.419E-01
DAV:   7    -0.336972931633E+04    0.68172E-03   -0.39921E-03  4290   0.202E-01    0.298E-01
DAV:   8    -0.336972912499E+04    0.19134E-03   -0.31828E-03  3390   0.114E-01
   1 F= -.33697291E+04 E0= -.33697291E+04  d E =-.686854E-23  mag=    -0.0000

  free  energy   TOTEN  =     -3369.72912499 eV
  energy  without entropy=    -3369.72912499  energy(sigma->0) =    -3369.72912499
```

It printed this electrostatic potential at each atom, as an electron's energy in eV. Its atoms are Cr 1 to 32, Cu 33 to 48, Zn 49 to 64, Br 65 to 192 and I 193 to 224.

```
       1-159.9765       2-160.2567       3-159.9779       4-160.3328       5-159.9773
       6-160.2591       7-159.9790       8-160.3204       9-159.9773      10-160.2507
      11-159.9805      12-160.3185      13-159.9811      14-160.2584      15-159.9745
      16-160.3251      17-159.9799      18-160.2600      19-159.9775      20-160.3245
      21-159.9742      22-160.2579      23-159.9875      24-160.3251      25-159.9824
      26-160.2537      27-159.9826      28-160.3246      29-159.9721      30-160.2509
      31-159.9676      32-160.3249      33 -74.4468      34 -74.4474      35 -74.4538
      36 -74.4502      37 -74.4505      38 -74.4505      39 -74.4349      40 -74.4427
      41 -74.4467      42 -74.4434      43 -74.4516      44 -74.4504      45 -74.4497
      46 -74.4468      47 -74.4402      48 -74.4343      49 -42.4088      50 -42.4076
      51 -42.4063      52 -42.4064      53 -42.4125      54 -42.4014      55 -42.3983
      56 -42.4022      57 -42.4126      58 -42.4026      59 -42.4139      60 -42.4040
      61 -42.3981      62 -42.3982      63 -42.3997      64 -42.4021      65 -68.1604
      66 -67.9247      67 -68.1092      68 -68.2940      69 -68.1638      70 -68.2511
      71 -68.1050      72 -67.9233      73 -68.0551      74 -68.2139      75 -68.2294
      76 -68.2484      77 -68.0544      78 -68.2923      79 -68.2226      80 -68.2076
      81 -68.1624      82 -67.9240      83 -68.1052      84 -68.2866      85 -68.1592
      86 -68.2537      87 -68.1043      88 -67.9229      89 -68.0602      90 -68.2032
      91 -68.2295      92 -68.2549      93 -68.0626      94 -68.2872      95 -68.2362
      96 -68.2036      97 -68.1638      98 -67.9242      99 -68.1016     100 -68.2870
     101 -68.1611     102 -68.2533     103 -68.0966     104 -67.9196     105 -68.0625
     106 -68.2020     107 -68.2403     108 -68.2532     109 -68.0613     110 -68.2828
     111 -68.2316     112 -68.2048     113 -68.1651     114 -67.9151     115 -68.1029
     116 -68.2847     117 -68.1600     118 -68.2519     119 -68.1082     120 -67.9198
     121 -68.0475     122 -68.2061     123 -68.2290     124 -68.2539     125 -68.0480
     126 -68.2912     127 -68.2221     128 -68.2143     129 -68.1631     130 -67.9236
     131 -68.1079     132 -68.2949     133 -68.1619     134 -68.2536     135 -68.1103
     136 -67.9198     137 -68.0556     138 -68.2071     139 -68.2203     140 -68.2541
     141 -68.0514     142 -68.2875     143 -68.2261     144 -68.2094     145 -68.1586
     146 -67.9260     147 -68.1024     148 -68.2887     149 -68.1678     150 -68.2617
     151 -68.1053     152 -67.9235     153 -68.0633     154 -68.2098     155 -68.2319
     156 -68.2539     157 -68.0619     158 -68.2849     159 -68.2310     160 -68.1983
     161 -68.1660     162 -67.9200     163 -68.0987     164 -68.2813     165 -68.1652
     166 -68.2548     167 -68.0979     168 -67.9160     169 -68.0563     170 -68.2088
     171 -68.2313     172 -68.2613     173 -68.0592     174 -68.2811     175 -68.2296
     176 -68.2027     177 -68.1563     178 -67.9184     179 -68.0991     180 -68.2885
     181 -68.1547     182 -68.2446     183 -68.0975     184 -67.9122     185 -68.0468
     186 -68.2037     187 -68.2232     188 -68.2466     189 -68.0475     190 -68.2842
     191 -68.2252     192 -68.2051     193 -98.3922     194 -98.3909     195 -98.4436
     196 -98.4399     197 -98.3890     198 -98.3928     199 -98.4327     200 -98.4325
     201 -98.3914     202 -98.3876     203 -98.4321     204 -98.4301     205 -98.3903
     206 -98.3808     207 -98.4389     208 -98.4423     209 -98.3880     210 -98.3907
     211 -98.4435     212 -98.4445     213 -98.3874     214 -98.3879     215 -98.4375
     216 -98.4315     217 -98.3873     218 -98.3887     219 -98.4328     220 -98.4347
     221 -98.3824     222 -98.3861     223 -98.4328     224 -98.4336
```

#### The Cu-on-Zn antisite at 0

VASP's energies, step by step, were these.

```
   1 F= -.33695471E+04 E0= -.33695407E+04  d E =-.127373E-01  mag=    -0.0012
   1 F= -.33696900E+04 E0= -.33696895E+04  d E =-.336969E+04  mag=    -1.0021
   2 F= -.33697077E+04 E0= -.33697071E+04  d E =-.336971E+04  mag=    -0.9999
   3 F= -.33697203E+04 E0= -.33697201E+04  d E =-.336972E+04  mag=    -1.0004
   4 F= -.33697228E+04 E0= -.33697227E+04  d E =-.336972E+04  mag=    -1.0001
   5 F= -.33697245E+04 E0= -.33697245E+04  d E =-.336972E+04  mag=    -1.0004
   6 F= -.33697231E+04 E0= -.33697231E+04  d E =-.336972E+04  mag=    -0.9989
   7 F= -.33697265E+04 E0= -.33697265E+04  d E =-.336973E+04  mag=    -0.9998
   8 F= -.33697203E+04 E0= -.33697203E+04  d E =-.336972E+04  mag=    -0.9994
   9 F= -.33697268E+04 E0= -.33697267E+04  d E =-.336973E+04  mag=    -0.9993
  10 F= -.33697250E+04 E0= -.33697249E+04  d E =-.336972E+04  mag=    -1.0004
  11 F= -.33697257E+04 E0= -.33697257E+04  d E =-.336973E+04  mag=    -1.0006
  12 F= -.33697253E+04 E0= -.33697252E+04  d E =-.336973E+04  mag=    -0.9990
   1 F= -.33697269E+04 E0= -.33697268E+04  d E =-.614592E-04  mag=    -1.0000

  free  energy   TOTEN  =     -3369.72687199 eV
  energy  without entropy=    -3369.72681053  energy(sigma->0) =    -3369.72684126
```

The difference from the perfect cell is −3369.7268 − (−3369.7291) = 0.002 eV. So the formation energy changes by (0.002) − (0.016) = −0.01 eV. The relaxation took 115 min of wall time on 60 CPU cores.

#### The I-on-Br antisite at 0

VASP's energies, step by step, were these.

```
   1 F= -.33802681E+04 E0= -.33802681E+04  d E =-.131177E-46  mag=     0.0001
   1 F= -.33803272E+04 E0= -.33803272E+04  d E =-.338033E+04  mag=    -0.0000
   2 F= -.33803795E+04 E0= -.33803795E+04  d E =-.338038E+04  mag=    -0.0000
   3 F= -.33803825E+04 E0= -.33803825E+04  d E =-.338038E+04  mag=    -0.0000
   4 F= -.33803914E+04 E0= -.33803914E+04  d E =-.338039E+04  mag=    -0.0000
   5 F= -.33803914E+04 E0= -.33803914E+04  d E =-.338039E+04  mag=    -0.0000
   6 F= -.33803933E+04 E0= -.33803933E+04  d E =-.338039E+04  mag=    -0.0000
   1 F= -.33803933E+04 E0= -.33803933E+04  d E =-.196580E-16  mag=    -0.0000

  free  energy   TOTEN  =     -3380.39329026 eV
  energy  without entropy=    -3380.39329026  energy(sigma->0) =    -3380.39329026
```

The difference from the perfect cell is −3380.3933 − (−3369.7291) = −10.664 eV. So the formation energy changes by (−10.664) − (−10.460) = −0.20 eV. The relaxation took 77 min of wall time on 60 CPU cores.

#### The Br-on-I antisite at 0

VASP's energies, step by step, were these.

```
   1 F= -.33589381E+04 E0= -.33589381E+04  d E =-.116496E-47  mag=    -0.0001
   1 F= -.33589525E+04 E0= -.33589525E+04  d E =-.335895E+04  mag=    -0.0000
   2 F= -.33589598E+04 E0= -.33589598E+04  d E =-.335896E+04  mag=    -0.0000
   3 F= -.33589674E+04 E0= -.33589674E+04  d E =-.335897E+04  mag=    -0.0000
   4 F= -.33589676E+04 E0= -.33589676E+04  d E =-.335897E+04  mag=    -0.0000
   5 F= -.33589670E+04 E0= -.33589670E+04  d E =-.335897E+04  mag=    -0.0000
   6 F= -.33589648E+04 E0= -.33589648E+04  d E =-.335896E+04  mag=    -0.0000
   7 F= -.33589701E+04 E0= -.33589701E+04  d E =-.335897E+04  mag=    -0.0000
   8 F= -.33589688E+04 E0= -.33589688E+04  d E =-.335897E+04  mag=    -0.0000
   9 F= -.33589702E+04 E0= -.33589702E+04  d E =-.335897E+04  mag=    -0.0000
   1 F= -.33589696E+04 E0= -.33589696E+04  d E =-.609219E-14  mag=    -0.0000
   1 F= -.33589538E+04 E0= -.33589538E+04  d E =-.183743E-15  mag=     0.0007
   1 F= -.33589685E+04 E0= -.33589685E+04  d E =-.585304E-15  mag=    -0.0000

  free  energy   TOTEN  =     -3358.96848995 eV
  energy  without entropy=    -3358.96848995  energy(sigma->0) =    -3358.96848995
```

The difference from the perfect cell is −3358.9685 − (−3369.7291) = 10.761 eV. So the formation energy changes by (10.761) − (10.766) = −0.01 eV. The relaxation took 126 min of wall time on 60 CPU cores.

The tables and diagrams keep the smaller cell's energies, so that all the defects are treated alike.

### Equilibrium

A charge state's concentration is its sites per cm³ times exp(−E_f/kT), held below the number of sites, which a defect's charges share, and the Fermi level is where all charges cancel. Different defects don't compete for a site. Only the chosen site and its equivalents are counted. The entropy of vibrations and of spins is left out, as are clusters of defects. Free carriers follow Boltzmann's statistics in one parabolic valley, whose mass comes from the curvatures along x, y and z at the band's very edge. Those are taken from the calculation that relaxed the crystal with no Hubbard term and parallel spins. In a band this undercounts the states, and so the carriers, if there are several valleys, other bands near the edge, or a heavy direction between the axes. For holes the inverse masses along x, y and z are 0.026, 0.084 and 0.451, so the mass is (1² × 38.46 × 11.90 × 2.22)^(1/3) = 10.05, where the first factor is the edge's degeneracy. For electrons the inverse masses along x, y and z are 0.105, 0.178 and 0.661, so the mass is (1² × 9.52 × 5.62 × 1.51)^(1/3) = 4.33, where the first factor is the edge's degeneracy. A band then offers 2(2πmkT/h²)^(3/2) states, which at 600 K is 2.3×10²¹ cm⁻³ for holes and 6.4×10²⁰ cm⁻³ for electrons. The temperatures are chosen to show the trend, and aren't a recipe for growth. The crystal may not survive the higher ones.

#### Br-rich

|  | 450 K | 600 K | 750 K | 900 K | E_f at 600 K (eV) |
|---|---|---|---|---|---|
| Fermi level (eV) | 0.29 | 0.30 | 0.31 | 0.32 |  |
| Br-on-I antisite at 0 (cm⁻³) | 2.5×10²¹ | 2.4×10²¹ | 2.3×10²¹ | 2.2×10²¹ | −0.15 |
| Cu-on-Zn antisite at 0 (cm⁻³) | 2.4×10¹⁹ | 7.5×10¹⁹ | 1.5×10²⁰ | 2.2×10²⁰ | 0.18 |
| Cu-on-Cr antisite at −1 (cm⁻³) | 1.0×10¹⁸ | 8.5×10¹⁸ | 3.1×10¹⁹ | 7.3×10¹⁹ | 0.29 |
| Br-on-I antisite at +1 (cm⁻³) | 1.6×10¹⁷ | 1.4×10¹⁸ | 5.2×10¹⁸ | 1.2×10¹⁹ | 0.23 |
| I-on-Br antisite at 0 (cm⁻³) | 1.9×10¹⁶ | 3.6×10¹⁷ | 2.1×10¹⁸ | 6.9×10¹⁸ | 0.46 |
| Cu-on-Zn antisite at −1 (cm⁻³) | 3.9×10¹⁵ | 1.3×10¹⁷ | 1.0×10¹⁸ | 4.2×10¹⁸ | 0.51 |
| Zn-on-Cu antisite at 0 (cm⁻³) | 4.1×10¹⁴ | 2.0×10¹⁶ | 2.1×10¹⁷ | 1.0×10¹⁸ | 0.61 |
| Zn-on-Cr antisite at −1 (cm⁻³) | 3.5×10¹⁴ | 1.8×10¹⁶ | 2.0×10¹⁷ | 9.8×10¹⁷ | 0.58 |
| Cu interstitial at +1 (cm⁻³) | 3.1×10¹¹ | 7.9×10¹³ | 2.1×10¹⁵ | 1.9×10¹⁶ | 0.89 |
| Zn-on-Cu antisite at +1 (cm⁻³) | 2.5×10¹¹ | 6.7×10¹³ | 1.9×10¹⁵ | 1.7×10¹⁶ | 0.90 |
| Cr-on-Cu antisite at +1 (cm⁻³) | 2.1×10¹⁰ | 1.1×10¹³ | 4.3×10¹⁴ | 4.9×10¹⁵ | 1.00 |
| Cr-on-Cu antisite at 0 (cm⁻³) | 3.3×10⁹ | 3.1×10¹² | 1.9×10¹⁴ | 2.9×10¹⁵ | 1.06 |
| I vacancy at 0 (cm⁻³) | 1.4×10⁹ | 1.7×10¹² | 1.1×10¹⁴ | 1.9×10¹⁵ | 1.09 |
| Cr-on-Zn antisite at 0 (cm⁻³) | 2.6×10⁷ | 8.1×10¹⁰ | 1.0×10¹³ | 2.5×10¹⁴ | 1.25 |
| Free holes (cm⁻³) | 8.7×10¹⁷ | 7.2×10¹⁸ | 2.7×10¹⁹ | 6.8×10¹⁹ |  |
| Free electrons (cm⁻³) | 3.8×10¹⁴ | 2.3×10¹⁶ | 2.9×10¹⁷ | 1.7×10¹⁸ |  |
| Fermi level after cooling to 300 K (eV) | 0.18 | 0.12 | 0.09 | 0.06 |  |
| Free holes after cooling (cm⁻³) | 9.2×10¹⁷ | 7.7×10¹⁸ | 2.8×10¹⁹ | 6.7×10¹⁹ |  |
| Free electrons after cooling (cm⁻³) | 2.5×10⁹ | 3.0×10⁸ | 8.2×10⁷ | 3.4×10⁷ |  |

The neutrality was solved again 300 times, with each formation energy drawn independently from its error bar. The middle 68% of those put the Fermi level at 600 K at 0.19 to 0.39 eV and the Br-on-I antisite at 0 at 2.3×10²¹ to 2.4×10²¹ cm⁻³, and after cooling gave 1.5×10¹⁷ to 3.9×10¹⁹ free holes and 5.9×10⁷ to 1.5×10¹⁰ free electrons per cm³.

When Br-rich, the Br-on-I antisite at 0 fills 95% of the sites equivalent to its own at 600 K, which is beyond the dilute limit, so the figures only show that such disorder is easy.

#### Br-poor

|  | 450 K | 600 K | 750 K | 900 K | E_f at 600 K (eV) |
|---|---|---|---|---|---|
| Fermi level (eV) | 0.44 | 0.45 | 0.45 | 0.46 |  |
| Br-on-I antisite at 0 (cm⁻³) | 1.4×10²¹ | 1.3×10²¹ | 1.3×10²¹ | 1.3×10²¹ | −0.01 |
| I-on-Br antisite at 0 (cm⁻³) | 7.8×10¹⁷ | 5.8×10¹⁸ | 2.0×10¹⁹ | 4.3×10¹⁹ | 0.31 |
| Zn-on-Cu antisite at 0 (cm⁻³) | 7.0×10¹⁷ | 5.4×10¹⁸ | 1.8×10¹⁹ | 4.1×10¹⁹ | 0.32 |
| Cu-on-Zn antisite at 0 (cm⁻³) | 1.4×10¹⁶ | 2.9×10¹⁷ | 1.8×10¹⁸ | 5.9×10¹⁸ | 0.47 |
| Br-on-I antisite at +1 (cm⁻³) | 1.8×10¹⁵ | 4.6×10¹⁶ | 3.3×10¹⁷ | 1.2×10¹⁸ | 0.52 |
| Cu-on-Cr antisite at −1 (cm⁻³) | 7.1×10¹⁴ | 3.5×10¹⁶ | 3.6×10¹⁷ | 1.7×10¹⁸ | 0.58 |
| Zn-on-Cr antisite at −1 (cm⁻³) | 4.2×10¹⁴ | 2.0×10¹⁶ | 2.0×10¹⁷ | 9.1×10¹⁷ | 0.57 |
| Cr-on-Cu antisite at 0 (cm⁻³) | 2.3×10¹⁴ | 1.3×10¹⁶ | 1.5×10¹⁷ | 7.5×10¹⁷ | 0.63 |
| Cu-on-Zn antisite at −1 (cm⁻³) | 1.1×10¹⁴ | 8.7×10¹⁵ | 1.2×10¹⁷ | 6.6×10¹⁷ | 0.65 |
| Cr-on-Cu antisite at +1 (cm⁻³) | 3.1×10¹³ | 2.6×10¹⁵ | 3.7×10¹⁶ | 2.2×10¹⁷ | 0.71 |
| Zn-on-Cu antisite at +1 (cm⁻³) | 8.8×10¹² | 1.0×10¹⁵ | 1.7×10¹⁶ | 1.2×10¹⁷ | 0.76 |
| Cu interstitial at +1 (cm⁻³) | 6.4×10⁹ | 4.5×10¹² | 2.3×10¹⁴ | 3.2×10¹⁵ | 1.04 |
| I vacancy at 0 (cm⁻³) | 1.4×10⁹ | 1.7×10¹² | 1.1×10¹⁴ | 1.9×10¹⁵ | 1.09 |
| Cr-on-Zn antisite at 0 (cm⁻³) | 1.1×10⁹ | 1.3×10¹² | 9.4×10¹³ | 1.6×10¹⁵ | 1.11 |
| Free holes (cm⁻³) | 1.8×10¹⁶ | 4.1×10¹⁷ | 2.9×10¹⁸ | 1.2×10¹⁹ |  |
| Free electrons (cm⁻³) | 1.9×10¹⁶ | 4.0×10¹⁷ | 2.7×10¹⁸ | 9.9×10¹⁸ |  |
| Fermi level after cooling to 300 K (eV) | 0.35 | 0.26 | 0.20 | 0.16 |  |
| Free holes after cooling (cm⁻³) | 9.2×10¹⁴ | 3.7×10¹⁶ | 3.4×10¹⁷ | 1.4×10¹⁸ |  |
| Free electrons after cooling (cm⁻³) | 2.5×10¹² | 6.2×10¹⁰ | 6.8×10⁹ | 1.6×10⁹ |  |

The neutrality was solved again 300 times, with each formation energy drawn independently from its error bar. The middle 68% of those put the Fermi level at 600 K at 0.40 to 0.46 eV and the Br-on-I antisite at 0 at 1.2×10²¹ to 1.5×10²¹ cm⁻³, and after cooling gave 2.6×10¹⁵ to 5.2×10¹⁷ free holes and 4.4×10⁹ to 9.0×10¹¹ free electrons per cm³.

When Br-poor, the Br-on-I antisite at 0 fills 54% of the sites equivalent to its own at 600 K, which is beyond the dilute limit, so the figures only show that such disorder is easy.

In cooling, each kind of defect keeps the number that it had when hot, and only its charge changes.

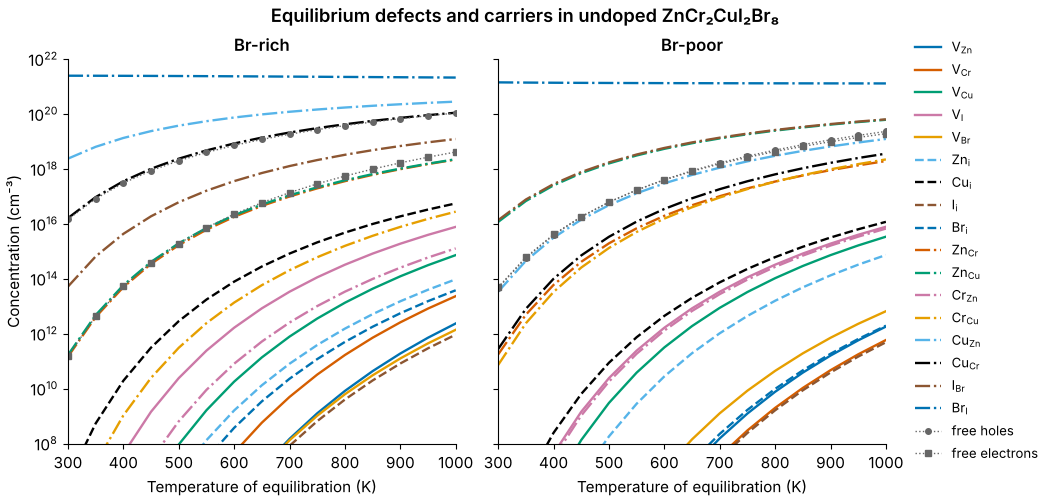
The concentrations of defects, summed over their charge states, and of carriers, if the crystal reaches equilibrium at each temperature. The formation energies and chemical potentials are those at 0 K. Two defects that compensate each other have nearly the same curve, so one can hide the other. What stays below the axis is left out.

#### With the masses of the whole bands

The calculation of the carriers' transport fitted the whole of its own r²SCAN+U bands, and gave density-of-states masses at 300 K of 4.91 for holes and 5.44 for electrons. Such masses change with the temperature, but held at those values they make 2(2πmkT/h²)^(3/2) at 600 K 7.7×10²⁰ and 9.0×10²⁰ cm⁻³. Solving the neutrality again with them shows how much the masses matter.

| Condition | Fermi level at 600 K (eV) | Free holes (cm⁻³) | Free electrons (cm⁻³) | Holes after cooling (cm⁻³) | Electrons after cooling (cm⁻³) |
|---|---|---|---|---|---|
| Br-rich | 0.28 | 3.7×10¹⁸ | 2.1×10¹⁶ | 4.3×10¹⁸ | 2.6×10⁸ |
| Br-poor | 0.41 | 2.5×10¹⁷ | 3.1×10¹⁷ | 1.1×10¹⁶ | 1.0×10¹¹ |

Everything else here keeps the masses at the edges.

### Limits on doping

Doping moves the Fermi level towards a band, which makes the defects of opposite sign cheaper, and it stops where one of them costs nothing. Each limit is taken at the point of the chemical potentials' region that favours it most, which a linear programme finds, and which can lie between corners. For p-type doping that is Δμ = −1.96 eV for Zn, −4.23 eV for Cr, −0.43 eV for Cu, 0.05 eV for I and −0.46 eV for Br. For n-type doping that is Δμ = −1.96 eV for Zn, −4.23 eV for Cr, −0.43 eV for Cu, 0.05 eV for I and −0.46 eV for Br. No native donor forbids p-type doping under the best conditions: the first, the Br-on-I antisite at +1, would cost nothing only with the Fermi level 0.08 eV inside the band. No native acceptor forbids n-type doping under the best conditions: the first, the Zn-on-Cr antisite at −1, would cost nothing only with the Fermi level 0.19 eV inside the band. This says nothing of whether a suitable dopant exists.

### Limits

The supercell has 112 atoms. In 224 atoms the energy changed by −0.01 eV for the Cu-on-Zn antisite at 0, −0.20 eV for the I-on-Br antisite at 0 and −0.01 eV for the Br-on-I antisite at 0. Each kind was calculated on one site, from one start for each charge, except for the few that were started again, where the lowest corrected formation energy counts. Clusters and impurities are left out, so the commonest defect is only that among defects of single atoms. The diagrams, the sets and the equilibrium lack the Cr interstitial at +1, for which no run reached a usable energy. In 3 of the states that count the energy had nearly stopped falling, but a force of over 0.1 eV/Å was left. The Cr interstitial has no usable state. The error bars cover the k-points, the charge correction and the unfinished relaxation, and leave out the cell's size, the functional and any lower minimum that no start found. The gap of 0.83 eV is that of r²SCAN+rVV10+U, against 1.41 eV in HSE06, and the free carriers and doping limits depend on it. Charges beyond those listed weren't tried. Semilocal DFT tends to bind holes on anions too weakly. Self-trapping wasn't tried. In so narrow a gap a defect's own level is hard to tell from a band's, so a state that was counted as the one may be the other. The filling of the shells with U wasn't controlled, so part of an energy's change with k may be a change of filling. Spin–orbit coupling is left out. The balance between an ion's charges, and so the levels and chemical potentials, depends on U. Only one of the polymorph's orderings was used, and it stands for orderings with 14% of the weight at 300 K. The ions' moments start with 4 Cr + 2 Cu up and 4 Cr + 2 Cu down in the cell of 56 atoms, an order taken from the study of its magnetism. A Hubbard term is added, with U − J = 2.2 eV on the d shell of Cr (fitted so that the shell has HSE06's moment), in the crystal and in every phase that holds that element.



## Optical transitions of the defects in polymorph F2 of ZnCr₂CuI₂Br₈

Light moves an electron faster than the atoms can follow. So a defect absorbs at its level's distance from a band plus the energy by which its new charge then relaxes, and emits at that distance less the relaxation of its old one. Each of those relaxation energies needs one charge calculated with the atoms where the other charge had left them.

The supercell of 112 atoms, the settings of VASP's r²SCAN+rVV10+U, the formation energy and the crystal's chemical potentials are those of the native point defects. There the perfect cell's energy was −1684.8980 eV (for the second sampling −1684.9531 stands in, from the defects' median shift), and the band edges gave E_v = 1.574 eV and a gap of 0.83 eV.

In such a cell the atoms screen the old charge q′, and only the electrons screen the new one, q. A unit charge's images cost 0.2879 eV with the electronic permittivity (the mean over directions of the one that DFT gave for the dielectric response, with principal values of 4.68, 4.68 and 4.68) and 0.2100 eV with the static one, so the relaxed atoms hold a charge p = −q′(1 − 0.2100/0.2879). After Gake, Kumagai, Freysoldt and Oba, the correction is then the old charge's own, less 0.2879(q′ + p)², plus 0.2879(q + p)², less (q + p)C + (q − q′)C′. C is the constant by which the sudden change of potential at the far atoms differs from a point charge's, and C′ is the old charge's such constant, from its table. That point charge is put on the atom with the largest share of the orbital, if that is over a quarter, and otherwise on the defect. A transition's error bar has those two constants' scatter and the two states' change with k. Levels in the gap were taken with common defects first. The list needn't be complete, and some of its defects may be rare.

### The Cu-on-Zn antisite (0/−1)

Among the native defects, the two relaxed states gave these values.

| State | E_defect − E_perfect (eV) | Far atoms' constant (V) | E_corr (eV) | E_f against the pure elements, at E_F = 0 (eV) |
|---|---|---|---|---|
| Cu-on-Zn antisite at 0 | 0.016 | 0.000 | 0.000 | 2.00 |
| Cu-on-Zn antisite at −1 | 2.052 | −0.046 | 0.164 | 2.62 |

At charge 0, with the atoms of charge −1, VASP ended with these iterations and levels, in eV.

```
       N       E                     dE             d eps       ncg     rms          rms(c)
...
DAV:  25    -0.168475184611E+04   -0.25361E-02   -0.90261E-03  3032   0.368E-01    0.779E-01
DAV:  26    -0.168475292558E+04   -0.10795E-02   -0.37643E-03  2392   0.641E-01    0.525E-01
DAV:  27    -0.168475340132E+04   -0.47574E-03   -0.11436E-02  3056   0.683E-01    0.735E-01
DAV:  28    -0.168475360778E+04   -0.20646E-03   -0.70093E-03  2960   0.623E-01    0.434E-01
DAV:  29    -0.168475514857E+04   -0.15408E-02   -0.37924E-03  2720   0.384E-01    0.422E-01
DAV:  30    -0.168475492704E+04    0.22153E-03   -0.13663E-03  1320   0.234E-01
   1 F= -.16847549E+04 E0= -.16847541E+04  d E =-.169650E-02  mag=     1.0000

  free  energy   TOTEN  =     -1684.75492704 eV
  energy  without entropy=    -1684.75323054  energy(sigma->0) =    -1684.75407879

 spin component 1
 k-point     1 :       0.2300    0.1870    0.2080
  band No.  band energies     occupation
    479       1.1540      1.00000
    480       1.2225      1.00000
    481       1.5157      1.00000
    482       1.5289      1.00000
    483       1.5484      1.00000
    484       1.5664      1.00000
    485       2.3146      0.00000
    486       2.3357      0.00000
    487       2.3500      0.00000
    488       2.4000      0.00000
    489       3.0441      0.00000
    490       3.0605      0.00000
 spin component 2
 k-point     1 :       0.2300    0.1870    0.2080
  band No.  band energies     occupation
    478       1.2023      1.00000
    479       1.3037      1.00000
    480       1.4926      1.00000
    481       1.5159      1.00000
    482       1.5442      0.99920
    483       1.5610      0.97532
    484       1.6164      0.02548
    485       2.3756      0.00000
    486       2.3987      0.00000
    487       2.4280      0.00000
    488       2.4449      0.00000
    489       3.0239      0.00000
```

This single point took 8 min of wall time on 16 CPU cores. Its potentials at the atoms were these, and are compared with those of the old charge's relaxed cell. Its atoms are Cr 1 to 16, Cu 17 to 25, Zn 26 to 32, Br 33 to 96 and I 97 to 112.

```
       1-159.9893       2-160.2379       3-159.9780       4-160.3224       5-159.9869
       6-160.1494       7-159.9865       8-160.3112       9-159.9855      10-160.2381
      11-159.9806      12-160.2445      13-159.9688      14-160.2505      15-159.9787
      16-160.3080      17 -74.5325      18 -74.5327      19 -74.2472      20 -74.4407
      21 -74.4451      22 -74.4716      23 -74.4962      24 -74.4780      25 -74.4436
      26 -42.3502      27 -42.3698      28 -42.3052      29 -42.4090      30 -42.4004
      31 -42.3788      32 -42.3959      33 -68.1599      34 -67.9077      35 -67.9631
      36 -68.1865      37 -68.1476      38 -68.2339      39 -68.0878      40 -67.9736
      41 -68.2234      42 -68.2273      43 -68.2384      44 -68.2289      45 -68.0207
      46 -68.2352      47 -68.2260      48 -68.2151      49 -68.1085      50 -67.9066
      51 -68.0624      52 -68.2446      53 -68.1446      54 -68.2621      55 -68.1063
      56 -67.8850      57 -68.0368      58 -68.1797      59 -68.1817      60 -68.2413
      61 -67.9748      62 -68.2155      63 -68.2070      64 -68.2187      65 -68.1632
      66 -67.9507      67 -68.1087      68 -68.2928      69 -68.1475      70 -68.2417
      71 -68.0881      72 -67.9449      73 -68.0799      74 -68.2104      75 -68.1247
      76 -68.2875      77 -68.0885      78 -68.2979      79 -68.1874      80 -68.2076
      81 -68.1262      82 -67.9172      83 -68.0891      84 -68.2701      85 -68.1280
      86 -68.2725      87 -68.1039      88 -67.9054      89 -68.0598      90 -68.1878
      91 -68.1813      92 -68.2272      93 -68.0277      94 -68.3079      95 -68.0996
      96 -68.2245      97 -98.4248      98 -98.4218      99 -98.4217     100 -98.4908
     101 -98.3861     102 -98.4191     103 -98.4860     104 -98.4837     105 -98.4695
     106 -98.4226     107 -98.4582     108 -98.4779     109 -98.3834     110 -98.4590
     111 -98.4672     112 -98.4473
```

Here p = 0.271, and C = 0.067 V with a scatter of 0.053 V, so the correction is 0.164 − 0.2879 × (−0.729)² + 0.2879 × (0.271)² − (0.271)(0.067) − (+1)(−0.046) = +0.060 eV. Charge 0 then relaxes by (−1684.7541 + (0.060)) − (−1684.8821 + (0.000)) = 0.19 eV.

At charge −1, with the atoms of charge 0, VASP ended with these iterations and levels, in eV.

```
       N       E                     dE             d eps       ncg     rms          rms(c)
DAV:   1    -0.168281306811E+04   -0.16828E+04   -0.16842E-02  1328   0.491E-01    0.765E-01
DAV:   2    -0.168281269452E+04    0.37359E-03   -0.32369E-03  1192   0.147E-01    0.367E-01
DAV:   3    -0.168281282309E+04   -0.12858E-03   -0.10907E-03  1064   0.962E-02
   1 F= -.16828128E+04 E0= -.16828101E+04  d E =-.552783E-02  mag=    -0.0000

  free  energy   TOTEN  =     -1682.81282309 eV
  energy  without entropy=    -1682.80729526  energy(sigma->0) =    -1682.81005918

 spin component 1
 k-point     1 :       0.2300    0.1870    0.2080
  band No.  band energies     occupation
    479       1.5245      1.00000
    480       1.5632      1.00000
    481       1.7706      1.00000
    482       1.9030      1.00000
    483       2.0016      1.00000
    484       2.3753      0.88619
    485       2.4096      0.11079
    486       2.4312      0.00302
    487       2.4580      0.00000
    488       2.5252      0.00000
    489       3.0374      0.00000
    490       3.0584      0.00000
 spin component 2
 k-point     1 :       0.2300    0.1870    0.2080
  band No.  band energies     occupation
    479       1.5839      1.00000
    480       1.6011      1.00000
    481       1.6572      1.00000
    482       1.8856      1.00000
    483       1.9213      1.00000
    484       2.0395      1.00000
    485       2.3702      0.00000
    486       2.4027      0.00000
    487       2.4339      0.00000
    488       2.6174      0.00000
    489       2.9293      0.00000
    490       2.9636      0.00000
```

This single point took 85 min of wall time on 16 CPU cores. Its potentials at the atoms were these, and are compared with those of the old charge's relaxed cell. Its atoms are Cr 1 to 16, Cu 17 to 25, Zn 26 to 32, Br 33 to 96 and I 97 to 112.

```
       1-159.9238       2-160.3052       3-159.9271       4-160.3224       5-160.0142
       6-159.9224       7-159.9718       8-160.3957       9-159.9710      10-160.2771
      11-160.0213      12-160.0616      13-160.0397      14-160.2716      15-160.0110
      16-160.4145      17 -74.2035      18 -74.3684      19 -72.8704      20 -74.3195
      21 -74.4321      22 -74.4685      23 -74.2990      24 -74.3519      25 -74.4816
      26 -42.4298      27 -42.4777      28 -42.3199      29 -42.4262      30 -42.4887
      31 -42.4910      32 -42.4352      33 -68.1763      34 -67.7216      35 -67.9541
      36 -67.7246      37 -68.1522      38 -68.3125      39 -68.1817      40 -67.9241
      41 -67.4985      42 -68.2250      43 -68.2218      44 -68.1661      45 -67.9691
      46 -68.3063      47 -68.3086      48 -68.2902      49 -68.2211      50 -67.9561
      51 -68.1628      52 -68.3408      53 -68.1689      54 -68.1482      55 -67.5415
      56 -67.8227      57 -68.0588      58 -68.2860      59 -68.3222      60 -68.3472
      61 -68.0260      62 -68.1632      63 -68.2329      64 -68.2342      65 -68.1569
      66 -67.9417      67 -68.1368      68 -68.3128      69 -68.1848      70 -68.3519
      71 -68.1907      72 -67.9224      73 -68.0713      74 -68.0806      75 -67.6747
      76 -68.2596      77 -68.0561      78 -68.3512      79 -68.3055      80 -68.2594
      81 -68.2024      82 -67.9424      83 -68.2191      84 -68.3480      85 -68.2211
      86 -68.2971      87 -68.1330      88 -67.9701      89 -68.0898      90 -68.3035
      91 -68.3188      92 -68.3454      93 -68.0828      94 -68.2868      95 -68.1050
      96 -68.1351      97 -98.3731      98 -98.2797      99 -98.2943     100 -98.3786
     101 -98.4208     102 -98.3856     103 -98.4259     104 -98.4484     105 -98.3252
     106 -98.4339     107 -98.4918     108 -98.4212     109 -98.4533     110 -98.3849
     111 -98.4312     112 -98.4990
```

Here p = 0.000, and C = −0.071 V with a scatter of 0.062 V, so the correction is 0.000 − 0.2879 × (0.000)² + 0.2879 × (−1.000)² − (−1.000)(−0.071) − (−1)(0.000) = +0.217 eV. Charge −1 then relaxes by (−1682.8101 + (0.217)) − (−1682.8460 + (0.164)) = 0.09 eV.

The level is the difference of the two formation energies, 2.62 − (2.00) = 0.63 eV above the valence band. Between the two relaxed structures the atoms move by ΔQ = √(Σ m Δr²) = 3.98 amu^½ Å, and the furthest by 0.13 Å. ΔQ counts only the supercell's atoms, so the frequency takes the relaxation energies E′ before any correction, 0.128 eV at charge 0 and 0.036 eV at −1. Taking that one coordinate as harmonic, ħω = ħ√(2E′)/ΔQ is then 8.2 and 4.4 meV. The Huang–Rhys factors, the corrected energies over those, are 22.8 and 20.2. An emission band's width is √(8 ln 2) S_g ħω_g √(coth(ħω_e/2kT)/S_e), where g is the state that it ends in and e the one that it starts from.

| The carrier comes from or goes to the | Zero-phonon line (eV) | Absorption (eV) | Emission (eV) | Width at 300 K (eV) |
|---|---|---|---|---|
| conduction band | 0.83 − 0.63 = 0.20 | 0.20 + 0.19 = 0.39 ± 0.05 | 0.20 − 0.09 = 0.11 ± 0.07 | 0.11 |
| valence band | 0.63 | 0.63 + 0.09 = 0.71 ± 0.07 | 0.63 − 0.19 = 0.44 ± 0.05 | 0.34 |

### The Zn-on-Cu antisite (+1/0)

Among the native defects, the two relaxed states gave these values.

| State | E_defect − E_perfect (eV) | Far atoms' constant (V) | E_corr (eV) | E_f against the pure elements, at E_F = 0 (eV) |
|---|---|---|---|---|
| Zn-on-Cu antisite at +1 | −0.943 | 0.072 | 0.138 | −1.21 |
| Zn-on-Cu antisite at 0 | 0.770 | 0.000 | 0.000 | −1.21 |

At charge +1, with the atoms of charge 0, VASP ended with these iterations and levels, in eV.

```
       N       E                     dE             d eps       ncg     rms          rms(c)
...
DAV:  25    -0.168579032410E+04   -0.15171E-02   -0.14236E-02  2736   0.599E-01    0.641E-01
DAV:  26    -0.168579003015E+04    0.29395E-03   -0.54455E-03  2728   0.265E-01    0.494E-01
DAV:  27    -0.168579039427E+04   -0.36413E-03   -0.89877E-04  1320   0.131E-01    0.411E-01
DAV:  28    -0.168579100001E+04   -0.60574E-03   -0.75254E-03  2392   0.370E-01    0.218E-01
DAV:  29    -0.168579134003E+04   -0.34002E-03   -0.40424E-03  2584   0.188E-01    0.156E-01
DAV:  30    -0.168579131279E+04    0.27238E-04   -0.85939E-04  1120   0.152E-01
   1 F= -.16857913E+04 E0= -.16857838E+04  d E =-.150825E-01  mag=    -0.3389

  free  energy   TOTEN  =     -1685.79131279 eV
  energy  without entropy=    -1685.77623026  energy(sigma->0) =    -1685.78377152

 spin component 1
 k-point     1 :       0.2300    0.1870    0.2080
  band No.  band energies     occupation
    479       1.0717      1.00000
    480       1.1188      1.00000
    481       1.1433      1.00000
    482       1.4894      0.99978
    483       1.5050      0.99203
    484       1.5260      0.82140
    485       2.0541      0.00000
    486       2.2486      0.00000
    487       2.2760      0.00000
    488       2.3108      0.00000
    489       3.0060      0.00000
    490       3.0324      0.00000
 spin component 2
 k-point     1 :       0.2300    0.1870    0.2080
  band No.  band energies     occupation
    479       1.0855      1.00000
    480       1.1162      1.00000
    481       1.1519      1.00000
    482       1.4971      0.99850
    483       1.5128      0.96828
    484       1.5290      0.76156
    485       1.5405      0.45846
    486       2.2923      0.00000
    487       2.3616      0.00000
    488       2.3675      0.00000
    489       3.0411      0.00000
    490       3.0623      0.00000
```

This single point took 10 min of wall time on 16 CPU cores. Its potentials at the atoms were these, and are compared with those of the old charge's relaxed cell. Its atoms are Cr 1 to 16, Cu 17 to 23, Zn 24 to 32, Br 33 to 96 and I 97 to 112.

```
       1-160.0812       2-160.2735       3-160.0122       4-160.2968       5-159.9684
       6-160.3117       7-160.0099       8-160.2933       9-160.0056      10-160.2529
      11-160.0003      12-160.3396      13-159.9983      14-160.2522      15-159.9828
      16-160.2986      17 -74.5471      18 -74.5233      19 -74.4840      20 -74.5184
      21 -74.7488      22 -74.5431      23 -74.5320      24 -42.4736      25 -42.4711
      26 -42.4248      27 -42.3826      28 -42.3925      29 -42.3884      30 -42.4113
      31 -42.3747      32 -42.3851      33 -68.1919      34 -67.9467      35 -68.1161
      36 -68.5868      37 -68.1383      38 -68.2200      39 -68.0998      40 -67.9876
      41 -68.0191      42 -68.1937      43 -68.1889      44 -68.2771      45 -68.1649
      46 -68.2977      47 -68.1859      48 -68.2051      49 -68.1236      50 -67.9652
      51 -68.0882      52 -68.3034      53 -68.1575      54 -68.2576      55 -68.1416
      56 -67.9484      57 -68.0864      58 -68.1857      59 -68.1914      60 -68.2163
      61 -68.0794      62 -68.2967      63 -68.1895      64 -68.1782      65 -68.1505
      66 -67.9491      67 -68.0815      68 -68.2807      69 -68.1825      70 -68.2301
      71 -68.0793      72 -68.0719      73 -68.0997      74 -68.2377      75 -68.2738
      76 -68.2185      77 -68.2369      78 -68.3132      79 -68.2067      80 -68.1811
      81 -68.1573      82 -67.9694      83 -68.0807      84 -68.2718      85 -68.1257
      86 -68.2128      87 -68.0878      88 -67.9614      89 -68.0879      90 -68.1780
      91 -68.1891      92 -68.2203      93 -68.1136      94 -68.2839      95 -68.2187
      96 -68.2153      97 -98.5170      98 -98.2588      99 -98.2882     100 -98.7546
     101 -98.4156     102 -98.4736     103 -98.5532     104 -98.4704     105 -98.6998
     106 -98.4344     107 -98.4913     108 -98.5550     109 -98.4816     110 -98.5058
     111 -98.5257     112 -98.5395
```

Here p = 0.000, and C = 0.115 V with a scatter of 0.080 V, so the correction is 0.000 − 0.2879 × (0.000)² + 0.2879 × (1.000)² − (1.000)(0.115) − (+1)(0.000) = +0.173 eV. Charge +1 then relaxes by (−1685.7838 + (0.173)) − (−1685.8406 + (0.138)) = 0.09 eV. At these atoms the hole is spread widely enough to count as a band's, so the defect's own relaxation energy may be larger than this.

At charge 0, with the atoms of charge +1, VASP ended with these iterations and levels, in eV.

```
       N       E                     dE             d eps       ncg     rms          rms(c)
...
DAV:  16    -0.168392807583E+04   -0.97362E-02   -0.23395E-02  3392   0.598E-01    0.455E-01
DAV:  17    -0.168393229072E+04   -0.42149E-02   -0.11370E-02  3088   0.264E-01    0.273E-01
DAV:  18    -0.168393321526E+04   -0.92454E-03   -0.38490E-03  2712   0.186E-01    0.198E-01
DAV:  19    -0.168393467283E+04   -0.14576E-02   -0.29939E-03  2528   0.249E-01    0.114E-01
DAV:  20    -0.168393497703E+04   -0.30421E-03   -0.14276E-03  1840   0.116E-01    0.828E-02
DAV:  21    -0.168393519950E+04   -0.22247E-03   -0.41173E-04  1112   0.900E-02
   1 F= -.16839352E+04 E0= -.16839352E+04  d E =-.290685E-13  mag=     1.0000

  free  energy   TOTEN  =     -1683.93519950 eV
  energy  without entropy=    -1683.93519950  energy(sigma->0) =    -1683.93519950

 spin component 1
 k-point     1 :       0.2300    0.1870    0.2080
  band No.  band energies     occupation
    480       1.1785      1.00000
    481       1.2749      1.00000
    482       1.4391      1.00000
    483       1.5481      1.00000
    484       1.5896      1.00000
    485       2.0882      1.00000
    486       2.3220      0.00000
    487       2.3845      0.00000
    488       2.4298      0.00000
    489       2.9967      0.00000
    490       3.0277      0.00000
    491       3.0545      0.00000
 spin component 2
 k-point     1 :       0.2300    0.1870    0.2080
  band No.  band energies     occupation
    479       1.1980      1.00000
    480       1.2403      1.00000
    481       1.4448      1.00000
    482       1.4676      1.00000
    483       1.5541      1.00000
    484       1.5789      1.00000
    485       2.3082      0.00000
    486       2.3738      0.00000
    487       2.4634      0.00000
    488       2.7970      0.00000
    489       3.0088      0.00000
    490       3.0233      0.00000
```

This single point took 8 min of wall time on 16 CPU cores. Its potentials at the atoms were these, and are compared with those of the old charge's relaxed cell. Its atoms are Cr 1 to 16, Cu 17 to 23, Zn 24 to 32, Br 33 to 96 and I 97 to 112.

```
       1-159.8833       2-160.2115       3-159.9080       4-160.3534       5-160.0486
       6-160.3832       7-160.0454       8-160.3270       9-159.9505      10-160.2862
      11-159.9524      12-160.3603      13-160.0669      14-160.2896      15-160.0742
      16-160.3422      17 -74.4067      18 -74.4890      19 -74.5150      20 -74.4098
      21 -74.2011      22 -74.5084      23 -74.4948      24 -42.3855      25 -42.4645
      26 -42.4905      27 -42.4249      28 -42.4793      29 -42.4060      30 -42.3539
      31 -42.4382      32 -42.4482      33 -68.1223      34 -68.0702      35 -68.1846
      36 -68.5691      37 -68.0809      38 -68.2425      39 -68.0736      40 -67.9195
      41 -67.8394      42 -68.1786      43 -68.2578      44 -68.2427      45 -68.1006
      46 -68.3408      47 -68.2286      48 -68.1924      49 -68.2206      50 -67.9464
      51 -68.1751      52 -68.2741      53 -68.2245      54 -68.3272      55 -68.2278
      56 -68.0318      57 -68.1073      58 -68.2596      59 -68.2460      60 -68.3057
      61 -68.1403      62 -68.3826      63 -68.2740      64 -68.2712      65 -68.1054
      66 -67.9058      67 -68.1415      68 -68.3473      69 -68.0940      70 -68.2637
      71 -68.1353      72 -67.7584      73 -67.9455      74 -68.2005      75 -68.2577
      76 -68.2722      77 -67.8203      78 -68.2180      79 -68.2722      80 -68.1602
      81 -68.2270      82 -67.9799      83 -68.1062      84 -68.3220      85 -68.2285
      86 -68.3010      87 -68.1428      88 -67.9656      89 -68.1119      90 -68.2569
      91 -68.2583      92 -68.2890      93 -68.1069      94 -68.3176      95 -68.2906
      96 -68.2760      97 -98.3731      98 -98.1480      99 -97.8742     100 -98.2150
     101 -98.4702     102 -98.4431     103 -98.5077     104 -98.5169     105 -98.2138
     106 -98.3723     107 -98.4162     108 -98.4110     109 -98.4454     110 -98.4626
     111 -98.4684     112 -98.4708
```

Here p = −0.271, and C = −0.038 V with a scatter of 0.050 V, so the correction is 0.138 − 0.2879 × (0.729)² + 0.2879 × (−0.271)² − (−0.271)(−0.038) − (−1)(0.072) = +0.068 eV. Charge 0 then relaxes by (−1683.9352 + (0.068)) − (−1684.1283 + (0.000)) = 0.26 eV. At these atoms the electron is spread widely enough to count as a band's, so the defect's own relaxation energy may be larger than this.

The level is the difference of the two formation energies, −1.21 − (−1.21) = 0.00 eV above the valence band. At charge +1 the hole is on a host Cu 7.3 Å away. A carrier spread out at the other charge's atoms, so the marked energies may be only bounds, with no band shape.

| The carrier comes from or goes to the | Zero-phonon line (eV) | Absorption (eV) | Emission (eV) | Width at 300 K (eV) |
|---|---|---|---|---|
| conduction band | 0.83 − 0.00 = 0.83 | 0.83 + 0.09 = 0.92 ± 0.09 or more | 0.83 − 0.26 = 0.57 ± 0.10 or less |  |
| valence band | 0.00 | 0.00 + 0.26 = 0.26 ± 0.10 or more | 0.00 − 0.09 = −0.09 ± 0.09 or less (so no light) |  |

### The Cr-on-Cu antisite (+1/0)

Among the native defects, the two relaxed states gave these values.

| State | E_defect − E_perfect (eV) | Far atoms' constant (V) | E_corr (eV) | E_f against the pure elements, at E_F = 0 (eV) |
|---|---|---|---|---|
| Cr-on-Cu antisite at +1 | −6.737 | −0.010 | 0.220 | −3.52 |
| Cr-on-Cu antisite at 0 | −4.582 | 0.000 | 0.000 | −3.16 |

At charge +1, with the atoms of charge 0, VASP ended with these iterations and levels, in eV.

```
       N       E                     dE             d eps       ncg     rms          rms(c)
...
DAV:  19    -0.169125705740E+04   -0.18884E-02   -0.23297E-02  3448   0.607E-01    0.748E-01
DAV:  20    -0.169125676647E+04    0.29093E-03   -0.84908E-03  2776   0.282E-01    0.463E-01
DAV:  21    -0.169125749212E+04   -0.72566E-03   -0.12935E-03  1632   0.138E-01    0.463E-01
DAV:  22    -0.169125816741E+04   -0.67528E-03   -0.73421E-03  3040   0.300E-01    0.219E-01
DAV:  23    -0.169125856639E+04   -0.39898E-03   -0.22814E-03  2016   0.192E-01    0.120E-01
DAV:  24    -0.169125876313E+04   -0.19674E-03   -0.84692E-04  1560   0.938E-02
   1 F= -.16912588E+04 E0= -.16912574E+04  d E =-.279027E-02  mag=     2.0000

  free  energy   TOTEN  =     -1691.25876313 eV
  energy  without entropy=    -1691.25597285  energy(sigma->0) =    -1691.25736799

 spin component 1
 k-point     1 :       0.2300    0.1870    0.2080
  band No.  band energies     occupation
    481       1.1703      1.00000
    482       1.2167      1.00000
    483       1.2555      1.00000
    484       1.5091      1.00000
    485       1.5564      1.00000
    486       1.6162      0.95270
    487       1.6635      0.04730
    488       2.3577      0.00000
    489       2.4527      0.00000
    490       2.4776      0.00000
    491       2.5090      0.00000
    492       3.0660      0.00000
 spin component 2
 k-point     1 :       0.2300    0.1870    0.2080
  band No.  band energies     occupation
    479       1.1403      1.00000
    480       1.1787      1.00000
    481       1.5012      1.00000
    482       1.5741      1.00000
    483       1.6199      1.00000
    484       1.6346      1.00000
    485       2.2693      0.00000
    486       2.3815      0.00000
    487       2.4124      0.00000
    488       2.9468      0.00000
    489       3.0290      0.00000
    490       3.0609      0.00000
```

This single point took 20 min of wall time on 16 CPU cores. Its potentials at the atoms were these, and are compared with those of the old charge's relaxed cell. Its atoms are Cr 1 to 17, Cu 18 to 24, Zn 25 to 32, Br 33 to 96 and I 97 to 112.

```
       1-159.8908       2-160.1303       3-160.0758       4-160.2610       5-159.6564
       6-159.9504       7-160.4428       8-159.9122       9-160.2502      10-159.9707
      11-160.2131      12-159.9355      13-160.2661      14-159.9119      15-160.2002
      16-159.8945      17-160.2565      18 -74.4871      19 -74.3689      20 -74.5070
      21 -74.4555      22 -74.4135      23 -74.4216      24 -74.4284      25 -42.6164
      26 -42.5607      27 -42.2904      28 -42.3960      29 -42.3174      30 -42.2908
      31 -42.3061      32 -42.3367      33 -68.0863      34 -68.2050      35 -68.1689
      36 -68.9579      37 -68.1506      38 -68.2224      39 -67.9876      40 -67.9330
      41 -68.3952      42 -68.1568      43 -68.1535      44 -68.1698      45 -68.5172
      46 -68.3348      47 -68.1291      48 -68.1542      49 -68.0764      50 -67.8139
      51 -68.1121      52 -68.1672      53 -68.0804      54 -68.1845      55 -68.2427
      56 -68.0827      57 -67.9803      58 -68.1189      59 -68.1299      60 -68.1822
      61 -68.0765      62 -68.3581      63 -68.1816      64 -68.1247      65 -68.1721
      66 -67.8996      67 -68.0196      68 -68.2302      69 -68.0658      70 -68.1677
      71 -68.0304      72 -67.7975      73 -67.9961      74 -68.1347      75 -68.2491
      76 -68.1989      77 -68.0013      78 -68.1682      79 -68.2171      80 -68.1638
      81 -68.0556      82 -67.8685      83 -67.9619      84 -68.2012      85 -68.0730
      86 -68.1667      87 -68.0221      88 -67.8995      89 -68.0011      90 -68.1410
      91 -68.1270      92 -68.1535      93 -68.0089      94 -68.2704      95 -68.1749
      96 -68.1330      97 -98.4085      98 -98.4595      99 -98.4778     100 -98.3123
     101 -98.4598     102 -98.3068     103 -98.4006     104 -98.5170     105 -98.3011
     106 -98.4012     107 -98.4479     108 -98.4639     109 -98.3902     110 -98.3408
     111 -98.3558     112 -98.4226
```

Here p = 0.000, and C = 0.071 V with a scatter of 0.067 V, so the correction is 0.000 − 0.2879 × (0.000)² + 0.2879 × (1.000)² − (1.000)(0.071) − (+1)(0.000) = +0.217 eV. Charge +1 then relaxes by (−1691.2574 + (0.217)) − (−1691.6347 + (0.220)) = 0.37 eV.

At charge 0, with the atoms of charge +1, VASP ended with these iterations and levels, in eV.

```
       N       E                     dE             d eps       ncg     rms          rms(c)
...
DAV:  23    -0.168911526519E+04   -0.15801E-02   -0.11050E-02  3048   0.808E-01    0.814E-01
DAV:  24    -0.168911574586E+04   -0.48067E-03   -0.89427E-03  2824   0.728E-01    0.119E+00
DAV:  25    -0.168911572867E+04    0.17189E-04   -0.95662E-03  2880   0.692E-01    0.516E-01
DAV:  26    -0.168911776009E+04   -0.20314E-02   -0.37590E-03  2848   0.291E-01    0.330E-01
DAV:  27    -0.168911825259E+04   -0.49251E-03   -0.91954E-04  1296   0.199E-01    0.248E-01
DAV:  28    -0.168911845471E+04   -0.20212E-03   -0.16783E-03  1928   0.163E-01
   1 F= -.16891185E+04 E0= -.16891160E+04  d E =-.497772E-02  mag=     5.0000

  free  energy   TOTEN  =     -1689.11845471 eV
  energy  without entropy=    -1689.11347699  energy(sigma->0) =    -1689.11596585

 spin component 1
 k-point     1 :       0.2300    0.1870    0.2080
  band No.  band energies     occupation
    483       1.3856      1.00000
    484       1.5488      1.00000
    485       1.6118      1.00000
    486       1.6854      1.00000
    487       1.7035      1.00000
    488       2.4991      0.89962
    489       2.5353      0.10038
    490       2.5827      0.00000
    491       2.6223      0.00000
    492       3.0053      0.00000
    493       3.0754      0.00000
    494       3.0886      0.00000
 spin component 2
 k-point     1 :       0.2300    0.1870    0.2080
  band No.  band energies     occupation
    478       1.1959      1.00000
    479       1.2317      1.00000
    480       1.2471      1.00000
    481       1.7398      1.00000
    482       1.8216      1.00000
    483       1.8841      1.00000
    484       2.4243      0.00000
    485       2.4305      0.00000
    486       2.5040      0.00000
    487       2.5736      0.00000
    488       2.9509      0.00000
    489       3.0134      0.00000
```

This single point took 28 min of wall time on 16 CPU cores. Its potentials at the atoms were these, and are compared with those of the old charge's relaxed cell. Its atoms are Cr 1 to 17, Cu 18 to 24, Zn 25 to 32, Br 33 to 96 and I 97 to 112.

```
       1-159.9678       2-160.2025       3-160.0152       4-160.2821       5-159.1890
       6-159.9539       7-160.3951       8-159.9012       9-160.2986      10-159.8787
      11-160.2227      12-159.9173      13-160.3449      14-159.9190      15-160.1899
      16-159.9635      17-160.3309      18 -73.8032      19 -74.3409      20 -74.3629
      21 -74.2600      22 -74.4502      23 -74.0893      24 -74.1275      25 -42.6549
      26 -42.6472      27 -42.3714      28 -42.4502      29 -42.3452      30 -42.3664
      31 -42.3513      32 -42.3243      33 -68.1381      34 -68.0826      35 -68.1965
      36 -68.7787      37 -68.1394      38 -68.2540      39 -68.0709      40 -67.7661
      41 -68.2068      42 -68.1451      43 -68.1798      44 -68.2542      45 -68.1374
      46 -68.3986      47 -68.1919      48 -68.1851      49 -68.1304      50 -67.8512
      51 -68.2309      52 -68.2532      53 -68.0993      54 -68.2647      55 -68.3150
      56 -67.9626      57 -67.9956      58 -68.1752      59 -68.2213      60 -68.2513
      61 -68.0469      62 -68.3764      63 -68.1811      64 -68.1803      65 -68.1192
      66 -67.8419      67 -68.0495      68 -68.2402      69 -68.1099      70 -68.2460
      71 -68.0762      72 -67.8470      73 -67.9371      74 -68.2126      75 -68.3908
      76 -68.2100      77 -68.0063      78 -68.2549      79 -68.3546      80 -68.1994
      81 -68.0890      82 -67.8236      83 -68.0719      84 -68.2269      85 -68.1323
      86 -68.2269      87 -68.0581      88 -67.7994      89 -67.9172      90 -68.1929
      91 -68.1943      92 -68.2169      93 -67.9116      94 -68.1935      95 -68.2652
      96 -68.1845      97 -98.1451      98 -98.2692      99 -98.3091     100 -98.3443
     101 -98.3509     102 -98.3214     103 -98.2817     104 -98.4131     105 -98.3399
     106 -98.2976     107 -98.3599     108 -98.2021     109 -98.2249     110 -98.2264
     111 -98.3440     112 -98.2542
```

Here p = −0.271, and C = −0.080 V with a scatter of 0.087 V, so the correction is 0.220 − 0.2879 × (0.729)² + 0.2879 × (−0.271)² − (−0.271)(−0.080) − (−1)(−0.010) = +0.056 eV. Charge 0 then relaxes by (−1689.1160 + (0.056)) − (−1689.4798 + (0.000)) = 0.42 eV. At these atoms the electron is spread widely enough to count as a band's, so the defect's own relaxation energy may be larger than this.

The level is the difference of the two formation energies, −3.16 − (−3.52) = 0.36 eV above the valence band. A carrier spread out at the other charge's atoms, so the marked energies may be only bounds, with no band shape.

| The carrier comes from or goes to the | Zero-phonon line (eV) | Absorption (eV) | Emission (eV) | Width at 300 K (eV) |
|---|---|---|---|---|
| conduction band | 0.83 − 0.36 = 0.47 | 0.47 + 0.37 = 0.84 ± 0.28 | 0.47 − 0.42 = 0.05 ± 0.27 or less |  |
| valence band | 0.36 | 0.36 + 0.42 = 0.78 ± 0.27 or more | 0.36 − 0.37 = −0.01 ± 0.28 (so no light) |  |

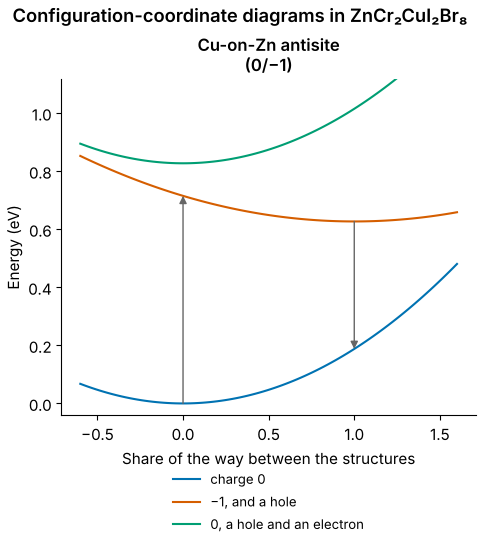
For one transition that has a band shape, each charge state's energy along the straight line between the two relaxed structures, drawn as a parabola through its two calculated points. The arrow up is absorption of an electron from the valence band into the defect, and any arrow down is emission as a hole is caught. The green curve is the blue one raised by the gap.

### Limits

Only two points fix each parabola, so a large change of structure is described roughly. No transition's strength was calculated, nor the rate at which it would pass without light, so these are where bands would lie and not how bright they would be. An absorption above the gap would be hidden by the crystal's own. The error bars leave out the cell's size and the functional. The Zn interstitial (+1/0) is left out, as one of the two states has partly filled orbitals.
